# Simulated properties of Na4Li4In5Cu5P6, polymorph S4 (part 2 of 2)

The nominal charges in Na4Li4In5Cu5P6 are Na +1, Li +1, In +1, Cu +1 and P -3. A structure search gave the polymorphs and their orderings their names. “The learned potential” is the interatomic potential of that search. PET-MAD and PET-OMat are open learned potentials, and are named wherever they're used. Our DFT code, like VASP, is a plane-wave DFT code. These logs supplement a report on the compound, whose other calculations supply the inputs that aren't derived here.

S3, an ordered state of polymorph S4, as partly relaxed in r²SCAN+rVV10 with no U, in fractional coordinates:
P1; a 4.046, b 14.422, c 15.103, α 90.2, β 90.1, γ 90.6
Na 0.994 0.171 0.335
Na 0.487 0.019 0.233
Na 0.503 0.047 0.479
Na 0.995 0.367 0.128
Na 0.005 0.661 0.341
Na 0.503 0.545 0.204
Na 0.503 0.522 0.458
Na 0.010 0.852 0.789
Li 0.497 0.206 0.633
Li 0.986 0.145 0.141
Li 0.997 0.476 0.910
Li 0.000 0.369 0.483
Li 0.507 0.678 0.047
Li 0.020 0.862 0.214
Li 0.013 0.850 0.508
Li 0.019 0.695 0.932
In 0.482 0.200 0.022
In 0.498 0.346 0.320
In 0.491 0.002 0.866
In 0.493 0.310 0.795
In 0.988 0.158 0.798
In 0.493 0.978 0.676
In 0.511 0.844 0.357
In 0.010 0.632 0.736
In 0.508 0.775 0.643
In 0.503 0.469 0.689
Cu 0.988 0.286 0.934
Cu 0.501 0.510 0.018
Cu 0.997 0.197 0.522
Cu 0.971 0.087 0.963
Cu 0.070 0.880 0.980
Cu 0.593 0.847 0.085
Cu 0.452 0.015 0.040
Cu 0.007 0.697 0.151
Cu 0.006 0.673 0.546
Cu 0.514 0.708 0.815
P 0.951 0.979 0.096
P 0.490 0.217 0.199
P 0.002 0.456 0.325
P 0.498 0.250 0.470
P 0.994 0.089 0.634
P 0.492 0.368 0.957
P 0.004 0.573 0.055
P 0.509 0.751 0.206
P 0.011 0.955 0.368
P 0.507 0.717 0.477
P 0.004 0.520 0.593
P 0.542 0.812 0.928
Na has 2 to 6 P at 2.83–3.28 Å; Li has 3 or 4 P at 2.44–2.83 Å; In has 1 to 4 P at 2.57–2.91 Å; Cu has 1 to 3 P at 2.24–2.54 Å; Cu–Cu contacts of 2.49 Å; In–Cu contacts of 2.58–2.59 Å.
By those neighbours, the Na polyhedra share corners and edges with one another and form chains; the Li polyhedra share corners and edges with one another and form chains; the In polyhedra share corners with one another and form isolated groups and chains; the Cu polyhedra share corners and edges with one another and form chains. All the bonds between cations and anions together form sheets.

A calculation below may use another cell or other axes, or relax the structure again.

## Molecular dynamics of Na4Li4In5Cu5P6, polymorph S4

Classical molecular dynamics in a learned interatomic potential, by velocity Verlet with stochastic rescaling of the velocities and of the cell, which sample the constant-temperature, constant-pressure ensemble. It asks whether the structure survives heat, where it melts, and how its atoms move. The nuclei are classical, which overstates the heat capacity and the expansion of light or stiffly bound atoms near room temperature, and understates their motion. The potential has no explicit electrons. The runs last tens of picoseconds in small boxes, so surviving them shows that nothing happens quickly, and says nothing of slow decomposition.

### The box

Relaxed again in the learned potential, the cell has 48 atoms, with a = 4.063, b = 14.360 and c = 15.111 Å, α = 90.0°, β = 90.0° and γ = 90.5°. Its volume is 18.370 Å³ per atom, the same as in r²SCAN+rVV10. This is the smallest cell with its shortest edges, and all directions below refer to it.

| Atom | Element | x | y | z |
| --- | --- | --- | --- | --- |
| 1 | Li | 0.4990 | 0.2031 | 0.6317 |
| 2 | Li | 0.9886 | 0.1478 | 0.1408 |
| 3 | Li | 0.9990 | 0.4806 | 0.9080 |
| 4 | Li | 0.0010 | 0.3678 | 0.4804 |
| 5 | Li | 0.5058 | 0.6807 | 0.0488 |
| 6 | Li | 0.0158 | 0.8634 | 0.2163 |
| 7 | Li | 0.0091 | 0.8512 | 0.5104 |
| 8 | Li | 0.0160 | 0.6964 | 0.9346 |
| 9 | Na | 0.9961 | 0.1714 | 0.3341 |
| 10 | Na | 0.4878 | 0.0218 | 0.2331 |
| 11 | Na | 0.5034 | 0.0473 | 0.4799 |
| 12 | Na | 0.9965 | 0.3693 | 0.1267 |
| 13 | Na | 0.0043 | 0.6619 | 0.3425 |
| 14 | Na | 0.5022 | 0.5461 | 0.2038 |
| 15 | Na | 0.5033 | 0.5225 | 0.4579 |
| 16 | Na | 0.0094 | 0.8486 | 0.7887 |
| 17 | P | 0.9609 | 0.9817 | 0.0978 |
| 18 | P | 0.4925 | 0.2197 | 0.1979 |
| 19 | P | 0.0026 | 0.4567 | 0.3248 |
| 20 | P | 0.5001 | 0.2509 | 0.4691 |
| 21 | P | 0.9963 | 0.0849 | 0.6355 |
| 22 | P | 0.4949 | 0.3698 | 0.9516 |
| 23 | P | 0.0036 | 0.5746 | 0.0553 |
| 24 | P | 0.5071 | 0.7523 | 0.2114 |
| 25 | P | 0.0101 | 0.9560 | 0.3696 |
| 26 | P | 0.5054 | 0.7183 | 0.4783 |
| 27 | P | 0.0029 | 0.5168 | 0.5937 |
| 28 | P | 0.5338 | 0.8119 | 0.9280 |
| 29 | Cu | 0.9911 | 0.2863 | 0.9305 |
| 30 | Cu | 0.5014 | 0.5128 | 0.0155 |
| 31 | Cu | 0.9993 | 0.1966 | 0.5229 |
| 32 | Cu | 0.9769 | 0.0879 | 0.9619 |
| 33 | Cu | 0.0554 | 0.8820 | 0.9795 |
| 34 | Cu | 0.5773 | 0.8501 | 0.0886 |
| 35 | Cu | 0.4617 | 0.0174 | 0.0396 |
| 36 | Cu | 0.0057 | 0.7001 | 0.1521 |
| 37 | Cu | 0.0044 | 0.6727 | 0.5469 |
| 38 | Cu | 0.5115 | 0.7016 | 0.8171 |
| 39 | In | 0.4853 | 0.2027 | 0.0209 |
| 40 | In | 0.4995 | 0.3467 | 0.3196 |
| 41 | In | 0.4970 | 0.9991 | 0.8652 |
| 42 | In | 0.4951 | 0.3061 | 0.7931 |
| 43 | In | 0.9917 | 0.1564 | 0.7961 |
| 44 | In | 0.4947 | 0.9744 | 0.6766 |
| 45 | In | 0.5094 | 0.8458 | 0.3596 |
| 46 | In | 0.0083 | 0.6277 | 0.7359 |
| 47 | In | 0.5068 | 0.7707 | 0.6447 |
| 48 | In | 0.5017 | 0.4603 | 0.6838 |

It was repeated 4×2×1 times, which gives 384 atoms and a box 15.1 Å wide at its narrowest. The time step was 2 fs, set by the lightest atom.

### Heating until it flows

Three independent runs began at 100 K and were heated at 20 K/ps at zero pressure, with the cell free to change size and shape. The first run's table has every element. Each row is a mean over 2 ps. An element's order is the projection of its 20 strongest Bragg amplitudes on those of the crystal at rest, Re Σ F(hkl) F₀(hkl)* / Σ |F₀(hkl)|². Vibration lowers it gently, and melting takes it to 0. Its move is the mean squared shift, in Å², of its atoms' mean positions since two rows before. The order counts as lost from where its mean over the atoms stays under 0.25, which sliding layers or turning groups can bring about too. The box flows from where every element's move stays over 1.5 Å².

| T (K) | Enthalpy (meV/atom) | V (Å³/atom) | Li order | Na order | P order | Cu order | In order | Mean order | Li move | Na move | P move | Cu move | In move |
| --- | --- | --- | --- | --- | --- | --- | --- | --- | --- | --- | --- | --- | --- |
| 120 | 0.0 | 18.477 | 0.98 | 0.99 | 0.99 | 0.99 | 0.99 | 0.99 | 0.00 | 0.00 | 0.00 | 0.00 | 0.00 |
| 160 | 10.1 | 18.545 | 0.98 | 0.98 | 0.99 | 0.99 | 0.98 | 0.98 | 0.00 | 0.00 | 0.00 | 0.00 | 0.00 |
| 200 | 20.8 | 18.601 | 0.96 | 0.98 | 0.99 | 0.98 | 0.98 | 0.98 | 0.00 | 0.00 | 0.00 | 0.00 | 0.00 |
| 240 | 32.4 | 18.636 | 0.95 | 0.97 | 0.99 | 0.97 | 0.97 | 0.97 | 0.00 | 0.00 | 0.00 | 0.00 | 0.00 |
| 280 | 43.0 | 18.675 | 0.95 | 0.96 | 0.98 | 0.97 | 0.97 | 0.97 | 0.00 | 0.00 | 0.00 | 0.00 | 0.00 |
| 320 | 51.9 | 18.677 | 0.93 | 0.95 | 0.97 | 0.97 | 0.97 | 0.96 | 0.00 | 0.00 | 0.00 | 0.01 | 0.00 |
| 360 | 62.5 | 18.713 | 0.93 | 0.94 | 0.97 | 0.96 | 0.96 | 0.95 | 0.00 | 0.00 | 0.00 | 0.01 | 0.00 |
| 400 | 77.2 | 18.806 | 0.91 | 0.94 | 0.97 | 0.95 | 0.95 | 0.94 | 0.00 | 0.00 | 0.00 | 0.00 | 0.00 |
| 440 | 83.9 | 18.815 | 0.91 | 0.94 | 0.97 | 0.95 | 0.94 | 0.94 | 0.00 | 0.00 | 0.00 | 0.01 | 0.00 |
| 480 | 92.8 | 18.785 | 0.91 | 0.93 | 0.97 | 0.94 | 0.93 | 0.94 | 0.00 | 0.00 | 0.00 | 0.01 | 0.01 |
| 520 | 104.2 | 18.900 | 0.90 | 0.92 | 0.96 | 0.93 | 0.92 | 0.93 | 0.00 | 0.00 | 0.00 | 0.01 | 0.01 |
| 560 | 117.1 | 18.925 | 0.88 | 0.92 | 0.96 | 0.93 | 0.93 | 0.93 | 0.01 | 0.00 | 0.00 | 0.01 | 0.01 |
| 600 | 130.8 | 19.035 | 0.88 | 0.91 | 0.95 | 0.92 | 0.91 | 0.92 | 0.01 | 0.00 | 0.00 | 0.01 | 0.01 |
| 640 | 135.1 | 19.007 | 0.88 | 0.91 | 0.95 | 0.92 | 0.92 | 0.92 | 0.01 | 0.00 | 0.00 | 0.01 | 0.01 |
| 680 | 147.4 | 19.096 | 0.87 | 0.90 | 0.95 | 0.91 | 0.92 | 0.91 | 0.01 | 0.00 | 0.00 | 0.01 | 0.01 |
| 720 | 168.1 | 19.242 | 0.86 | 0.89 | 0.94 | 0.89 | 0.89 | 0.90 | 0.01 | 0.00 | 0.00 | 0.05 | 0.01 |
| 760 | 174.5 | 19.264 | 0.85 | 0.89 | 0.94 | 0.88 | 0.88 | 0.89 | 0.01 | 0.00 | 0.00 | 0.01 | 0.01 |
| 800 | 186.9 | 19.301 | 0.84 | 0.87 | 0.93 | 0.88 | 0.87 | 0.88 | 0.04 | 0.01 | 0.01 | 0.14 | 0.02 |
| 840 | 201.3 | 19.366 | 0.83 | 0.87 | 0.92 | 0.85 | 0.86 | 0.87 | 0.02 | 0.01 | 0.01 | 0.11 | 0.03 |
| 880 | 206.7 | 19.362 | 0.82 | 0.86 | 0.92 | 0.86 | 0.85 | 0.87 | 0.07 | 0.01 | 0.01 | 0.11 | 0.02 |
| 920 | 214.2 | 19.357 | 0.81 | 0.85 | 0.93 | 0.86 | 0.88 | 0.87 | 0.03 | 0.01 | 0.00 | 0.13 | 0.03 |
| 960 | 242.3 | 19.637 | 0.78 | 0.85 | 0.91 | 0.83 | 0.83 | 0.84 | 0.10 | 0.01 | 0.01 | 0.12 | 0.06 |
| 1000 | 246.0 | 19.646 | 0.79 | 0.84 | 0.91 | 0.82 | 0.82 | 0.84 | 0.07 | 0.01 | 0.01 | 0.17 | 0.03 |
| 1040 | 270.2 | 19.769 | 0.76 | 0.83 | 0.90 | 0.80 | 0.80 | 0.82 | 0.06 | 0.01 | 0.01 | 0.08 | 0.05 |
| 1080 | 277.5 | 19.871 | 0.75 | 0.81 | 0.90 | 0.81 | 0.81 | 0.82 | 0.14 | 0.01 | 0.01 | 0.08 | 0.06 |
| 1120 | 291.4 | 19.939 | 0.70 | 0.79 | 0.89 | 0.77 | 0.80 | 0.80 | 0.41 | 0.02 | 0.02 | 0.17 | 0.08 |
| 1160 | 312.8 | 20.068 | 0.67 | 0.79 | 0.86 | 0.75 | 0.75 | 0.77 | 1.06 | 0.03 | 0.02 | 0.54 | 0.28 |
| 1200 | 328.1 | 20.186 | 0.62 | 0.74 | 0.84 | 0.69 | 0.67 | 0.72 | 2.71 | 0.14 | 0.04 | 0.79 | 1.00 |
| 1240 | 353.9 | 20.248 | 0.58 | 0.70 | 0.82 | 0.61 | 0.59 | 0.67 | 2.51 | 0.41 | 0.13 | 1.11 | 1.32 |
| 1280 | 367.2 | 20.385 | 0.51 | 0.63 | 0.78 | 0.53 | 0.50 | 0.60 | 3.30 | 0.74 | 0.15 | 1.44 | 2.06 |
| 1320 | 414.1 | 21.022 | 0.37 | 0.46 | 0.63 | 0.38 | 0.37 | 0.45 | 5.31 | 2.86 | 0.38 | 2.65 | 3.39 |
| 1360 | 447.8 | 21.441 | 0.26 | 0.31 | 0.50 | 0.21 | 0.21 | 0.31 | 7.39 | 3.51 | 0.96 | 6.30 | 5.26 |
| 1400 | 486.8 | 21.944 | 0.09 | 0.09 | 0.18 | 0.09 | 0.09 | 0.11 | 12.91 | 5.74 | 3.36 | 7.30 | 6.82 |
| 1440 | 509.1 | 22.330 | 0.02 | 0.02 | 0.02 | 0.05 | 0.03 | 0.03 | 17.52 | 11.86 | 5.67 | 9.76 | 11.83 |
| 1480 | 520.6 | 22.295 | 0.01 | 0.01 | -0.01 | 0.03 | 0.02 | 0.01 | 17.76 | 19.25 | 8.38 | 14.56 | 16.01 |
| 1520 | 544.5 | 23.018 | 0.00 | 0.02 | -0.01 | 0.01 | 0.02 | 0.01 | 21.20 | 25.25 | 7.91 | 11.10 | 15.58 |
| 1560 | 579.2 | 22.807 | 0.01 | 0.03 | 0.00 | 0.02 | -0.01 | 0.01 | 23.81 | 22.68 | 8.73 | 12.67 | 17.92 |

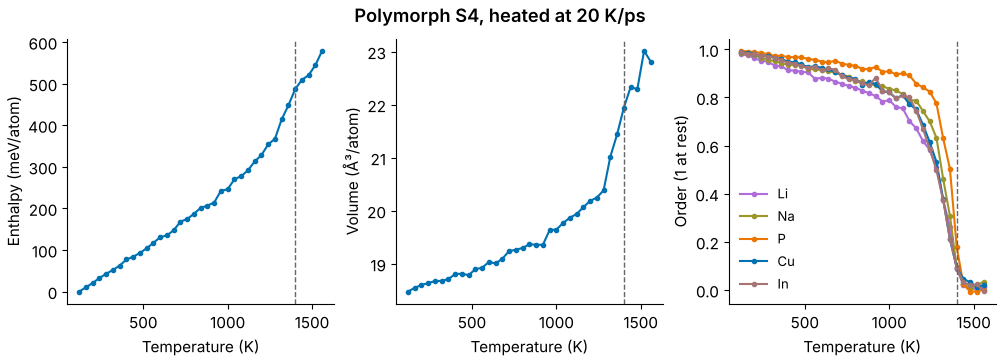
The enthalpy (from the first point), volume and each element's order as polymorph S4 is heated at 20 K/ps in the learned potential. The dashed line, at 1400 K, is where the order's mean over the atoms falls under 0.25 for good.

Heated at 20 K/ps, the crystal lost its order at about 1400 K and flowed from there. A perfect crystal with no surface superheats at this rate, so it would melt below where it flowed.

Another run, with the order's mean over the atoms, and the least move among the elements:

| T (K) | Enthalpy (meV/atom) | V (Å³/atom) | Mean order | Move |
| --- | --- | --- | --- | --- |
| 120 | 0.0 | 18.486 | 0.99 | 0.00 |
| 160 | 10.6 | 18.523 | 0.98 | 0.00 |
| 200 | 19.0 | 18.610 | 0.98 | 0.00 |
| 240 | 29.7 | 18.628 | 0.97 | 0.00 |
| 280 | 42.5 | 18.555 | 0.96 | 0.00 |
| 320 | 50.0 | 18.677 | 0.96 | 0.00 |
| 360 | 61.1 | 18.772 | 0.95 | 0.00 |
| 400 | 73.6 | 18.801 | 0.95 | 0.00 |
| 440 | 87.2 | 18.838 | 0.94 | 0.00 |
| 480 | 97.2 | 18.934 | 0.93 | 0.00 |
| 520 | 109.5 | 18.897 | 0.93 | 0.00 |
| 560 | 117.1 | 19.023 | 0.91 | 0.00 |
| 600 | 124.9 | 18.982 | 0.91 | 0.00 |
| 640 | 136.3 | 19.016 | 0.91 | 0.00 |
| 680 | 153.9 | 19.046 | 0.91 | 0.00 |
| 720 | 164.1 | 19.099 | 0.90 | 0.00 |
| 760 | 177.7 | 19.274 | 0.90 | 0.00 |
| 800 | 193.7 | 19.210 | 0.88 | 0.00 |
| 840 | 198.4 | 19.509 | 0.88 | 0.00 |
| 880 | 207.2 | 19.404 | 0.87 | 0.00 |
| 920 | 229.2 | 19.465 | 0.85 | 0.01 |
| 960 | 240.7 | 19.481 | 0.84 | 0.01 |
| 1000 | 247.1 | 19.677 | 0.84 | 0.01 |
| 1040 | 266.6 | 19.667 | 0.82 | 0.01 |
| 1080 | 286.2 | 19.882 | 0.79 | 0.01 |
| 1120 | 288.5 | 19.839 | 0.79 | 0.01 |
| 1160 | 293.8 | 19.601 | 0.79 | 0.03 |
| 1200 | 307.6 | 19.807 | 0.75 | 0.03 |
| 1240 | 350.5 | 20.172 | 0.66 | 0.10 |
| 1280 | 377.6 | 20.565 | 0.56 | 0.30 |
| 1320 | 418.1 | 20.865 | 0.38 | 0.85 |
| 1360 | 455.8 | 21.463 | 0.25 | 1.41 |
| 1400 | 506.1 | 22.269 | 0.11 | 3.50 |
| 1440 | 527.6 | 22.419 | 0.03 | 6.67 |
| 1480 | 537.7 | 22.649 | 0.03 | 9.03 |
| 1520 | 567.0 | 22.575 | 0.02 | 10.01 |
| 1560 | 586.5 | 22.926 | 0.02 | 12.42 |

Another run, with the order's mean over the atoms, and the least move among the elements:

| T (K) | Enthalpy (meV/atom) | V (Å³/atom) | Mean order | Move |
| --- | --- | --- | --- | --- |
| 120 | 0.0 | 18.519 | 0.99 | 0.00 |
| 160 | 9.5 | 18.551 | 0.98 | 0.00 |
| 200 | 20.4 | 18.584 | 0.98 | 0.00 |
| 240 | 32.9 | 18.590 | 0.97 | 0.00 |
| 280 | 41.8 | 18.634 | 0.96 | 0.00 |
| 320 | 54.0 | 18.661 | 0.96 | 0.00 |
| 360 | 63.8 | 18.721 | 0.95 | 0.00 |
| 400 | 72.4 | 18.719 | 0.95 | 0.00 |
| 440 | 81.2 | 18.730 | 0.94 | 0.00 |
| 480 | 98.6 | 18.921 | 0.93 | 0.00 |
| 520 | 105.9 | 18.890 | 0.93 | 0.00 |
| 560 | 122.4 | 19.098 | 0.93 | 0.00 |
| 600 | 130.5 | 18.961 | 0.92 | 0.00 |
| 640 | 137.8 | 18.984 | 0.91 | 0.00 |
| 680 | 155.5 | 19.127 | 0.90 | 0.00 |
| 720 | 168.7 | 19.154 | 0.90 | 0.00 |
| 760 | 178.4 | 19.291 | 0.89 | 0.01 |
| 800 | 183.4 | 19.298 | 0.89 | 0.00 |
| 840 | 201.5 | 19.453 | 0.88 | 0.01 |
| 880 | 203.8 | 19.491 | 0.88 | 0.01 |
| 920 | 222.7 | 19.381 | 0.86 | 0.01 |
| 960 | 228.3 | 19.667 | 0.86 | 0.01 |
| 1000 | 237.9 | 19.560 | 0.85 | 0.01 |
| 1040 | 258.7 | 19.609 | 0.83 | 0.01 |
| 1080 | 273.7 | 19.744 | 0.82 | 0.01 |
| 1120 | 282.9 | 19.758 | 0.80 | 0.02 |
| 1160 | 304.9 | 19.900 | 0.80 | 0.02 |
| 1200 | 320.2 | 20.023 | 0.76 | 0.02 |
| 1240 | 338.8 | 20.187 | 0.71 | 0.04 |
| 1280 | 370.7 | 20.293 | 0.64 | 0.13 |
| 1320 | 414.2 | 20.669 | 0.54 | 0.20 |
| 1360 | 435.8 | 21.176 | 0.43 | 0.89 |
| 1400 | 462.6 | 21.418 | 0.27 | 1.95 |
| 1440 | 502.3 | 22.029 | 0.12 | 3.48 |
| 1480 | 536.3 | 22.298 | 0.06 | 5.38 |
| 1520 | 568.5 | 23.096 | 0.01 | 9.72 |
| 1560 | 580.5 | 23.237 | 0.01 | 10.51 |
| 1600 | 610.1 | 23.371 | 0.00 | 11.34 |

Read in the same way, the runs give:

| Run | Order lost (K) | Flows (K) |
| --- | --- | --- |
| 1 | 1400 | 1400 |
| 2 | 1360 | 1400 |
| 3 | 1440 | 1400 |

Over 3 independent heating runs the order was lost at 1400 ± 23 K. That error is the runs' scatter, and leaves out the potential's own. It is the standard error of the mean, or half the step between rows if that is larger.

### The crystal beside its own melt

A second copy of the box was melted, and cooled to 960 K. That melt and the crystal were each followed there for 8 ps at zero pressure. The enthalpy is from the crystal at rest. Errors are from five blocks, and are doubled, since blocks so short are correlated.

|  | Enthalpy (meV/atom) | V (Å³/atom) |
| --- | --- | --- |
| Crystal | 267.8 ± 4.4 | 19.573 ± 0.078 |
| Melt | 400.4 ± 2.6 | 21.146 ± 0.146 |

So the heat of melting at that temperature is 400.4 − 267.8 = 133 ± 5 meV per atom, and the volume changes by 21.146/19.573 − 1 = 8%. A melt that is thick at that temperature may not have had time to settle, which those errors leave out.

A surface takes away the barrier to melting, so such a melt was stacked on a slab of the crystal 58.6 Å thick, cut across the b axis where that leaves the least dipole. That gave 1152 atoms, 91.3 Å long, with two interfaces of 257 Å². Copies settled for 4 ps at each temperature and then ran for 40 ps at zero pressure. Melting takes up heat and freezing gives it out, so the enthalpy shows which side grows. The table has it in meV per atom, from the mean of each run's first three values.

| Time (ps) | 780 K | 880 K | 980 K | 1080 K | 1180 K | 1270 K |
| --- | --- | --- | --- | --- | --- | --- |
| 1 | -0.1 | 3.5 | 1.0 | -4.8 | -16.1 | -10.6 |
| 3 | 0.9 | 0.6 | 1.4 | -0.5 | 6.3 | 3.1 |
| 5 | -0.8 | -4.1 | -2.4 | 5.3 | 9.8 | 7.6 |
| 7 | -1.1 | -2.6 | -0.9 | 7.9 | 20.8 | 31.1 |
| 9 | -3.7 | -1.8 | -2.1 | 5.2 | 8.4 | 33.5 |
| 11 | -7.6 | -6.9 | -0.3 | 0.6 | 13.5 | 39.1 |
| 13 | -4.4 | -1.0 | 3.4 | 10.2 | 13.7 | 42.5 |
| 15 | -5.2 | -3.4 | 3.5 | 8.7 | 25.1 | 47.1 |
| 17 | -7.6 | -8.2 | 2.4 | 10.8 | 35.2 | 52.9 |
| 19 | -6.3 | -4.0 | 0.6 | 12.6 | 31.8 | 52.7 |
| 21 | -6.2 | -6.9 | 1.2 | 19.0 | 28.1 | 59.1 |
| 23 | -6.5 | -8.2 | 9.9 | 20.9 | 33.3 | 55.3 |
| 25 | -5.2 | -6.0 | 2.3 | 20.7 | 40.3 | 55.6 |
| 27 | -6.1 | -5.5 | -3.4 | 28.4 | 43.8 | 55.0 |
| 29 | -2.2 | -2.7 | 2.2 | 34.9 | 45.4 | 58.5 |
| 31 | -6.3 | -7.6 | 7.6 | 31.7 | 50.6 | 55.8 |
| 33 | -8.4 | -7.3 | 9.4 | 37.3 | 54.1 | 54.9 |
| 35 | -4.7 | -4.6 | 1.4 | 41.2 | 50.6 | 58.1 |
| 37 | -9.0 | -7.4 | 3.6 | 37.7 | 42.0 | 59.8 |
| 39 | -12.8 | -5.5 | 5.1 | 36.7 | 55.3 | 56.9 |

The mean of the last three values, over the heat of melting of 133 meV per atom, is the run's rise, which is about the share of the box that melted between those times. It misses what melted sooner, so it can be small in a hot run whose slab has gone. Its error is from the scatter between successive values, taken 1.6 times since they are correlated. The table also gives the share of each element's atoms in the slab that ended within 1.5 Å of where they began, and the share of the melt's atoms within 0.7 Å of the crystal's lattice, carried on beyond its faces, at the start and at the end. A run melts if its rise is over 6% and over twice its error. If instead no element kept 30% of its places, its slab counts as gone, by melting while it settled, provided that a colder run melted. Otherwise it has only left its places, as sliding would do too. It grows if half the melt ends on the lattice, or if the enthalpy fell by 6% and the share on the lattice rose by 10 points, since a cold melt also gives out heat by relaxing.

| T (K) | Rise (%) | Li kept (%) | Na kept (%) | P kept (%) | Cu kept (%) | In kept (%) | Melt on the lattice (%) | Verdict |
| --- | --- | --- | --- | --- | --- | --- | --- | --- |
| 780 | -7 ± 2 | 88 | 97 | 99 | 97 | 96 | 1 to 3 | steady |
| 880 | -4 ± 2 | 80 | 98 | 99 | 92 | 92 | 2 to 3 | steady |
| 980 | 3 ± 3 | 73 | 81 | 91 | 84 | 86 | 3 to 2 | steady |
| 1080 | 29 ± 3 | 34 | 56 | 76 | 39 | 43 | 1 to 1 | melts |
| 1180 | 37 ± 6 | 2 | 1 | 4 | 1 | 2 | 2 to 1 | melts |
| 1270 | 44 ± 4 | 0 | 0 | 1 | 0 | 0 | 1 to 2 | melts |

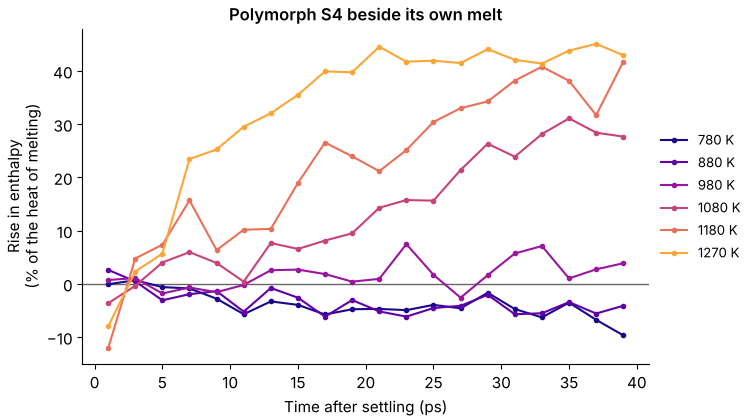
The enthalpy of a box of polymorph S4 and its melt against time, at 6 temperatures, from each run's start and as a share of the heat of melting. A rising line is melting, and a falling one is growth or a relaxing melt. A level line is a slab that neither melts nor grows, or one that has already gone.

Beside its own melt it melted from 1080 K, and at 980 K did not clearly melt in 40 ps. It was never seen to grow, so the melting point may be well below 1080 K, and below runs in which the slab stood. A complex crystal grows far more slowly than it melts, and a slab this thin can melt a little below the bulk. This is melting to a liquid of the same composition, and a real sample may first split into other compounds, which takes longer than any of these runs.

### Runs at fixed temperatures

Independent runs began from the crystal at rest. Each settled for 10 ps and was measured for 20 ps at zero pressure, and then ran for 20 ps in its mean cell with a weak thermostat, so that the vibrations are undisturbed. The temperatures were chosen from the runs above. The enthalpy is measured from the crystal at rest, and errors are from five blocks.

| T set (K) | T found (K) | Enthalpy (meV/atom) | V (Å³/atom) | a (Å) | b (Å) | c (Å) | α (°) | β (°) | γ (°) |
| --- | --- | --- | --- | --- | --- | --- | --- | --- | --- |
| 300 | 303 | 79.9 ± 0.7 | 18.678 ± 0.009 | 4.084 ± 0.003 | 14.441 ± 0.013 | 15.204 ± 0.013 | 90.06 ± 0.06 | 90.10 ± 0.06 | 89.85 ± 0.18 |
| 475 | 469 | 125.0 ± 0.3 | 18.881 ± 0.010 | 4.094 ± 0.003 | 14.487 ± 0.020 | 15.284 ± 0.015 | 90.10 ± 0.08 | 89.97 ± 0.09 | 90.13 ± 0.23 |
| 650 | 644 | 173.9 ± 0.7 | 19.079 ± 0.019 | 4.114 ± 0.002 | 14.479 ± 0.015 | 15.376 ± 0.007 | 90.12 ± 0.13 | 90.02 ± 0.08 | 90.07 ± 0.06 |
| 825 | 828 | 227.4 ± 2.6 | 19.366 ± 0.014 | 4.122 ± 0.004 | 14.572 ± 0.014 | 15.478 ± 0.009 | 90.00 ± 0.14 | 89.96 ± 0.20 | 89.96 ± 0.10 |
| 1000 | 1004 | 289.9 ± 4.5 | 19.696 ± 0.022 | 4.142 ± 0.010 | 14.732 ± 0.036 | 15.496 ± 0.034 | 90.15 ± 0.23 | 90.22 ± 0.18 | 89.53 ± 0.14 |

A run that is still changing shows a drift. These are successive tenths of each measured stretch, as the enthalpy in meV per atom and V in Å³ per atom.

| Tenth | 300 K | 475 K | 650 K | 825 K | 1000 K |
| --- | --- | --- | --- | --- | --- |
| 1 | 82.0, 18.659 | 126.8, 18.846 | 176.0, 19.088 | 232.2, 19.550 | 293.0, 19.698 |
| 2 | 80.7, 18.703 | 123.8, 18.842 | 176.6, 19.163 | 229.2, 19.252 | 286.8, 19.766 |
| 3 | 81.2, 18.612 | 126.1, 18.923 | 171.9, 19.027 | 234.4, 19.560 | 294.8, 19.651 |
| 4 | 80.5, 18.715 | 122.1, 18.851 | 175.8, 19.086 | 233.2, 19.233 | 308.2, 19.720 |
| 5 | 81.3, 18.685 | 124.2, 18.905 | 175.4, 19.047 | 217.0, 19.302 | 297.5, 19.789 |
| 6 | 80.2, 18.692 | 126.7, 18.886 | 172.5, 19.045 | 224.7, 19.383 | 289.3, 19.704 |
| 7 | 77.1, 18.623 | 128.2, 18.887 | 172.5, 18.971 | 220.5, 19.365 | 295.2, 19.840 |
| 8 | 79.4, 18.689 | 122.5, 18.866 | 173.3, 19.109 | 223.3, 19.311 | 286.2, 19.552 |
| 9 | 79.4, 18.674 | 124.7, 18.936 | 169.7, 19.086 | 228.8, 19.386 | 274.7, 19.608 |
| 10 | 77.2, 18.732 | 124.5, 18.869 | 175.4, 19.166 | 231.0, 19.316 | 273.3, 19.634 |

Straight lines were put through the runs at 300, 475, 650 and 825 K. They take the two coldest runs, and further ones for as long as the framework stands, no element diffuses and the relaxed frame stays within 3 meV per atom of the coldest's (below). A line's slope is Σ (T − T̄) y / Σ (T − T̄)², where T is the temperature found and Σ (T − T̄)² = 153206 K². With y = ln V, the volume's expansion is 10.417/153206 = 68 ± 3 × 10⁻⁶/K. The same for a, b and c gives 19 ± 2, 15 ± 5 and 34 ± 2 × 10⁻⁶/K. With y the enthalpy in meV, the heat capacity is 43049/153206 = 0.2810 meV/K per atom, or 3.26 ± 0.05 k. The errors are from the blocks' errors, or from the points' scatter about the line where that is larger. These are means over that range with classical nuclei, and a classical harmonic crystal has exactly 3 k.

### Whether it survives

The last frame of each run was relaxed at 0 K, cell and all. A crystal that only vibrated returns to its starting energy, one that gathered defects ends above it, and an end below it is a lower structure or distortion that this box can hold. The framework counts as standing if the order's mean over the atoms is over 0.2 and some element's is over 0.3.

| T (K) | Li order | Na order | P order | Cu order | In order | Mean order | Relaxed energy (meV/atom) | Relaxed V (Å³/atom) | Atoms off their sites |
| --- | --- | --- | --- | --- | --- | --- | --- | --- | --- |
| 300 | 0.94 | 0.95 | 0.98 | 0.96 | 0.96 | 0.96 | 0.0 | 18.370 | 0 |
| 475 | 0.90 | 0.93 | 0.96 | 0.94 | 0.93 | 0.93 | 0.0 | 18.368 | 0 |
| 650 | 0.88 | 0.91 | 0.96 | 0.92 | 0.91 | 0.92 | 0.3 | 18.321 | 2 In |
| 825 | 0.82 | 0.87 | 0.93 | 0.88 | 0.88 | 0.88 | 0.2 | 18.344 | 1 In |
| 1000 | 0.65 | 0.77 | 0.88 | 0.72 | 0.66 | 0.74 | 21.9 | 18.375 | 12 Li, 2 Na, 16 Cu, 12 In |

The framework stood for 50 ps at 300, 475, 650, 825 and 1000 K. Relaxed at 0 K, the last frame from 300 and 475 K returned to the starting structure. That from 1000 K ended 21.9 meV per atom above the starting structure, with 42 atoms more than 0.7 Å from any starting site of their element. That from 650 K ended level with the starting structure, with 2 atoms more than 0.7 Å from any starting site of their element, and 825 K gave such a state too. No element's own diffusion was resolved while the framework stood.

### Thermal motion

The atoms' paths were followed over the last 40 ps of each run.

The mean squared displacement of Li, in Å²:

| Time (ps) | 300 K | 475 K | 650 K | 825 K | 1000 K |
| --- | --- | --- | --- | --- | --- |
| 0.05 | 0.130 | 0.206 | 0.281 | 0.377 | 0.448 |
| 0.10 | 0.110 | 0.186 | 0.270 | 0.386 | 0.500 |
| 0.15 | 0.110 | 0.187 | 0.272 | 0.406 | 0.551 |
| 0.25 | 0.130 | 0.220 | 0.317 | 0.476 | 0.658 |
| 0.45 | 0.118 | 0.203 | 0.290 | 0.469 | 0.719 |
| 0.75 | 0.121 | 0.208 | 0.293 | 0.482 | 0.791 |
| 1.35 | 0.118 | 0.195 | 0.293 | 0.481 | 0.880 |
| 2.30 | 0.119 | 0.208 | 0.297 | 0.500 | 1.046 |
| 4.00 | 0.121 | 0.207 | 0.292 | 0.493 | 1.287 |
| 6.00 | 0.123 | 0.211 | 0.303 | 0.494 | 1.538 |
| 8.00 | 0.121 | 0.210 | 0.295 | 0.526 | 1.824 |
| 10.00 | 0.120 | 0.205 | 0.297 | 0.522 | 1.968 |
| 12.00 | 0.116 | 0.218 | 0.304 | 0.488 | 2.197 |
| 14.00 | 0.122 | 0.209 | 0.312 | 0.519 | 2.313 |
| 16.00 | 0.117 | 0.211 | 0.297 | 0.503 | 2.388 |

The mean squared displacement of Na, in Å²:

| Time (ps) | 300 K | 475 K | 650 K | 825 K | 1000 K |
| --- | --- | --- | --- | --- | --- |
| 0.05 | 0.067 | 0.105 | 0.142 | 0.184 | 0.227 |
| 0.10 | 0.148 | 0.238 | 0.324 | 0.426 | 0.542 |
| 0.15 | 0.134 | 0.224 | 0.311 | 0.427 | 0.594 |
| 0.25 | 0.095 | 0.158 | 0.220 | 0.308 | 0.477 |
| 0.45 | 0.108 | 0.184 | 0.249 | 0.351 | 0.534 |
| 0.75 | 0.100 | 0.173 | 0.234 | 0.338 | 0.548 |
| 1.35 | 0.108 | 0.175 | 0.242 | 0.330 | 0.563 |
| 2.30 | 0.102 | 0.175 | 0.240 | 0.341 | 0.611 |
| 4.00 | 0.105 | 0.173 | 0.238 | 0.331 | 0.679 |
| 6.00 | 0.107 | 0.175 | 0.240 | 0.324 | 0.763 |
| 8.00 | 0.107 | 0.171 | 0.242 | 0.328 | 0.805 |
| 10.00 | 0.103 | 0.179 | 0.238 | 0.328 | 0.907 |
| 12.00 | 0.104 | 0.179 | 0.237 | 0.330 | 0.886 |
| 14.00 | 0.104 | 0.175 | 0.235 | 0.338 | 1.004 |
| 16.00 | 0.100 | 0.174 | 0.238 | 0.308 | 0.978 |

The mean squared displacement of P, in Å²:

| Time (ps) | 300 K | 475 K | 650 K | 825 K | 1000 K |
| --- | --- | --- | --- | --- | --- |
| 0.05 | 0.037 | 0.060 | 0.081 | 0.108 | 0.132 |
| 0.10 | 0.048 | 0.080 | 0.111 | 0.157 | 0.208 |
| 0.15 | 0.057 | 0.092 | 0.125 | 0.172 | 0.232 |
| 0.25 | 0.060 | 0.101 | 0.136 | 0.194 | 0.272 |
| 0.45 | 0.052 | 0.093 | 0.122 | 0.180 | 0.270 |
| 0.75 | 0.056 | 0.098 | 0.124 | 0.180 | 0.270 |
| 1.35 | 0.055 | 0.089 | 0.120 | 0.171 | 0.264 |
| 2.30 | 0.058 | 0.096 | 0.126 | 0.182 | 0.280 |
| 4.00 | 0.057 | 0.094 | 0.125 | 0.174 | 0.277 |
| 6.00 | 0.061 | 0.098 | 0.125 | 0.172 | 0.281 |
| 8.00 | 0.057 | 0.094 | 0.124 | 0.180 | 0.288 |
| 10.00 | 0.058 | 0.095 | 0.120 | 0.176 | 0.286 |
| 12.00 | 0.057 | 0.096 | 0.128 | 0.174 | 0.278 |
| 14.00 | 0.058 | 0.096 | 0.127 | 0.184 | 0.276 |
| 16.00 | 0.055 | 0.092 | 0.125 | 0.180 | 0.286 |

The mean squared displacement of Cu, in Å²:

| Time (ps) | 300 K | 475 K | 650 K | 825 K | 1000 K |
| --- | --- | --- | --- | --- | --- |
| 0.05 | 0.026 | 0.041 | 0.055 | 0.072 | 0.086 |
| 0.10 | 0.073 | 0.117 | 0.159 | 0.212 | 0.254 |
| 0.15 | 0.105 | 0.173 | 0.238 | 0.325 | 0.399 |
| 0.25 | 0.114 | 0.193 | 0.269 | 0.390 | 0.514 |
| 0.45 | 0.099 | 0.172 | 0.232 | 0.357 | 0.519 |
| 0.75 | 0.103 | 0.172 | 0.224 | 0.336 | 0.527 |
| 1.35 | 0.108 | 0.166 | 0.225 | 0.341 | 0.562 |
| 2.30 | 0.111 | 0.177 | 0.241 | 0.367 | 0.627 |
| 4.00 | 0.114 | 0.170 | 0.251 | 0.378 | 0.687 |
| 6.00 | 0.118 | 0.186 | 0.264 | 0.386 | 0.765 |
| 8.00 | 0.108 | 0.176 | 0.274 | 0.401 | 0.813 |
| 10.00 | 0.113 | 0.180 | 0.271 | 0.385 | 0.857 |
| 12.00 | 0.111 | 0.174 | 0.290 | 0.375 | 0.945 |
| 14.00 | 0.111 | 0.178 | 0.289 | 0.383 | 0.993 |
| 16.00 | 0.107 | 0.174 | 0.309 | 0.395 | 1.053 |

The mean squared displacement of In, in Å²:

| Time (ps) | 300 K | 475 K | 650 K | 825 K | 1000 K |
| --- | --- | --- | --- | --- | --- |
| 0.05 | 0.015 | 0.024 | 0.032 | 0.042 | 0.051 |
| 0.10 | 0.047 | 0.077 | 0.100 | 0.134 | 0.164 |
| 0.15 | 0.079 | 0.129 | 0.168 | 0.229 | 0.288 |
| 0.25 | 0.110 | 0.185 | 0.241 | 0.346 | 0.462 |
| 0.45 | 0.104 | 0.182 | 0.231 | 0.361 | 0.543 |
| 0.75 | 0.095 | 0.171 | 0.216 | 0.339 | 0.572 |
| 1.35 | 0.089 | 0.155 | 0.209 | 0.321 | 0.602 |
| 2.30 | 0.092 | 0.167 | 0.222 | 0.341 | 0.688 |
| 4.00 | 0.096 | 0.161 | 0.211 | 0.324 | 0.770 |
| 6.00 | 0.100 | 0.167 | 0.218 | 0.328 | 0.907 |
| 8.00 | 0.098 | 0.170 | 0.213 | 0.331 | 0.961 |
| 10.00 | 0.099 | 0.166 | 0.219 | 0.342 | 0.961 |
| 12.00 | 0.092 | 0.168 | 0.223 | 0.333 | 1.042 |
| 14.00 | 0.103 | 0.163 | 0.216 | 0.340 | 1.073 |
| 16.00 | 0.091 | 0.168 | 0.221 | 0.298 | 1.126 |

U is the variance of an atom's position along one direction, for the atoms that kept to one site, with their mean position over each picosecond within 1 Å of it, and B = 8π²U is the thermal factor that diffraction would measure. Their errors are from the scatter among copies of one site, and from how far the run was off its temperature, and are doubled, since the copies don't move independently. The counts and the furthest move compare an atom's mean position in the last picosecond with that in the first, so they leave out vibration and fast turning. D is a sixth of the slope of the mean squared displacement, between a tenth and four tenths of the run. It is resolved if it's over three times its error, from resampling the atoms, and ten atoms went beyond 2 Å, or if it's over twice its error and five went beyond 6 Å. The element then diffuses if two went beyond 6 Å, and otherwise D is an upper limit. Short of that, it changes place if any atom went beyond 2 Å, and strays if over a quarter of its atoms didn't keep to one site. Otherwise it vibrates, off its site if half its atoms ended over 0.5 Å from any.

| T (K) | Element | Atoms | Kept one site | Median from a site (Å) | U (Å²) | B (Å²) | Over 2 Å | Over 6 Å | Furthest (Å) | D (cm²/s) | Verdict |
| --- | --- | --- | --- | --- | --- | --- | --- | --- | --- | --- | --- |
| 300 | Li | 64 | 64 | 0.07 | 0.0200 ± 0.0005 | 1.58 ± 0.04 | 0 | 0 | 0.1 | not resolved | vibrates |
| 300 | Na | 64 | 64 | 0.04 | 0.0175 ± 0.0004 | 1.38 ± 0.03 | 0 | 0 | 0.1 | not resolved | vibrates |
| 300 | P | 96 | 96 | 0.05 | 0.0097 ± 0.0002 | 0.76 ± 0.02 | 0 | 0 | 0.1 | not resolved | vibrates |
| 300 | Cu | 80 | 80 | 0.08 | 0.0186 ± 0.0004 | 1.47 ± 0.03 | 0 | 0 | 0.2 | not resolved | vibrates |
| 300 | In | 80 | 80 | 0.05 | 0.0158 ± 0.0009 | 1.24 ± 0.07 | 0 | 0 | 0.4 | not resolved | vibrates |
| 475 | Li | 64 | 64 | 0.06 | 0.0339 ± 0.0009 | 2.68 ± 0.07 | 0 | 0 | 0.3 | not resolved | vibrates |
| 475 | Na | 64 | 64 | 0.05 | 0.0292 ± 0.0008 | 2.30 ± 0.07 | 0 | 0 | 0.2 | not resolved | vibrates |
| 475 | P | 96 | 96 | 0.05 | 0.0159 ± 0.0004 | 1.26 ± 0.03 | 0 | 0 | 0.3 | not resolved | vibrates |
| 475 | Cu | 80 | 80 | 0.06 | 0.0289 ± 0.0008 | 2.28 ± 0.07 | 0 | 0 | 0.4 | not resolved | vibrates |
| 475 | In | 80 | 80 | 0.06 | 0.0273 ± 0.0010 | 2.16 ± 0.08 | 0 | 0 | 0.6 | not resolved | vibrates |
| 650 | Li | 64 | 62 | 0.08 | 0.0486 ± 0.0016 | 3.84 ± 0.13 | 0 | 0 | 0.5 | not resolved | vibrates |
| 650 | Na | 64 | 64 | 0.06 | 0.0399 ± 0.0010 | 3.15 ± 0.08 | 0 | 0 | 0.2 | not resolved | vibrates |
| 650 | P | 96 | 96 | 0.05 | 0.0207 ± 0.0004 | 1.63 ± 0.03 | 0 | 0 | 0.3 | not resolved | vibrates |
| 650 | Cu | 80 | 79 | 0.10 | 0.0377 ± 0.0010 | 2.98 ± 0.08 | 0 | 0 | 0.6 | not resolved | vibrates |
| 650 | In | 80 | 80 | 0.07 | 0.0359 ± 0.0014 | 2.84 ± 0.11 | 0 | 0 | 0.8 | not resolved | vibrates |
| 825 | Li | 64 | 56 | 0.09 | 0.0694 ± 0.0018 | 5.48 ± 0.14 | 0 | 0 | 0.7 | not resolved | vibrates |
| 825 | Na | 64 | 64 | 0.06 | 0.0559 ± 0.0008 | 4.41 ± 0.06 | 0 | 0 | 0.2 | not resolved | vibrates |
| 825 | P | 96 | 96 | 0.07 | 0.0297 ± 0.0004 | 2.34 ± 0.03 | 0 | 0 | 0.2 | not resolved | vibrates |
| 825 | Cu | 80 | 75 | 0.11 | 0.0536 ± 0.0011 | 4.23 ± 0.09 | 1 | 0 | 2.5 | not resolved | changes place |
| 825 | In | 80 | 77 | 0.10 | 0.0515 ± 0.0022 | 4.06 ± 0.18 | 0 | 0 | 0.7 | not resolved | vibrates |
| 1000 | Li | 64 | 40 | 0.19 | 0.0930 ± 0.0033 | 7.35 ± 0.26 | 15 | 1 | 9.1 | not resolved | changes place |
| 1000 | Na | 64 | 53 | 0.17 | 0.0833 ± 0.0019 | 6.58 ± 0.15 | 8 | 0 | 4.2 | not resolved | changes place |
| 1000 | P | 96 | 91 | 0.16 | 0.0443 ± 0.0009 | 3.50 ± 0.07 | 0 | 0 | 0.6 | not resolved | vibrates |
| 1000 | Cu | 80 | 60 | 0.27 | 0.0779 ± 0.0026 | 6.15 ± 0.21 | 13 | 1 | 7.4 | not resolved | changes place |
| 1000 | In | 80 | 54 | 0.25 | 0.0654 ± 0.0024 | 5.16 ± 0.19 | 9 | 1 | 6.1 | not resolved | changes place |

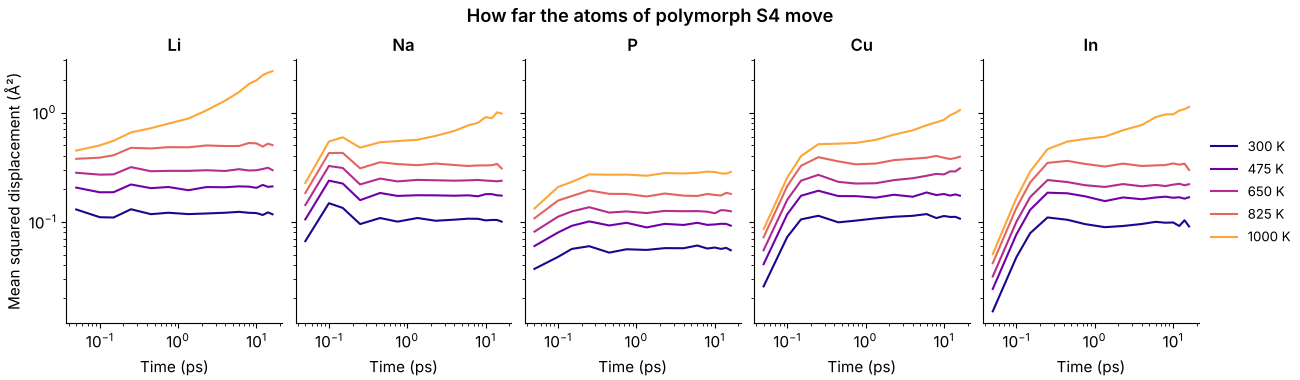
Each element's mean squared displacement against time in polymorph S4, with no defects put in. A level line is bounded motion, such as vibration or a group's turning, and one that keeps rising is hopping, diffusion or the sliding of layers or chains.

### Radial distributions

g(r) is the density of one element's atoms at a distance r from another's, over their mean density. It was gathered in the mean cell in steps of 0.05 Å, and is printed in steps of 0.1 Å from the first that isn't empty.

At 300 K:

| r (Å) | Li–Li | Li–Na | Li–P | Li–Cu | Li–In | Na–Na | Na–P | Na–Cu | Na–In | P–P | P–Cu | P–In | Cu–Cu | Cu–In | In–In |
| --- | --- | --- | --- | --- | --- | --- | --- | --- | --- | --- | --- | --- | --- | --- | --- |
| 2.15 | 0 | 0 | 0.01 | 0 | 0 | 0 | 0 | 0 | 0 | 0 | 0.67 | 0 | 0 | 0 | 0 |
| 2.25 | 0.01 | 0 | 0.20 | 0.13 | 0 | 0 | 0 | 0 | 0 | 0 | 6.51 | 0 | 0.01 | 0 | 0 |
| 2.35 | 0.06 | 0 | 1.77 | 0.85 | 0 | 0 | 0 | 0 | 0 | 0 | 10.31 | 0.01 | 0.36 | 0 | 0 |
| 2.45 | 0.46 | 0 | 5.12 | 2.91 | 0 | 0 | 0 | 0 | 0 | 0 | 5.03 | 0.93 | 1.89 | 0.24 | 0 |
| 2.55 | 1.21 | 0 | 7.40 | 5.17 | 0.01 | 0 | 0.02 | 0.02 | 0 | 0 | 1.83 | 5.64 | 3.59 | 1.47 | 0.01 |
| 2.65 | 1.77 | 0.08 | 6.56 | 5.31 | 0.23 | 0 | 0.37 | 0.19 | 0 | 0 | 0.72 | 6.38 | 3.42 | 3.79 | 0.18 |
| 2.75 | 1.62 | 0.41 | 4.32 | 3.91 | 0.98 | 0 | 1.67 | 0.94 | 0 | 0 | 0.30 | 2.39 | 2.29 | 4.30 | 1.22 |
| 2.85 | 0.98 | 1.22 | 2.17 | 2.32 | 1.82 | 0.01 | 4.45 | 2.24 | 0.06 | 0 | 0.17 | 0.58 | 1.97 | 3.29 | 2.48 |
| 2.95 | 0.56 | 2.53 | 0.91 | 1.36 | 2.25 | 0.11 | 6.48 | 3.20 | 0.41 | 0 | 0.12 | 0.22 | 1.74 | 2.17 | 2.66 |
| 3.05 | 0.61 | 3.06 | 0.42 | 0.98 | 2.65 | 0.58 | 6.81 | 3.10 | 1.61 | 0 | 0.13 | 0.09 | 1.45 | 1.28 | 2.70 |
| 3.15 | 0.48 | 2.67 | 0.17 | 0.96 | 2.38 | 1.64 | 4.89 | 2.66 | 2.89 | 0 | 0.13 | 0.04 | 1.12 | 0.63 | 2.53 |
| 3.25 | 0.39 | 2.02 | 0.08 | 0.86 | 2.08 | 3.31 | 2.90 | 1.82 | 3.43 | 0 | 0.15 | 0.01 | 0.96 | 0.35 | 2.27 |
| 3.35 | 0.23 | 1.45 | 0.04 | 0.96 | 1.46 | 4.01 | 1.56 | 1.25 | 3.18 | 0 | 0.15 | 0.01 | 0.73 | 0.20 | 1.35 |
| 3.45 | 0.18 | 1.13 | 0.04 | 0.99 | 1.14 | 4.26 | 0.72 | 0.75 | 2.21 | 0 | 0.15 | 0 | 0.49 | 0.13 | 0.80 |
| 3.55 | 0.21 | 1.11 | 0.05 | 1.11 | 1.11 | 3.19 | 0.32 | 0.44 | 1.52 | 0 | 0.14 | 0.01 | 0.36 | 0.10 | 0.60 |
| 3.65 | 0.44 | 0.89 | 0.06 | 1.17 | 0.91 | 2.01 | 0.20 | 0.14 | 0.90 | 0.03 | 0.11 | 0.02 | 0.32 | 0.07 | 1.06 |
| 3.75 | 1.04 | 0.60 | 0.09 | 1.02 | 0.91 | 1.91 | 0.18 | 0.06 | 0.46 | 0.21 | 0.13 | 0.04 | 0.55 | 0.08 | 1.56 |
| 3.85 | 1.75 | 0.42 | 0.07 | 0.93 | 0.78 | 2.04 | 0.32 | 0.02 | 0.20 | 1.12 | 0.12 | 0.20 | 1.23 | 0.14 | 1.95 |
| 3.95 | 2.97 | 0.34 | 0.07 | 0.78 | 0.67 | 2.54 | 0.38 | 0.03 | 0.10 | 3.22 | 0.16 | 0.44 | 2.96 | 0.26 | 2.43 |
| 4.05 | 3.93 | 0.21 | 0.05 | 0.73 | 0.48 | 2.75 | 0.41 | 0.03 | 0.15 | 5.57 | 0.25 | 0.59 | 4.30 | 0.55 | 2.69 |
| 4.15 | 4.29 | 0.19 | 0.06 | 0.55 | 0.32 | 2.44 | 0.42 | 0.07 | 0.20 | 5.06 | 0.41 | 0.77 | 3.62 | 1.07 | 2.25 |
| 4.25 | 2.96 | 0.16 | 0.10 | 0.36 | 0.26 | 1.72 | 0.39 | 0.14 | 0.20 | 3.84 | 0.74 | 0.96 | 2.01 | 1.43 | 1.51 |
| 4.35 | 1.86 | 0.12 | 0.14 | 0.31 | 0.35 | 1.06 | 0.42 | 0.21 | 0.20 | 2.96 | 1.15 | 1.05 | 1.06 | 1.44 | 0.90 |
| 4.45 | 0.84 | 0.14 | 0.31 | 0.35 | 0.43 | 0.43 | 0.43 | 0.32 | 0.24 | 1.99 | 1.66 | 1.04 | 0.89 | 1.34 | 0.68 |
| 4.55 | 0.45 | 0.17 | 0.75 | 0.61 | 0.45 | 0.16 | 0.53 | 0.51 | 0.26 | 0.99 | 2.23 | 0.90 | 1.07 | 1.21 | 0.68 |
| 4.65 | 0.33 | 0.35 | 1.58 | 1.09 | 0.50 | 0.05 | 0.61 | 0.80 | 0.41 | 0.47 | 2.51 | 1.10 | 1.21 | 1.21 | 0.62 |
| 4.75 | 0.30 | 0.74 | 2.64 | 1.57 | 0.61 | 0.01 | 0.75 | 1.15 | 0.58 | 0.53 | 2.23 | 1.80 | 1.05 | 1.40 | 0.77 |
| 4.85 | 0.36 | 1.48 | 3.10 | 1.79 | 0.85 | 0.02 | 0.98 | 1.46 | 0.82 | 0.70 | 1.60 | 2.25 | 0.93 | 1.69 | 0.96 |
| 4.95 | 0.40 | 2.43 | 2.66 | 1.60 | 1.11 | 0.02 | 1.26 | 1.87 | 1.13 | 0.90 | 1.09 | 1.95 | 0.93 | 1.77 | 1.41 |
| 5.05 | 0.43 | 3.02 | 1.74 | 1.41 | 1.34 | 0.07 | 1.36 | 1.90 | 1.39 | 0.80 | 0.81 | 1.26 | 0.88 | 1.65 | 1.69 |
| 5.15 | 0.44 | 3.04 | 1.15 | 1.12 | 1.58 | 0.15 | 1.12 | 1.73 | 1.60 | 0.48 | 0.73 | 0.79 | 0.79 | 1.31 | 1.47 |
| 5.25 | 0.39 | 2.73 | 0.84 | 0.91 | 1.53 | 0.33 | 0.78 | 1.38 | 1.73 | 0.20 | 0.73 | 0.61 | 0.77 | 0.90 | 1.04 |
| 5.35 | 0.29 | 2.20 | 0.79 | 0.90 | 1.21 | 0.53 | 0.55 | 1.04 | 1.44 | 0.06 | 0.77 | 0.57 | 0.77 | 0.67 | 0.78 |
| 5.45 | 0.21 | 1.74 | 0.70 | 0.85 | 0.77 | 0.88 | 0.56 | 0.76 | 1.10 | 0.02 | 0.72 | 0.55 | 0.80 | 0.60 | 0.85 |
| 5.55 | 0.23 | 1.32 | 0.70 | 0.81 | 0.51 | 1.35 | 0.74 | 0.70 | 0.77 | 0.11 | 0.57 | 0.64 | 0.87 | 0.60 | 0.74 |
| 5.65 | 0.41 | 1.05 | 0.66 | 0.86 | 0.45 | 1.77 | 0.94 | 0.75 | 0.55 | 0.42 | 0.48 | 0.71 | 0.86 | 0.68 | 0.61 |
| 5.75 | 0.59 | 0.77 | 0.56 | 0.79 | 0.49 | 1.95 | 1.14 | 0.92 | 0.56 | 0.83 | 0.42 | 0.88 | 0.75 | 0.67 | 0.38 |
| 5.85 | 0.83 | 0.61 | 0.49 | 0.80 | 0.72 | 1.97 | 1.18 | 1.05 | 0.64 | 1.19 | 0.55 | 1.03 | 0.60 | 0.77 | 0.46 |
| 5.95 | 1.05 | 0.57 | 0.55 | 0.76 | 0.90 | 1.54 | 1.08 | 1.01 | 0.72 | 1.42 | 0.83 | 1.17 | 0.60 | 0.91 | 0.78 |

At 475 K:

| r (Å) | Li–Li | Li–Na | Li–P | Li–Cu | Li–In | Na–Na | Na–P | Na–Cu | Na–In | P–P | P–Cu | P–In | Cu–Cu | Cu–In | In–In |
| --- | --- | --- | --- | --- | --- | --- | --- | --- | --- | --- | --- | --- | --- | --- | --- |
| 2.05 | 0 | 0 | 0 | 0 | 0 | 0 | 0 | 0 | 0 | 0 | 0.04 | 0 | 0 | 0 | 0 |
| 2.15 | 0.01 | 0 | 0.06 | 0.04 | 0 | 0 | 0 | 0 | 0 | 0 | 1.43 | 0 | 0 | 0 | 0 |
| 2.25 | 0.04 | 0 | 0.60 | 0.30 | 0 | 0 | 0 | 0 | 0 | 0 | 6.30 | 0 | 0.05 | 0 | 0 |
| 2.35 | 0.22 | 0 | 2.44 | 1.32 | 0 | 0 | 0 | 0 | 0 | 0 | 8.58 | 0.08 | 0.56 | 0.05 | 0 |
| 2.45 | 0.67 | 0 | 4.96 | 2.98 | 0.01 | 0 | 0.01 | 0.01 | 0 | 0 | 5.14 | 1.43 | 2.03 | 0.38 | 0 |
| 2.55 | 1.25 | 0.05 | 6.48 | 4.55 | 0.10 | 0 | 0.08 | 0.10 | 0 | 0 | 2.45 | 5.12 | 3.15 | 1.74 | 0.01 |
| 2.65 | 1.39 | 0.23 | 5.78 | 4.68 | 0.46 | 0.01 | 0.75 | 0.43 | 0 | 0 | 0.98 | 5.30 | 3.32 | 3.43 | 0.29 |
| 2.75 | 1.45 | 0.65 | 3.89 | 3.66 | 1.06 | 0.01 | 2.36 | 1.09 | 0.05 | 0 | 0.44 | 2.82 | 2.40 | 3.76 | 1.25 |
| 2.85 | 1.02 | 1.32 | 2.39 | 2.47 | 1.69 | 0.10 | 4.16 | 2.13 | 0.18 | 0 | 0.23 | 1.06 | 2.15 | 3.17 | 2.14 |
| 2.95 | 0.78 | 2.03 | 1.26 | 1.66 | 2.18 | 0.38 | 5.71 | 2.75 | 0.73 | 0 | 0.17 | 0.33 | 1.55 | 2.07 | 2.74 |
| 3.05 | 0.56 | 2.49 | 0.66 | 1.26 | 2.33 | 0.90 | 5.66 | 2.82 | 1.63 | 0 | 0.15 | 0.13 | 1.38 | 1.38 | 2.79 |
| 3.15 | 0.41 | 2.73 | 0.37 | 1.09 | 2.27 | 1.87 | 4.44 | 2.49 | 2.60 | 0 | 0.12 | 0.05 | 1.10 | 0.80 | 2.39 |
| 3.25 | 0.34 | 2.14 | 0.19 | 1.04 | 2.07 | 2.73 | 3.18 | 1.78 | 2.91 | 0 | 0.13 | 0.02 | 1.05 | 0.55 | 2.01 |
| 3.35 | 0.42 | 1.62 | 0.14 | 0.97 | 1.55 | 3.59 | 1.96 | 1.35 | 2.91 | 0 | 0.16 | 0.02 | 0.77 | 0.29 | 1.30 |
| 3.45 | 0.35 | 1.19 | 0.09 | 1.04 | 1.21 | 3.46 | 1.09 | 0.82 | 2.18 | 0 | 0.17 | 0.01 | 0.55 | 0.19 | 1.02 |
| 3.55 | 0.49 | 1.05 | 0.06 | 1.07 | 1.14 | 3.02 | 0.62 | 0.53 | 1.65 | 0.01 | 0.14 | 0.01 | 0.47 | 0.12 | 0.91 |
| 3.65 | 0.72 | 0.86 | 0.05 | 1.03 | 0.90 | 2.67 | 0.39 | 0.31 | 1.00 | 0.07 | 0.13 | 0.03 | 0.49 | 0.11 | 1.20 |
| 3.75 | 1.17 | 0.63 | 0.06 | 0.98 | 0.86 | 2.39 | 0.28 | 0.16 | 0.62 | 0.38 | 0.12 | 0.09 | 0.76 | 0.12 | 1.60 |
| 3.85 | 1.79 | 0.46 | 0.07 | 0.82 | 0.69 | 2.18 | 0.30 | 0.07 | 0.30 | 1.28 | 0.16 | 0.22 | 1.58 | 0.15 | 1.98 |
| 3.95 | 2.63 | 0.33 | 0.07 | 0.81 | 0.58 | 2.41 | 0.35 | 0.04 | 0.21 | 2.99 | 0.17 | 0.40 | 2.62 | 0.32 | 2.21 |
| 4.05 | 3.22 | 0.27 | 0.08 | 0.70 | 0.51 | 2.36 | 0.36 | 0.07 | 0.19 | 4.68 | 0.32 | 0.65 | 3.38 | 0.61 | 2.26 |
| 4.15 | 3.27 | 0.22 | 0.09 | 0.54 | 0.38 | 2.03 | 0.37 | 0.08 | 0.16 | 4.86 | 0.50 | 0.69 | 3.15 | 0.92 | 2.13 |
| 4.25 | 2.80 | 0.17 | 0.12 | 0.48 | 0.39 | 1.73 | 0.40 | 0.14 | 0.22 | 4.02 | 0.73 | 0.86 | 2.31 | 1.23 | 1.49 |
| 4.35 | 2.08 | 0.15 | 0.23 | 0.37 | 0.41 | 1.23 | 0.44 | 0.23 | 0.22 | 3.09 | 1.16 | 0.97 | 1.53 | 1.42 | 1.16 |
| 4.45 | 1.36 | 0.19 | 0.46 | 0.50 | 0.46 | 0.66 | 0.46 | 0.34 | 0.24 | 2.12 | 1.62 | 1.08 | 1.12 | 1.35 | 0.90 |
| 4.55 | 0.85 | 0.26 | 0.86 | 0.72 | 0.50 | 0.36 | 0.57 | 0.58 | 0.28 | 1.25 | 2.00 | 1.05 | 1.00 | 1.32 | 0.76 |
| 4.65 | 0.52 | 0.47 | 1.62 | 1.08 | 0.55 | 0.17 | 0.61 | 0.84 | 0.41 | 0.74 | 2.21 | 1.25 | 1.06 | 1.24 | 0.76 |
| 4.75 | 0.38 | 0.95 | 2.19 | 1.44 | 0.67 | 0.09 | 0.79 | 1.16 | 0.61 | 0.57 | 2.14 | 1.61 | 1.06 | 1.35 | 0.83 |
| 4.85 | 0.37 | 1.54 | 2.64 | 1.58 | 0.86 | 0.06 | 0.96 | 1.46 | 0.83 | 0.63 | 1.68 | 1.91 | 1.05 | 1.58 | 1.06 |
| 4.95 | 0.39 | 2.19 | 2.44 | 1.51 | 1.06 | 0.06 | 1.08 | 1.62 | 1.17 | 0.74 | 1.25 | 1.77 | 0.98 | 1.56 | 1.24 |
| 5.05 | 0.38 | 2.68 | 1.85 | 1.28 | 1.27 | 0.11 | 1.22 | 1.68 | 1.28 | 0.71 | 0.91 | 1.43 | 0.90 | 1.47 | 1.28 |
| 5.15 | 0.42 | 2.74 | 1.38 | 1.18 | 1.34 | 0.21 | 1.05 | 1.65 | 1.44 | 0.59 | 0.79 | 0.96 | 0.86 | 1.32 | 1.29 |
| 5.25 | 0.40 | 2.52 | 1.02 | 1.04 | 1.31 | 0.34 | 0.84 | 1.36 | 1.51 | 0.29 | 0.76 | 0.75 | 0.81 | 1.04 | 1.11 |
| 5.35 | 0.33 | 2.16 | 0.82 | 0.94 | 1.15 | 0.63 | 0.73 | 1.11 | 1.39 | 0.16 | 0.69 | 0.59 | 0.85 | 0.85 | 1.08 |
| 5.45 | 0.28 | 1.77 | 0.73 | 0.85 | 0.92 | 0.89 | 0.67 | 0.92 | 1.15 | 0.09 | 0.66 | 0.58 | 0.80 | 0.70 | 0.87 |
| 5.55 | 0.33 | 1.42 | 0.73 | 0.88 | 0.69 | 1.24 | 0.77 | 0.82 | 0.85 | 0.18 | 0.65 | 0.63 | 0.80 | 0.69 | 0.72 |
| 5.65 | 0.46 | 1.12 | 0.65 | 0.81 | 0.60 | 1.66 | 0.94 | 0.83 | 0.74 | 0.42 | 0.55 | 0.77 | 0.78 | 0.65 | 0.61 |
| 5.75 | 0.55 | 0.89 | 0.61 | 0.80 | 0.60 | 1.66 | 1.04 | 0.89 | 0.65 | 0.75 | 0.53 | 0.88 | 0.69 | 0.72 | 0.52 |
| 5.85 | 0.87 | 0.70 | 0.56 | 0.76 | 0.70 | 1.70 | 1.09 | 0.96 | 0.70 | 1.06 | 0.61 | 0.97 | 0.67 | 0.78 | 0.60 |
| 5.95 | 0.89 | 0.66 | 0.69 | 0.88 | 0.88 | 1.53 | 1.07 | 1.03 | 0.75 | 1.24 | 0.86 | 1.02 | 0.63 | 0.89 | 0.73 |

At 650 K:

| r (Å) | Li–Li | Li–Na | Li–P | Li–Cu | Li–In | Na–Na | Na–P | Na–Cu | Na–In | P–P | P–Cu | P–In | Cu–Cu | Cu–In | In–In |
| --- | --- | --- | --- | --- | --- | --- | --- | --- | --- | --- | --- | --- | --- | --- | --- |
| 2.05 | 0 | 0 | 0 | 0.01 | 0 | 0 | 0 | 0 | 0 | 0 | 0.12 | 0 | 0 | 0 | 0 |
| 2.15 | 0 | 0 | 0.11 | 0.07 | 0 | 0 | 0 | 0 | 0 | 0 | 1.61 | 0 | 0 | 0 | 0 |
| 2.25 | 0.09 | 0 | 0.88 | 0.49 | 0 | 0 | 0 | 0 | 0 | 0 | 6.03 | 0.01 | 0.18 | 0 | 0 |
| 2.35 | 0.33 | 0 | 2.64 | 1.54 | 0.01 | 0 | 0 | 0 | 0 | 0 | 7.67 | 0.15 | 0.80 | 0.07 | 0 |
| 2.45 | 0.44 | 0.01 | 4.92 | 3.11 | 0.02 | 0 | 0.03 | 0.01 | 0 | 0 | 5.28 | 1.67 | 2.12 | 0.56 | 0 |
| 2.55 | 1.06 | 0.10 | 5.93 | 4.22 | 0.14 | 0 | 0.24 | 0.18 | 0 | 0 | 2.66 | 4.47 | 3.06 | 1.85 | 0.02 |
| 2.65 | 1.52 | 0.34 | 5.35 | 4.04 | 0.45 | 0.02 | 1.00 | 0.55 | 0.01 | 0 | 1.24 | 5.11 | 2.88 | 2.94 | 0.38 |
| 2.75 | 1.29 | 0.75 | 3.76 | 3.34 | 1.07 | 0.05 | 2.44 | 1.18 | 0.09 | 0 | 0.59 | 2.92 | 2.45 | 3.51 | 1.24 |
| 2.85 | 1.02 | 1.42 | 2.54 | 2.54 | 1.69 | 0.24 | 4.15 | 1.89 | 0.30 | 0 | 0.32 | 1.28 | 2.12 | 3.00 | 2.14 |
| 2.95 | 0.86 | 1.97 | 1.40 | 1.85 | 1.97 | 0.48 | 5.19 | 2.46 | 0.95 | 0 | 0.21 | 0.49 | 1.52 | 2.18 | 2.76 |
| 3.05 | 0.64 | 2.36 | 0.79 | 1.51 | 2.35 | 1.02 | 5.05 | 2.59 | 1.60 | 0 | 0.16 | 0.18 | 1.37 | 1.48 | 2.57 |
| 3.15 | 0.49 | 2.33 | 0.50 | 1.19 | 2.25 | 1.71 | 4.27 | 2.33 | 2.45 | 0 | 0.14 | 0.07 | 1.24 | 0.97 | 2.22 |
| 3.25 | 0.50 | 2.16 | 0.28 | 1.18 | 1.93 | 2.53 | 3.14 | 1.90 | 2.69 | 0 | 0.14 | 0.05 | 1.07 | 0.58 | 1.95 |
| 3.35 | 0.42 | 1.64 | 0.16 | 1.04 | 1.66 | 3.31 | 2.16 | 1.39 | 2.68 | 0 | 0.15 | 0.02 | 0.83 | 0.40 | 1.43 |
| 3.45 | 0.50 | 1.40 | 0.13 | 1.02 | 1.38 | 3.04 | 1.29 | 0.95 | 2.14 | 0 | 0.14 | 0.02 | 0.58 | 0.23 | 1.23 |
| 3.55 | 0.57 | 1.04 | 0.07 | 1.04 | 1.14 | 2.94 | 0.85 | 0.62 | 1.59 | 0.02 | 0.16 | 0.02 | 0.56 | 0.18 | 1.06 |
| 3.65 | 1.01 | 0.81 | 0.08 | 0.97 | 0.90 | 2.80 | 0.52 | 0.36 | 1.05 | 0.12 | 0.12 | 0.04 | 0.57 | 0.13 | 1.21 |
| 3.75 | 1.15 | 0.64 | 0.08 | 0.95 | 0.82 | 2.49 | 0.41 | 0.19 | 0.71 | 0.48 | 0.15 | 0.11 | 0.96 | 0.14 | 1.52 |
| 3.85 | 1.80 | 0.45 | 0.06 | 0.82 | 0.70 | 2.43 | 0.36 | 0.12 | 0.46 | 1.30 | 0.18 | 0.22 | 1.47 | 0.20 | 1.76 |
| 3.95 | 2.23 | 0.37 | 0.07 | 0.79 | 0.56 | 2.18 | 0.36 | 0.07 | 0.29 | 2.73 | 0.26 | 0.42 | 2.44 | 0.33 | 2.02 |
| 4.05 | 2.76 | 0.25 | 0.08 | 0.69 | 0.47 | 2.22 | 0.36 | 0.08 | 0.22 | 4.00 | 0.37 | 0.60 | 2.84 | 0.59 | 2.10 |
| 4.15 | 2.83 | 0.22 | 0.11 | 0.59 | 0.43 | 2.03 | 0.39 | 0.09 | 0.23 | 4.82 | 0.52 | 0.73 | 2.88 | 0.87 | 1.95 |
| 4.25 | 2.76 | 0.21 | 0.15 | 0.49 | 0.42 | 1.67 | 0.39 | 0.15 | 0.23 | 4.13 | 0.76 | 0.82 | 2.30 | 1.11 | 1.70 |
| 4.35 | 2.06 | 0.22 | 0.30 | 0.47 | 0.45 | 1.25 | 0.40 | 0.23 | 0.21 | 3.23 | 1.13 | 0.96 | 1.74 | 1.31 | 1.33 |
| 4.45 | 1.61 | 0.25 | 0.51 | 0.60 | 0.50 | 0.88 | 0.44 | 0.36 | 0.26 | 2.21 | 1.51 | 1.03 | 1.35 | 1.40 | 0.97 |
| 4.55 | 1.05 | 0.36 | 0.92 | 0.77 | 0.52 | 0.53 | 0.54 | 0.57 | 0.32 | 1.40 | 1.84 | 1.06 | 1.07 | 1.33 | 0.83 |
| 4.65 | 0.68 | 0.61 | 1.47 | 1.03 | 0.61 | 0.26 | 0.67 | 0.75 | 0.43 | 0.89 | 2.07 | 1.28 | 1.02 | 1.36 | 0.91 |
| 4.75 | 0.57 | 1.03 | 1.98 | 1.29 | 0.71 | 0.18 | 0.75 | 1.06 | 0.64 | 0.71 | 2.06 | 1.48 | 1.06 | 1.35 | 0.88 |
| 4.85 | 0.41 | 1.49 | 2.33 | 1.44 | 0.80 | 0.08 | 0.93 | 1.46 | 0.86 | 0.69 | 1.63 | 1.74 | 1.03 | 1.48 | 1.01 |
| 4.95 | 0.39 | 2.02 | 2.30 | 1.46 | 1.07 | 0.11 | 1.05 | 1.52 | 1.03 | 0.71 | 1.35 | 1.72 | 0.97 | 1.45 | 1.21 |
| 5.05 | 0.36 | 2.40 | 1.95 | 1.26 | 1.16 | 0.13 | 1.08 | 1.55 | 1.21 | 0.68 | 1.03 | 1.43 | 0.98 | 1.42 | 1.24 |
| 5.15 | 0.45 | 2.51 | 1.52 | 1.19 | 1.30 | 0.25 | 1.02 | 1.56 | 1.39 | 0.52 | 0.82 | 1.09 | 0.98 | 1.26 | 1.27 |
| 5.25 | 0.39 | 2.50 | 1.17 | 1.05 | 1.22 | 0.42 | 0.91 | 1.46 | 1.37 | 0.38 | 0.74 | 0.83 | 0.85 | 1.11 | 1.15 |
| 5.35 | 0.29 | 2.11 | 0.89 | 0.95 | 1.10 | 0.60 | 0.82 | 1.18 | 1.37 | 0.21 | 0.70 | 0.72 | 0.86 | 0.94 | 1.05 |
| 5.45 | 0.34 | 1.83 | 0.81 | 0.90 | 0.92 | 0.91 | 0.75 | 1.00 | 1.10 | 0.14 | 0.66 | 0.64 | 0.81 | 0.77 | 0.85 |
| 5.55 | 0.40 | 1.43 | 0.67 | 0.83 | 0.77 | 1.19 | 0.83 | 0.91 | 0.93 | 0.21 | 0.63 | 0.70 | 0.80 | 0.72 | 0.72 |
| 5.65 | 0.43 | 1.17 | 0.69 | 0.85 | 0.65 | 1.41 | 0.93 | 0.92 | 0.79 | 0.38 | 0.59 | 0.77 | 0.72 | 0.70 | 0.69 |
| 5.75 | 0.62 | 0.96 | 0.62 | 0.84 | 0.66 | 1.55 | 0.95 | 0.93 | 0.77 | 0.70 | 0.60 | 0.83 | 0.70 | 0.72 | 0.59 |
| 5.85 | 0.69 | 0.83 | 0.64 | 0.89 | 0.73 | 1.56 | 1.09 | 0.94 | 0.75 | 0.99 | 0.67 | 0.89 | 0.65 | 0.81 | 0.62 |
| 5.95 | 0.89 | 0.72 | 0.75 | 0.89 | 0.84 | 1.49 | 1.06 | 1.02 | 0.72 | 1.11 | 0.88 | 1.04 | 0.69 | 0.91 | 0.80 |

At 825 K:

| r (Å) | Li–Li | Li–Na | Li–P | Li–Cu | Li–In | Na–Na | Na–P | Na–Cu | Na–In | P–P | P–Cu | P–In | Cu–Cu | Cu–In | In–In |
| --- | --- | --- | --- | --- | --- | --- | --- | --- | --- | --- | --- | --- | --- | --- | --- |
| 1.95 | 0 | 0 | 0 | 0 | 0 | 0 | 0 | 0 | 0 | 0 | 0.01 | 0 | 0 | 0 | 0 |
| 2.05 | 0 | 0 | 0.02 | 0.02 | 0 | 0 | 0 | 0 | 0 | 0 | 0.26 | 0 | 0 | 0 | 0 |
| 2.15 | 0.09 | 0 | 0.29 | 0.20 | 0 | 0 | 0 | 0 | 0 | 0 | 2.29 | 0 | 0.02 | 0 | 0 |
| 2.25 | 0.12 | 0.01 | 1.29 | 0.72 | 0 | 0 | 0 | 0 | 0 | 0 | 5.81 | 0.01 | 0.28 | 0.01 | 0 |
| 2.35 | 0.41 | 0.01 | 3.08 | 1.79 | 0.01 | 0 | 0 | 0.01 | 0 | 0 | 6.80 | 0.22 | 0.93 | 0.16 | 0 |
| 2.45 | 0.74 | 0.05 | 4.55 | 2.79 | 0.07 | 0 | 0.06 | 0.06 | 0 | 0 | 4.87 | 1.83 | 2.10 | 0.70 | 0 |
| 2.55 | 1.03 | 0.22 | 5.11 | 3.71 | 0.24 | 0 | 0.38 | 0.24 | 0 | 0 | 2.87 | 4.20 | 2.85 | 1.89 | 0.07 |
| 2.65 | 1.23 | 0.48 | 4.78 | 3.61 | 0.67 | 0.02 | 1.23 | 0.67 | 0.02 | 0 | 1.46 | 4.49 | 2.87 | 2.80 | 0.41 |
| 2.75 | 1.18 | 0.88 | 3.68 | 3.22 | 1.19 | 0.15 | 2.65 | 1.27 | 0.17 | 0 | 0.78 | 3.08 | 2.53 | 3.04 | 1.24 |
| 2.85 | 1.15 | 1.37 | 2.42 | 2.64 | 1.67 | 0.26 | 3.75 | 1.93 | 0.44 | 0 | 0.39 | 1.41 | 2.04 | 2.69 | 1.98 |
| 2.95 | 0.87 | 1.74 | 1.68 | 2.09 | 2.01 | 0.56 | 4.55 | 2.31 | 0.91 | 0 | 0.28 | 0.63 | 1.50 | 2.07 | 2.61 |
| 3.05 | 0.68 | 2.05 | 1.00 | 1.69 | 2.17 | 1.14 | 4.65 | 2.29 | 1.52 | 0 | 0.24 | 0.33 | 1.27 | 1.55 | 2.51 |
| 3.15 | 0.71 | 2.10 | 0.59 | 1.31 | 2.09 | 1.79 | 4.00 | 2.19 | 2.13 | 0 | 0.19 | 0.16 | 1.16 | 1.03 | 2.13 |
| 3.25 | 0.53 | 2.04 | 0.41 | 1.21 | 1.77 | 2.41 | 3.19 | 1.72 | 2.51 | 0 | 0.15 | 0.09 | 1.01 | 0.73 | 1.91 |
| 3.35 | 0.52 | 1.67 | 0.24 | 1.12 | 1.48 | 2.94 | 2.36 | 1.36 | 2.36 | 0 | 0.11 | 0.04 | 0.89 | 0.53 | 1.53 |
| 3.45 | 0.53 | 1.40 | 0.19 | 1.08 | 1.43 | 2.97 | 1.59 | 1.00 | 2.06 | 0.01 | 0.14 | 0.04 | 0.80 | 0.37 | 1.45 |
| 3.55 | 0.63 | 1.07 | 0.16 | 0.98 | 1.11 | 3.08 | 1.04 | 0.75 | 1.66 | 0.05 | 0.16 | 0.06 | 0.77 | 0.26 | 1.30 |
| 3.65 | 0.90 | 0.88 | 0.11 | 0.97 | 0.95 | 2.79 | 0.69 | 0.48 | 1.31 | 0.18 | 0.15 | 0.07 | 0.84 | 0.18 | 1.32 |
| 3.75 | 1.34 | 0.66 | 0.10 | 0.87 | 0.83 | 2.47 | 0.55 | 0.30 | 0.84 | 0.58 | 0.17 | 0.14 | 0.98 | 0.20 | 1.56 |
| 3.85 | 1.81 | 0.56 | 0.11 | 0.82 | 0.70 | 2.48 | 0.43 | 0.22 | 0.60 | 1.33 | 0.22 | 0.25 | 1.48 | 0.27 | 1.75 |
| 3.95 | 2.02 | 0.42 | 0.09 | 0.79 | 0.55 | 2.15 | 0.38 | 0.11 | 0.33 | 2.51 | 0.27 | 0.37 | 2.18 | 0.38 | 1.84 |
| 4.05 | 2.47 | 0.33 | 0.10 | 0.69 | 0.50 | 2.01 | 0.35 | 0.10 | 0.30 | 3.67 | 0.43 | 0.55 | 2.53 | 0.58 | 1.93 |
| 4.15 | 2.57 | 0.21 | 0.16 | 0.64 | 0.47 | 1.90 | 0.35 | 0.10 | 0.24 | 4.34 | 0.61 | 0.67 | 2.52 | 0.83 | 1.84 |
| 4.25 | 2.44 | 0.30 | 0.24 | 0.60 | 0.47 | 1.62 | 0.41 | 0.19 | 0.24 | 4.10 | 0.79 | 0.76 | 2.18 | 1.13 | 1.67 |
| 4.35 | 1.90 | 0.28 | 0.41 | 0.55 | 0.51 | 1.32 | 0.42 | 0.23 | 0.26 | 3.23 | 1.07 | 0.88 | 1.82 | 1.29 | 1.27 |
| 4.45 | 1.72 | 0.30 | 0.64 | 0.67 | 0.58 | 0.98 | 0.49 | 0.39 | 0.29 | 2.43 | 1.42 | 1.05 | 1.50 | 1.30 | 1.14 |
| 4.55 | 1.20 | 0.48 | 1.01 | 0.85 | 0.52 | 0.67 | 0.57 | 0.57 | 0.34 | 1.60 | 1.68 | 1.11 | 1.23 | 1.34 | 0.96 |
| 4.65 | 0.92 | 0.79 | 1.34 | 0.99 | 0.63 | 0.45 | 0.62 | 0.86 | 0.45 | 1.10 | 1.82 | 1.26 | 1.12 | 1.32 | 0.91 |
| 4.75 | 0.70 | 1.00 | 1.84 | 1.18 | 0.69 | 0.27 | 0.76 | 1.02 | 0.63 | 0.82 | 1.92 | 1.48 | 1.01 | 1.31 | 0.98 |
| 4.85 | 0.55 | 1.44 | 1.97 | 1.36 | 0.82 | 0.22 | 0.86 | 1.28 | 0.78 | 0.68 | 1.61 | 1.61 | 1.03 | 1.37 | 1.03 |
| 4.95 | 0.43 | 1.79 | 2.12 | 1.34 | 0.91 | 0.16 | 1.00 | 1.50 | 1.00 | 0.67 | 1.41 | 1.58 | 1.09 | 1.32 | 1.11 |
| 5.05 | 0.42 | 2.23 | 1.83 | 1.26 | 1.06 | 0.16 | 1.01 | 1.45 | 1.18 | 0.64 | 1.14 | 1.42 | 1.01 | 1.35 | 1.11 |
| 5.15 | 0.41 | 2.30 | 1.56 | 1.17 | 1.09 | 0.29 | 0.98 | 1.51 | 1.27 | 0.54 | 0.94 | 1.20 | 0.99 | 1.22 | 1.21 |
| 5.25 | 0.37 | 2.25 | 1.24 | 1.14 | 1.14 | 0.43 | 0.93 | 1.33 | 1.27 | 0.44 | 0.79 | 0.92 | 0.91 | 1.12 | 1.14 |
| 5.35 | 0.38 | 2.06 | 1.03 | 0.97 | 1.10 | 0.64 | 0.87 | 1.21 | 1.26 | 0.30 | 0.74 | 0.77 | 0.96 | 0.98 | 1.00 |
| 5.45 | 0.38 | 1.91 | 0.83 | 0.94 | 0.99 | 0.80 | 0.81 | 1.06 | 1.17 | 0.22 | 0.68 | 0.74 | 0.88 | 0.87 | 0.95 |
| 5.55 | 0.44 | 1.50 | 0.77 | 0.91 | 0.82 | 1.16 | 0.82 | 0.94 | 0.98 | 0.26 | 0.64 | 0.74 | 0.84 | 0.88 | 0.78 |
| 5.65 | 0.49 | 1.25 | 0.72 | 0.85 | 0.78 | 1.19 | 0.89 | 0.93 | 0.88 | 0.38 | 0.65 | 0.74 | 0.72 | 0.76 | 0.78 |
| 5.75 | 0.62 | 1.08 | 0.67 | 0.85 | 0.72 | 1.35 | 0.99 | 0.93 | 0.82 | 0.67 | 0.66 | 0.75 | 0.68 | 0.80 | 0.72 |
| 5.85 | 0.67 | 0.89 | 0.68 | 0.87 | 0.80 | 1.44 | 1.02 | 0.98 | 0.75 | 0.84 | 0.76 | 0.86 | 0.66 | 0.85 | 0.76 |
| 5.95 | 0.81 | 0.82 | 0.76 | 0.93 | 0.88 | 1.37 | 1.11 | 1.00 | 0.77 | 1.04 | 0.90 | 0.96 | 0.70 | 0.88 | 0.79 |

At 1000 K:

| r (Å) | Li–Li | Li–Na | Li–P | Li–Cu | Li–In | Na–Na | Na–P | Na–Cu | Na–In | P–P | P–Cu | P–In | Cu–Cu | Cu–In | In–In |
| --- | --- | --- | --- | --- | --- | --- | --- | --- | --- | --- | --- | --- | --- | --- | --- |
| 1.95 | 0 | 0 | 0.01 | 0 | 0 | 0 | 0 | 0 | 0 | 0 | 0.02 | 0 | 0 | 0 | 0 |
| 2.05 | 0.03 | 0 | 0.06 | 0.05 | 0 | 0 | 0 | 0 | 0 | 0 | 0.54 | 0 | 0 | 0 | 0 |
| 2.15 | 0.10 | 0 | 0.47 | 0.28 | 0 | 0 | 0 | 0 | 0 | 0 | 2.67 | 0 | 0.03 | 0 | 0 |
| 2.25 | 0.14 | 0.02 | 1.69 | 0.76 | 0 | 0 | 0 | 0.01 | 0 | 0 | 5.52 | 0.02 | 0.47 | 0.02 | 0 |
| 2.35 | 0.38 | 0.03 | 3.34 | 1.72 | 0.04 | 0 | 0.05 | 0.03 | 0 | 0 | 6.24 | 0.38 | 1.43 | 0.19 | 0 |
| 2.45 | 0.52 | 0.11 | 4.45 | 2.58 | 0.12 | 0.01 | 0.17 | 0.16 | 0 | 0 | 4.50 | 1.87 | 2.44 | 0.76 | 0 |
| 2.55 | 0.86 | 0.24 | 4.90 | 3.18 | 0.32 | 0.05 | 0.63 | 0.34 | 0 | 0 | 2.88 | 3.79 | 2.89 | 1.77 | 0.06 |
| 2.65 | 1.08 | 0.60 | 4.17 | 3.24 | 0.79 | 0.12 | 1.54 | 0.76 | 0.06 | 0 | 1.62 | 3.74 | 3.43 | 2.59 | 0.29 |
| 2.75 | 1.07 | 0.88 | 3.22 | 2.97 | 1.27 | 0.21 | 2.94 | 1.24 | 0.20 | 0 | 0.97 | 2.79 | 2.81 | 2.69 | 1.09 |
| 2.85 | 1.01 | 1.29 | 2.18 | 2.64 | 1.86 | 0.43 | 3.58 | 1.58 | 0.48 | 0 | 0.56 | 1.76 | 2.40 | 2.40 | 1.85 |
| 2.95 | 0.93 | 1.74 | 1.68 | 2.23 | 2.11 | 0.76 | 4.12 | 1.76 | 0.95 | 0 | 0.40 | 0.82 | 1.85 | 2.00 | 2.35 |
| 3.05 | 0.92 | 1.91 | 1.12 | 1.77 | 2.31 | 1.35 | 4.21 | 1.83 | 1.46 | 0 | 0.29 | 0.47 | 1.58 | 1.52 | 2.56 |
| 3.15 | 0.79 | 2.01 | 0.72 | 1.49 | 2.11 | 1.85 | 3.34 | 1.80 | 1.76 | 0 | 0.23 | 0.25 | 1.23 | 1.11 | 2.45 |
| 3.25 | 0.60 | 1.99 | 0.55 | 1.24 | 1.96 | 2.17 | 2.78 | 1.40 | 2.19 | 0 | 0.23 | 0.19 | 1.17 | 0.84 | 1.88 |
| 3.35 | 0.78 | 1.74 | 0.43 | 1.05 | 1.55 | 2.50 | 2.23 | 1.25 | 2.12 | 0.02 | 0.19 | 0.14 | 0.85 | 0.66 | 1.53 |
| 3.45 | 0.69 | 1.56 | 0.29 | 0.94 | 1.37 | 2.61 | 1.66 | 0.98 | 1.99 | 0.02 | 0.17 | 0.14 | 0.87 | 0.48 | 1.53 |
| 3.55 | 0.78 | 1.30 | 0.24 | 0.85 | 1.12 | 2.80 | 1.24 | 0.73 | 1.71 | 0.12 | 0.17 | 0.16 | 0.95 | 0.38 | 1.67 |
| 3.65 | 0.91 | 1.06 | 0.22 | 0.81 | 0.93 | 2.49 | 0.88 | 0.59 | 1.36 | 0.29 | 0.21 | 0.17 | 0.86 | 0.38 | 1.53 |
| 3.75 | 1.00 | 0.78 | 0.18 | 0.83 | 0.78 | 2.41 | 0.72 | 0.41 | 1.07 | 0.69 | 0.22 | 0.27 | 1.08 | 0.37 | 1.55 |
| 3.85 | 1.33 | 0.71 | 0.16 | 0.82 | 0.68 | 2.27 | 0.53 | 0.33 | 0.76 | 1.36 | 0.29 | 0.34 | 1.36 | 0.42 | 1.58 |
| 3.95 | 1.43 | 0.61 | 0.18 | 0.74 | 0.63 | 2.09 | 0.50 | 0.23 | 0.64 | 2.30 | 0.37 | 0.44 | 1.71 | 0.52 | 1.59 |
| 4.05 | 1.77 | 0.47 | 0.21 | 0.70 | 0.54 | 1.91 | 0.49 | 0.22 | 0.50 | 3.14 | 0.48 | 0.59 | 2.02 | 0.68 | 1.59 |
| 4.15 | 1.87 | 0.42 | 0.25 | 0.81 | 0.52 | 1.68 | 0.43 | 0.21 | 0.36 | 3.74 | 0.65 | 0.66 | 2.08 | 0.75 | 1.57 |
| 4.25 | 1.97 | 0.41 | 0.36 | 0.74 | 0.51 | 1.42 | 0.45 | 0.27 | 0.33 | 3.88 | 0.85 | 0.77 | 1.92 | 0.94 | 1.44 |
| 4.35 | 1.67 | 0.40 | 0.45 | 0.76 | 0.59 | 1.18 | 0.42 | 0.36 | 0.28 | 3.31 | 1.12 | 0.91 | 1.75 | 1.05 | 1.35 |
| 4.45 | 1.54 | 0.51 | 0.67 | 0.85 | 0.66 | 0.96 | 0.51 | 0.49 | 0.35 | 2.66 | 1.26 | 0.95 | 1.45 | 1.18 | 1.11 |
| 4.55 | 1.40 | 0.59 | 0.91 | 0.94 | 0.68 | 0.82 | 0.58 | 0.67 | 0.40 | 1.91 | 1.46 | 1.06 | 1.26 | 1.28 | 1.10 |
| 4.65 | 1.28 | 0.72 | 1.17 | 1.04 | 0.70 | 0.52 | 0.67 | 0.84 | 0.46 | 1.29 | 1.66 | 1.22 | 1.19 | 1.26 | 0.93 |
| 4.75 | 1.01 | 1.03 | 1.51 | 1.14 | 0.76 | 0.40 | 0.76 | 1.09 | 0.61 | 0.95 | 1.64 | 1.36 | 1.11 | 1.32 | 0.94 |
| 4.85 | 0.80 | 1.27 | 1.61 | 1.25 | 0.79 | 0.35 | 0.84 | 1.23 | 0.73 | 0.71 | 1.53 | 1.46 | 1.11 | 1.25 | 0.97 |
| 4.95 | 0.74 | 1.65 | 1.78 | 1.17 | 0.85 | 0.34 | 0.91 | 1.36 | 0.89 | 0.64 | 1.38 | 1.40 | 1.14 | 1.26 | 0.92 |
| 5.05 | 0.65 | 1.72 | 1.74 | 1.15 | 0.94 | 0.41 | 0.91 | 1.41 | 1.09 | 0.60 | 1.19 | 1.38 | 1.15 | 1.23 | 1.06 |
| 5.15 | 0.66 | 1.82 | 1.46 | 1.10 | 0.96 | 0.49 | 0.94 | 1.35 | 1.16 | 0.57 | 1.02 | 1.20 | 1.03 | 1.21 | 1.04 |
| 5.25 | 0.57 | 1.80 | 1.28 | 1.05 | 0.99 | 0.65 | 0.95 | 1.34 | 1.14 | 0.50 | 0.90 | 1.04 | 1.00 | 1.16 | 1.06 |
| 5.35 | 0.60 | 1.74 | 1.19 | 1.00 | 0.96 | 0.76 | 0.89 | 1.21 | 1.15 | 0.42 | 0.82 | 0.89 | 0.85 | 1.09 | 1.05 |
| 5.45 | 0.55 | 1.61 | 0.96 | 0.97 | 0.87 | 0.94 | 0.91 | 1.15 | 1.06 | 0.43 | 0.78 | 0.83 | 0.82 | 1.02 | 1.10 |
| 5.55 | 0.57 | 1.48 | 0.89 | 0.90 | 0.91 | 1.08 | 0.89 | 1.07 | 1.05 | 0.44 | 0.67 | 0.74 | 0.82 | 0.99 | 0.93 |
| 5.65 | 0.54 | 1.28 | 0.85 | 0.92 | 0.85 | 1.19 | 0.94 | 1.05 | 0.98 | 0.51 | 0.67 | 0.77 | 0.77 | 0.93 | 0.87 |
| 5.75 | 0.70 | 1.15 | 0.80 | 0.91 | 0.84 | 1.27 | 1.02 | 0.97 | 0.91 | 0.62 | 0.70 | 0.77 | 0.71 | 0.89 | 0.90 |
| 5.85 | 0.75 | 1.03 | 0.79 | 0.96 | 0.94 | 1.22 | 1.06 | 0.95 | 0.84 | 0.79 | 0.76 | 0.80 | 0.70 | 0.93 | 0.84 |
| 5.95 | 0.85 | 0.98 | 0.85 | 0.90 | 0.92 | 1.29 | 1.14 | 0.99 | 0.79 | 0.90 | 0.94 | 0.87 | 0.67 | 0.94 | 0.86 |

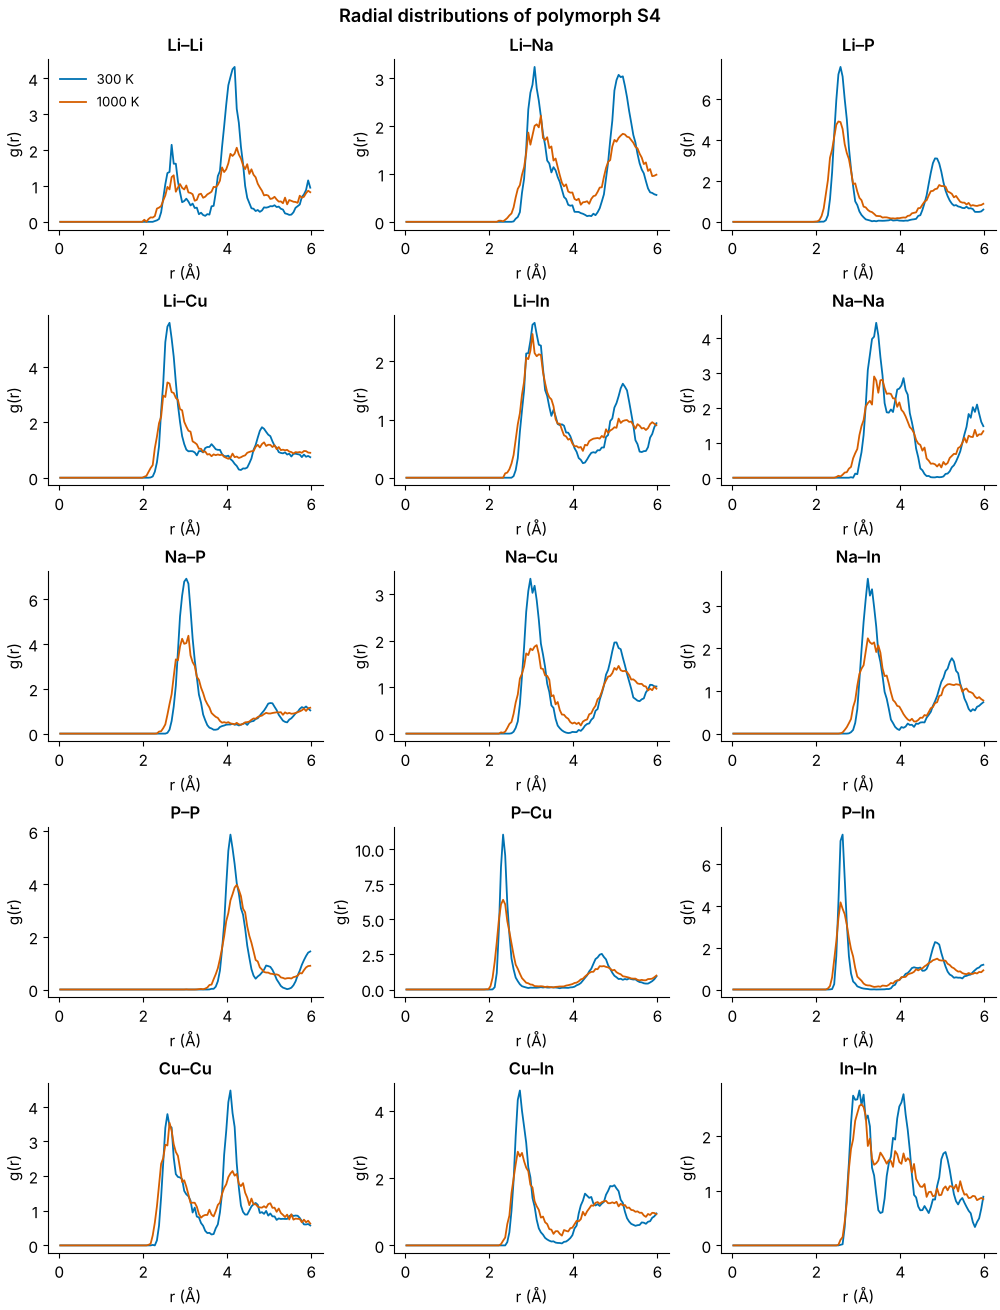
The radial distribution of each pair of elements in polymorph S4, at 300 and 1000 K.

The number of neighbours is the integral of 4πr²ρ g(r) out to the minimum after the first peak, on the finer steps. A peak under 0.8 doesn't count, and a pair is left out unless g(r), smoothed, then falls to under 1 and under 0.6 of the peak within the range gathered.

| T (K) | Pair | Peak (Å) | Height | Minimum (Å) | Of the second round the first | Of the first round the second |
| --- | --- | --- | --- | --- | --- | --- |
| 300 | Li–Li | 2.68 | 2.1 | 3.50 | 0.76 | 0.76 |
| 475 | Li–Li | 2.58 | 1.5 | 3.25 | 0.67 | 0.67 |
| 650 | Li–Li | 2.68 | 1.6 | 3.40 | 0.76 | 0.76 |
| 825 | Li–Li | 2.68 | 1.3 | 3.35 | 0.76 | 0.76 |
| 300 | Li–Na | 3.08 | 3.2 | 4.40 | 2.23 | 2.23 |
| 475 | Li–Na | 3.12 | 3.0 | 4.35 | 2.21 | 2.21 |
| 650 | Li–Na | 3.12 | 2.4 | 4.30 | 2.17 | 2.17 |
| 825 | Li–Na | 3.12 | 2.1 | 4.20 | 2.09 | 2.09 |
| 1000 | Li–Na | 3.23 | 2.2 | 4.30 | 2.34 | 2.34 |
| 300 | Li–P | 2.58 | 7.6 | 3.45 | 3.38 | 2.25 |
| 475 | Li–P | 2.53 | 6.6 | 3.65 | 3.40 | 2.27 |
| 650 | Li–P | 2.58 | 6.1 | 3.90 | 3.44 | 2.29 |
| 825 | Li–P | 2.58 | 5.2 | 3.95 | 3.45 | 2.30 |
| 1000 | Li–P | 2.53 | 4.9 | 3.90 | 3.45 | 2.30 |
| 300 | Li–Cu | 2.62 | 5.6 | 4.35 | 4.27 | 3.42 |
| 475 | Li–Cu | 2.62 | 4.9 | 4.35 | 4.26 | 3.41 |
| 650 | Li–Cu | 2.58 | 4.4 | 4.35 | 4.24 | 3.39 |
| 825 | Li–Cu | 2.58 | 3.9 | 4.35 | 4.22 | 3.37 |
| 1000 | Li–Cu | 2.58 | 3.4 | 4.05 | 3.54 | 2.83 |
| 300 | Li–In | 3.08 | 2.7 | 4.25 | 3.08 | 2.47 |
| 475 | Li–In | 2.98 | 2.4 | 4.25 | 3.03 | 2.42 |
| 650 | Li–In | 3.03 | 2.5 | 4.25 | 3.00 | 2.40 |
| 825 | Li–In | 3.08 | 2.2 | 4.20 | 2.89 | 2.31 |
| 1000 | Li–In | 3.03 | 2.5 | 4.25 | 3.03 | 2.42 |
| 475 | Na–Na | 3.48 | 3.7 | 4.90 | 5.26 | 5.26 |
| 650 | Na–Na | 3.38 | 3.4 | 4.95 | 5.26 | 5.26 |
| 825 | Na–Na | 3.58 | 3.2 | 5.00 | 5.29 | 5.29 |
| 1000 | Na–Na | 3.58 | 2.8 | 4.90 | 4.97 | 4.97 |
| 300 | Na–P | 3.03 | 6.9 | 3.75 | 4.78 | 3.19 |
| 475 | Na–P | 3.03 | 5.9 | 3.80 | 4.82 | 3.21 |
| 650 | Na–P | 2.98 | 5.4 | 3.95 | 4.94 | 3.29 |
| 825 | Na–P | 3.03 | 4.9 | 4.10 | 5.06 | 3.37 |
| 1000 | Na–P | 3.08 | 4.4 | 4.30 | 5.20 | 3.47 |
| 300 | Na–Cu | 2.98 | 3.3 | 3.90 | 2.25 | 1.80 |
| 475 | Na–Cu | 3.08 | 2.9 | 4.00 | 2.25 | 1.80 |
| 650 | Na–Cu | 3.03 | 2.7 | 4.00 | 2.24 | 1.79 |
| 825 | Na–Cu | 2.98 | 2.5 | 4.10 | 2.26 | 1.81 |
| 1000 | Na–Cu | 3.12 | 1.9 | 4.10 | 2.08 | 1.66 |
| 300 | Na–In | 3.23 | 3.6 | 4.00 | 2.63 | 2.11 |
| 475 | Na–In | 3.33 | 3.1 | 4.15 | 2.69 | 2.15 |
| 650 | Na–In | 3.33 | 2.8 | 4.35 | 2.79 | 2.23 |
| 825 | Na–In | 3.23 | 2.6 | 4.25 | 2.71 | 2.17 |
| 1000 | Na–In | 3.23 | 2.2 | 4.35 | 2.85 | 2.28 |
| 300 | P–P | 4.08 | 5.9 | 5.45 | 9.00 | 9.00 |
| 475 | P–P | 4.08 | 4.9 | 5.45 | 9.00 | 9.00 |
| 650 | P–P | 4.17 | 4.8 | 5.45 | 8.99 | 8.99 |
| 825 | P–P | 4.17 | 4.4 | 5.50 | 9.00 | 9.00 |
| 1000 | P–P | 4.23 | 4.0 | 5.45 | 8.89 | 8.89 |
| 300 | P–Cu | 2.33 | 11.0 | 3.70 | 2.18 | 2.62 |
| 475 | P–Cu | 2.33 | 9.1 | 3.20 | 2.07 | 2.48 |
| 650 | P–Cu | 2.33 | 7.8 | 3.70 | 2.18 | 2.62 |
| 825 | P–Cu | 2.33 | 7.2 | 3.40 | 2.10 | 2.52 |
| 1000 | P–Cu | 2.33 | 6.4 | 3.55 | 2.16 | 2.59 |
| 300 | P–In | 2.62 | 7.4 | 3.45 | 1.59 | 1.90 |
| 475 | P–In | 2.58 | 6.1 | 3.50 | 1.59 | 1.91 |
| 650 | P–In | 2.62 | 5.6 | 3.45 | 1.59 | 1.91 |
| 825 | P–In | 2.62 | 4.7 | 3.45 | 1.59 | 1.91 |
| 1000 | P–In | 2.58 | 4.2 | 3.45 | 1.57 | 1.88 |
| 300 | Cu–Cu | 2.58 | 3.8 | 3.65 | 2.31 | 2.31 |
| 475 | Cu–Cu | 2.62 | 3.5 | 3.60 | 2.28 | 2.28 |
| 650 | Cu–Cu | 2.62 | 3.1 | 3.60 | 2.29 | 2.29 |
| 825 | Cu–Cu | 2.62 | 3.0 | 3.55 | 2.23 | 2.23 |
| 1000 | Cu–Cu | 2.62 | 3.5 | 3.45 | 2.37 | 2.37 |
| 300 | Cu–In | 2.73 | 4.6 | 3.70 | 2.01 | 2.01 |
| 475 | Cu–In | 2.73 | 3.9 | 3.70 | 2.01 | 2.01 |
| 650 | Cu–In | 2.73 | 3.6 | 3.70 | 2.02 | 2.02 |
| 825 | Cu–In | 2.78 | 3.2 | 3.70 | 2.00 | 2.00 |
| 1000 | Cu–In | 2.68 | 2.8 | 3.75 | 2.02 | 2.02 |
| 300 | In–In | 3.03 | 2.8 | 3.55 | 2.19 | 2.19 |
| 475 | In–In | 3.03 | 2.9 | 3.55 | 2.16 | 2.16 |
| 1000 | In–In | 3.08 | 2.6 | 4.75 | 5.87 | 5.87 |

### Vibrational spectra

Each element's spectrum is the power of the Fourier transform of its velocities, in overlapping windows of 4 ps, with the frequencies corrected for the time step. For comparison the 1152 harmonic modes of the same box were found at 0 K by finite displacements, up to 13.8 THz, and none is imaginary beyond 0.3i THz. The difference between the two is from expansion and anharmonic motion.

The spectrum of Li in 1/THz, smoothed by a Gaussian of σ = 0.15 THz, up to 15.9 THz and without the empty rows:

| THz | Harmonic | 300 K | 475 K | 650 K | 825 K | 1000 K |
| --- | --- | --- | --- | --- | --- | --- |
| 0.12 | 0.001 | 0.000 | 0.000 | 0.000 | 0.000 | 0.002 |
| 0.38 | 0.000 | 0.000 | 0.001 | 0.000 | 0.001 | 0.003 |
| 0.62 | 0.000 | 0.001 | 0.002 | 0.001 | 0.003 | 0.005 |
| 0.88 | 0.001 | 0.002 | 0.003 | 0.002 | 0.004 | 0.007 |
| 1.12 | 0.002 | 0.003 | 0.004 | 0.004 | 0.007 | 0.010 |
| 1.38 | 0.004 | 0.005 | 0.006 | 0.008 | 0.010 | 0.013 |
| 1.62 | 0.006 | 0.008 | 0.009 | 0.010 | 0.012 | 0.015 |
| 1.88 | 0.008 | 0.010 | 0.011 | 0.011 | 0.014 | 0.017 |
| 2.12 | 0.010 | 0.011 | 0.012 | 0.013 | 0.016 | 0.020 |
| 2.38 | 0.010 | 0.013 | 0.014 | 0.016 | 0.018 | 0.021 |
| 2.62 | 0.011 | 0.014 | 0.015 | 0.017 | 0.019 | 0.022 |
| 2.88 | 0.010 | 0.013 | 0.015 | 0.016 | 0.020 | 0.024 |
| 3.12 | 0.010 | 0.013 | 0.015 | 0.017 | 0.022 | 0.026 |
| 3.38 | 0.012 | 0.015 | 0.018 | 0.019 | 0.024 | 0.029 |
| 3.62 | 0.013 | 0.017 | 0.021 | 0.022 | 0.028 | 0.032 |
| 3.88 | 0.013 | 0.019 | 0.022 | 0.027 | 0.031 | 0.036 |
| 4.12 | 0.016 | 0.022 | 0.025 | 0.032 | 0.033 | 0.041 |
| 4.38 | 0.017 | 0.024 | 0.031 | 0.035 | 0.038 | 0.046 |
| 4.62 | 0.018 | 0.029 | 0.037 | 0.040 | 0.045 | 0.052 |
| 4.88 | 0.026 | 0.035 | 0.042 | 0.046 | 0.051 | 0.057 |
| 5.12 | 0.033 | 0.043 | 0.047 | 0.054 | 0.057 | 0.062 |
| 5.38 | 0.036 | 0.050 | 0.053 | 0.063 | 0.067 | 0.070 |
| 5.62 | 0.040 | 0.065 | 0.068 | 0.075 | 0.078 | 0.077 |
| 5.88 | 0.071 | 0.087 | 0.085 | 0.085 | 0.087 | 0.085 |
| 6.12 | 0.118 | 0.101 | 0.096 | 0.092 | 0.094 | 0.093 |
| 6.38 | 0.122 | 0.106 | 0.103 | 0.103 | 0.102 | 0.096 |
| 6.62 | 0.101 | 0.118 | 0.116 | 0.115 | 0.108 | 0.099 |
| 6.88 | 0.148 | 0.133 | 0.124 | 0.121 | 0.111 | 0.102 |
| 7.12 | 0.159 | 0.135 | 0.124 | 0.119 | 0.112 | 0.102 |
| 7.38 | 0.109 | 0.127 | 0.123 | 0.112 | 0.112 | 0.101 |
| 7.62 | 0.111 | 0.115 | 0.117 | 0.109 | 0.109 | 0.104 |
| 7.88 | 0.117 | 0.111 | 0.114 | 0.109 | 0.105 | 0.107 |
| 8.12 | 0.089 | 0.113 | 0.113 | 0.108 | 0.104 | 0.108 |
| 8.38 | 0.088 | 0.110 | 0.107 | 0.104 | 0.106 | 0.111 |
| 8.62 | 0.108 | 0.107 | 0.102 | 0.101 | 0.107 | 0.114 |
| 8.88 | 0.110 | 0.108 | 0.102 | 0.103 | 0.110 | 0.116 |
| 9.12 | 0.142 | 0.102 | 0.106 | 0.109 | 0.118 | 0.118 |
| 9.38 | 0.111 | 0.104 | 0.122 | 0.120 | 0.127 | 0.118 |
| 9.62 | 0.116 | 0.130 | 0.143 | 0.127 | 0.124 | 0.117 |
| 9.88 | 0.151 | 0.147 | 0.144 | 0.130 | 0.118 | 0.120 |
| 10.12 | 0.174 | 0.140 | 0.136 | 0.136 | 0.123 | 0.124 |
| 10.38 | 0.097 | 0.133 | 0.130 | 0.136 | 0.131 | 0.118 |
| 10.62 | 0.180 | 0.131 | 0.125 | 0.131 | 0.131 | 0.110 |
| 10.88 | 0.114 | 0.127 | 0.122 | 0.130 | 0.121 | 0.101 |
| 11.12 | 0.110 | 0.124 | 0.123 | 0.127 | 0.111 | 0.095 |
| 11.38 | 0.163 | 0.133 | 0.124 | 0.116 | 0.101 | 0.089 |
| 11.62 | 0.148 | 0.132 | 0.110 | 0.100 | 0.087 | 0.082 |
| 11.88 | 0.126 | 0.109 | 0.090 | 0.088 | 0.077 | 0.077 |
| 12.12 | 0.116 | 0.090 | 0.080 | 0.079 | 0.074 | 0.072 |
| 12.38 | 0.070 | 0.084 | 0.077 | 0.070 | 0.070 | 0.068 |
| 12.62 | 0.090 | 0.074 | 0.069 | 0.065 | 0.065 | 0.063 |
| 12.88 | 0.050 | 0.064 | 0.063 | 0.064 | 0.059 | 0.056 |
| 13.12 | 0.093 | 0.057 | 0.062 | 0.061 | 0.053 | 0.049 |
| 13.38 | 0.050 | 0.051 | 0.056 | 0.050 | 0.046 | 0.044 |
| 13.62 | 0.049 | 0.042 | 0.041 | 0.038 | 0.037 | 0.040 |
| 13.88 | 0.086 | 0.028 | 0.027 | 0.028 | 0.031 | 0.035 |
| 14.12 | 0.012 | 0.018 | 0.019 | 0.021 | 0.026 | 0.030 |
| 14.38 | 0.000 | 0.013 | 0.015 | 0.018 | 0.022 | 0.025 |
| 14.62 | 0.000 | 0.010 | 0.013 | 0.015 | 0.019 | 0.022 |
| 14.88 | 0.000 | 0.008 | 0.011 | 0.013 | 0.016 | 0.019 |
| 15.12 | 0.000 | 0.007 | 0.010 | 0.011 | 0.014 | 0.016 |
| 15.38 | 0.000 | 0.006 | 0.009 | 0.010 | 0.012 | 0.014 |
| 15.62 | 0.000 | 0.005 | 0.007 | 0.009 | 0.011 | 0.013 |
| 15.88 | 0.000 | 0.005 | 0.006 | 0.008 | 0.010 | 0.012 |

The spectrum of Na in 1/THz, smoothed by a Gaussian of σ = 0.15 THz, up to 15.9 THz and without the empty rows:

| THz | Harmonic | 300 K | 475 K | 650 K | 825 K | 1000 K |
| --- | --- | --- | --- | --- | --- | --- |
| 0.12 | 0.002 | 0.000 | 0.000 | 0.000 | 0.000 | 0.001 |
| 0.38 | 0.000 | 0.001 | 0.001 | 0.001 | 0.001 | 0.004 |
| 0.62 | 0.001 | 0.002 | 0.004 | 0.003 | 0.004 | 0.008 |
| 0.88 | 0.004 | 0.004 | 0.007 | 0.005 | 0.008 | 0.014 |
| 1.12 | 0.005 | 0.007 | 0.010 | 0.011 | 0.015 | 0.023 |
| 1.38 | 0.011 | 0.014 | 0.017 | 0.019 | 0.024 | 0.034 |
| 1.62 | 0.018 | 0.022 | 0.026 | 0.028 | 0.032 | 0.047 |
| 1.88 | 0.026 | 0.031 | 0.035 | 0.037 | 0.042 | 0.060 |
| 2.12 | 0.037 | 0.042 | 0.047 | 0.051 | 0.058 | 0.074 |
| 2.38 | 0.048 | 0.055 | 0.061 | 0.066 | 0.072 | 0.089 |
| 2.62 | 0.068 | 0.061 | 0.066 | 0.071 | 0.080 | 0.103 |
| 2.88 | 0.052 | 0.063 | 0.071 | 0.079 | 0.101 | 0.129 |
| 3.12 | 0.074 | 0.098 | 0.109 | 0.120 | 0.153 | 0.176 |
| 3.38 | 0.195 | 0.182 | 0.189 | 0.189 | 0.217 | 0.232 |
| 3.62 | 0.225 | 0.247 | 0.268 | 0.256 | 0.268 | 0.271 |
| 3.88 | 0.260 | 0.285 | 0.315 | 0.302 | 0.288 | 0.281 |
| 4.12 | 0.356 | 0.311 | 0.309 | 0.304 | 0.282 | 0.272 |
| 4.38 | 0.295 | 0.281 | 0.270 | 0.282 | 0.281 | 0.268 |
| 4.62 | 0.240 | 0.256 | 0.269 | 0.285 | 0.290 | 0.272 |
| 4.88 | 0.299 | 0.280 | 0.300 | 0.305 | 0.301 | 0.262 |
| 5.12 | 0.314 | 0.322 | 0.314 | 0.317 | 0.301 | 0.242 |
| 5.38 | 0.356 | 0.357 | 0.305 | 0.303 | 0.269 | 0.207 |
| 5.62 | 0.341 | 0.327 | 0.266 | 0.247 | 0.206 | 0.166 |
| 5.88 | 0.281 | 0.230 | 0.192 | 0.172 | 0.142 | 0.136 |
| 6.12 | 0.148 | 0.136 | 0.123 | 0.115 | 0.103 | 0.108 |
| 6.38 | 0.084 | 0.086 | 0.083 | 0.080 | 0.078 | 0.081 |
| 6.62 | 0.075 | 0.060 | 0.062 | 0.057 | 0.058 | 0.064 |
| 6.88 | 0.044 | 0.040 | 0.047 | 0.045 | 0.046 | 0.053 |
| 7.12 | 0.022 | 0.028 | 0.036 | 0.036 | 0.039 | 0.044 |
| 7.38 | 0.016 | 0.024 | 0.028 | 0.030 | 0.033 | 0.036 |
| 7.62 | 0.014 | 0.021 | 0.023 | 0.024 | 0.027 | 0.030 |
| 7.88 | 0.013 | 0.017 | 0.020 | 0.022 | 0.023 | 0.025 |
| 8.12 | 0.010 | 0.014 | 0.017 | 0.019 | 0.020 | 0.023 |
| 8.38 | 0.007 | 0.012 | 0.014 | 0.015 | 0.017 | 0.021 |
| 8.62 | 0.008 | 0.011 | 0.012 | 0.013 | 0.015 | 0.018 |
| 8.88 | 0.006 | 0.009 | 0.010 | 0.011 | 0.013 | 0.016 |
| 9.12 | 0.006 | 0.008 | 0.009 | 0.010 | 0.012 | 0.014 |
| 9.38 | 0.005 | 0.007 | 0.009 | 0.009 | 0.011 | 0.012 |
| 9.62 | 0.003 | 0.007 | 0.009 | 0.008 | 0.009 | 0.010 |
| 9.88 | 0.006 | 0.007 | 0.007 | 0.007 | 0.007 | 0.009 |
| 10.12 | 0.007 | 0.005 | 0.006 | 0.006 | 0.006 | 0.007 |
| 10.38 | 0.002 | 0.004 | 0.004 | 0.005 | 0.005 | 0.006 |
| 10.62 | 0.002 | 0.003 | 0.004 | 0.004 | 0.005 | 0.005 |
| 10.88 | 0.002 | 0.003 | 0.003 | 0.004 | 0.004 | 0.004 |
| 11.12 | 0.002 | 0.002 | 0.003 | 0.003 | 0.004 | 0.004 |
| 11.38 | 0.002 | 0.002 | 0.003 | 0.003 | 0.003 | 0.003 |
| 11.62 | 0.001 | 0.002 | 0.002 | 0.002 | 0.003 | 0.003 |
| 11.88 | 0.001 | 0.001 | 0.002 | 0.002 | 0.002 | 0.003 |
| 12.12 | 0.001 | 0.001 | 0.001 | 0.002 | 0.002 | 0.002 |
| 12.38 | 0.000 | 0.001 | 0.001 | 0.001 | 0.002 | 0.002 |
| 12.62 | 0.000 | 0.001 | 0.001 | 0.001 | 0.001 | 0.002 |
| 12.88 | 0.000 | 0.001 | 0.001 | 0.001 | 0.001 | 0.002 |
| 13.12 | 0.000 | 0.001 | 0.001 | 0.001 | 0.001 | 0.001 |
| 13.38 | 0.000 | 0.000 | 0.001 | 0.001 | 0.001 | 0.001 |
| 13.62 | 0.000 | 0.000 | 0.001 | 0.001 | 0.001 | 0.001 |
| 13.88 | 0.000 | 0.000 | 0.000 | 0.001 | 0.001 | 0.001 |
| 14.12 | 0.000 | 0.000 | 0.000 | 0.000 | 0.001 | 0.001 |
| 14.38 | 0.000 | 0.000 | 0.000 | 0.000 | 0.001 | 0.001 |
| 14.62 | 0.000 | 0.000 | 0.000 | 0.000 | 0.001 | 0.001 |
| 14.88 | 0.000 | 0.000 | 0.000 | 0.000 | 0.000 | 0.001 |
| 15.12 | 0.000 | 0.000 | 0.000 | 0.000 | 0.000 | 0.001 |

The spectrum of P in 1/THz, smoothed by a Gaussian of σ = 0.15 THz, up to 15.9 THz and without the empty rows:

| THz | Harmonic | 300 K | 475 K | 650 K | 825 K | 1000 K |
| --- | --- | --- | --- | --- | --- | --- |
| 0.12 | 0.003 | 0.001 | 0.000 | 0.000 | 0.000 | 0.001 |
| 0.38 | 0.000 | 0.001 | 0.002 | 0.001 | 0.002 | 0.004 |
| 0.62 | 0.002 | 0.003 | 0.006 | 0.004 | 0.005 | 0.008 |
| 0.88 | 0.006 | 0.005 | 0.009 | 0.006 | 0.009 | 0.014 |
| 1.12 | 0.006 | 0.010 | 0.012 | 0.012 | 0.017 | 0.023 |
| 1.38 | 0.016 | 0.019 | 0.021 | 0.023 | 0.027 | 0.034 |
| 1.62 | 0.026 | 0.029 | 0.031 | 0.031 | 0.034 | 0.041 |
| 1.88 | 0.033 | 0.037 | 0.038 | 0.038 | 0.040 | 0.047 |
| 2.12 | 0.041 | 0.045 | 0.046 | 0.048 | 0.048 | 0.054 |
| 2.38 | 0.048 | 0.052 | 0.053 | 0.055 | 0.054 | 0.056 |
| 2.62 | 0.059 | 0.053 | 0.052 | 0.053 | 0.052 | 0.054 |
| 2.88 | 0.043 | 0.045 | 0.045 | 0.048 | 0.049 | 0.056 |
| 3.12 | 0.038 | 0.042 | 0.044 | 0.048 | 0.053 | 0.062 |
| 3.38 | 0.047 | 0.049 | 0.050 | 0.051 | 0.056 | 0.068 |
| 3.62 | 0.051 | 0.053 | 0.057 | 0.055 | 0.060 | 0.074 |
| 3.88 | 0.053 | 0.059 | 0.063 | 0.064 | 0.069 | 0.081 |
| 4.12 | 0.064 | 0.069 | 0.070 | 0.073 | 0.078 | 0.087 |
| 4.38 | 0.071 | 0.072 | 0.077 | 0.079 | 0.090 | 0.093 |
| 4.62 | 0.065 | 0.073 | 0.081 | 0.084 | 0.097 | 0.099 |
| 4.88 | 0.078 | 0.077 | 0.084 | 0.086 | 0.099 | 0.103 |
| 5.12 | 0.080 | 0.077 | 0.080 | 0.088 | 0.100 | 0.104 |
| 5.38 | 0.073 | 0.078 | 0.078 | 0.092 | 0.100 | 0.107 |
| 5.62 | 0.071 | 0.077 | 0.081 | 0.092 | 0.100 | 0.114 |
| 5.88 | 0.065 | 0.074 | 0.085 | 0.095 | 0.103 | 0.122 |
| 6.12 | 0.061 | 0.081 | 0.091 | 0.104 | 0.109 | 0.127 |
| 6.38 | 0.063 | 0.098 | 0.101 | 0.112 | 0.121 | 0.132 |
| 6.62 | 0.094 | 0.110 | 0.113 | 0.123 | 0.137 | 0.144 |
| 6.88 | 0.101 | 0.118 | 0.131 | 0.139 | 0.154 | 0.154 |
| 7.12 | 0.108 | 0.140 | 0.155 | 0.156 | 0.168 | 0.152 |
| 7.38 | 0.156 | 0.168 | 0.176 | 0.173 | 0.173 | 0.148 |
| 7.62 | 0.204 | 0.183 | 0.187 | 0.184 | 0.175 | 0.153 |
| 7.88 | 0.195 | 0.180 | 0.187 | 0.190 | 0.176 | 0.158 |
| 8.12 | 0.151 | 0.177 | 0.195 | 0.193 | 0.176 | 0.158 |
| 8.38 | 0.160 | 0.194 | 0.203 | 0.189 | 0.173 | 0.149 |
| 8.62 | 0.227 | 0.225 | 0.194 | 0.176 | 0.159 | 0.134 |
| 8.88 | 0.217 | 0.228 | 0.170 | 0.159 | 0.137 | 0.119 |
| 9.12 | 0.260 | 0.181 | 0.147 | 0.140 | 0.115 | 0.105 |
| 9.38 | 0.175 | 0.136 | 0.127 | 0.118 | 0.099 | 0.091 |
| 9.62 | 0.129 | 0.117 | 0.108 | 0.097 | 0.086 | 0.078 |
| 9.88 | 0.163 | 0.096 | 0.094 | 0.083 | 0.072 | 0.066 |
| 10.12 | 0.093 | 0.078 | 0.085 | 0.076 | 0.061 | 0.057 |
| 10.38 | 0.049 | 0.077 | 0.073 | 0.063 | 0.052 | 0.047 |
| 10.62 | 0.072 | 0.076 | 0.056 | 0.047 | 0.043 | 0.039 |
| 10.88 | 0.099 | 0.054 | 0.040 | 0.035 | 0.035 | 0.033 |
| 11.12 | 0.078 | 0.031 | 0.030 | 0.029 | 0.029 | 0.028 |
| 11.38 | 0.029 | 0.023 | 0.025 | 0.024 | 0.025 | 0.024 |
| 11.62 | 0.010 | 0.020 | 0.021 | 0.020 | 0.021 | 0.021 |
| 11.88 | 0.011 | 0.016 | 0.016 | 0.017 | 0.018 | 0.018 |
| 12.12 | 0.014 | 0.013 | 0.013 | 0.014 | 0.016 | 0.016 |
| 12.38 | 0.008 | 0.011 | 0.012 | 0.012 | 0.014 | 0.014 |
| 12.62 | 0.009 | 0.009 | 0.010 | 0.010 | 0.013 | 0.013 |
| 12.88 | 0.003 | 0.007 | 0.009 | 0.010 | 0.011 | 0.011 |
| 13.12 | 0.004 | 0.006 | 0.008 | 0.009 | 0.010 | 0.010 |
| 13.38 | 0.002 | 0.006 | 0.008 | 0.008 | 0.009 | 0.009 |
| 13.62 | 0.004 | 0.005 | 0.006 | 0.006 | 0.007 | 0.008 |
| 13.88 | 0.007 | 0.004 | 0.005 | 0.005 | 0.006 | 0.007 |
| 14.12 | 0.001 | 0.003 | 0.004 | 0.005 | 0.006 | 0.006 |
| 14.38 | 0.000 | 0.002 | 0.003 | 0.004 | 0.005 | 0.005 |
| 14.62 | 0.000 | 0.002 | 0.003 | 0.003 | 0.004 | 0.005 |
| 14.88 | 0.000 | 0.002 | 0.003 | 0.003 | 0.004 | 0.004 |
| 15.12 | 0.000 | 0.002 | 0.002 | 0.003 | 0.003 | 0.004 |
| 15.38 | 0.000 | 0.001 | 0.002 | 0.002 | 0.003 | 0.003 |
| 15.62 | 0.000 | 0.001 | 0.002 | 0.002 | 0.003 | 0.003 |
| 15.88 | 0.000 | 0.001 | 0.002 | 0.002 | 0.003 | 0.003 |

The spectrum of Cu in 1/THz, smoothed by a Gaussian of σ = 0.15 THz, up to 15.9 THz and without the empty rows:

| THz | Harmonic | 300 K | 475 K | 650 K | 825 K | 1000 K |
| --- | --- | --- | --- | --- | --- | --- |
| 0.12 | 0.007 | 0.003 | 0.002 | 0.002 | 0.003 | 0.009 |
| 0.38 | 0.001 | 0.007 | 0.008 | 0.008 | 0.011 | 0.021 |
| 0.62 | 0.004 | 0.017 | 0.024 | 0.020 | 0.026 | 0.044 |
| 0.88 | 0.019 | 0.037 | 0.044 | 0.041 | 0.054 | 0.079 |
| 1.12 | 0.051 | 0.060 | 0.073 | 0.079 | 0.102 | 0.126 |
| 1.38 | 0.094 | 0.094 | 0.119 | 0.132 | 0.154 | 0.173 |
| 1.62 | 0.121 | 0.145 | 0.168 | 0.171 | 0.189 | 0.204 |
| 1.88 | 0.161 | 0.195 | 0.198 | 0.199 | 0.218 | 0.228 |
| 2.12 | 0.217 | 0.230 | 0.225 | 0.246 | 0.255 | 0.260 |
| 2.38 | 0.244 | 0.255 | 0.259 | 0.286 | 0.279 | 0.276 |
| 2.62 | 0.263 | 0.261 | 0.269 | 0.280 | 0.276 | 0.270 |
| 2.88 | 0.232 | 0.245 | 0.255 | 0.259 | 0.268 | 0.261 |
| 3.12 | 0.228 | 0.237 | 0.247 | 0.252 | 0.262 | 0.243 |
| 3.38 | 0.224 | 0.256 | 0.254 | 0.241 | 0.244 | 0.221 |
| 3.62 | 0.262 | 0.262 | 0.247 | 0.222 | 0.220 | 0.196 |
| 3.88 | 0.251 | 0.238 | 0.219 | 0.211 | 0.198 | 0.171 |
| 4.12 | 0.235 | 0.211 | 0.203 | 0.198 | 0.170 | 0.146 |
| 4.38 | 0.206 | 0.184 | 0.190 | 0.171 | 0.142 | 0.123 |
| 4.62 | 0.178 | 0.162 | 0.157 | 0.135 | 0.118 | 0.108 |
| 4.88 | 0.175 | 0.136 | 0.118 | 0.106 | 0.096 | 0.091 |
| 5.12 | 0.151 | 0.107 | 0.089 | 0.086 | 0.079 | 0.076 |
| 5.38 | 0.107 | 0.089 | 0.071 | 0.074 | 0.066 | 0.066 |
| 5.62 | 0.079 | 0.071 | 0.057 | 0.059 | 0.053 | 0.058 |
| 5.88 | 0.051 | 0.051 | 0.043 | 0.044 | 0.043 | 0.050 |
| 6.12 | 0.037 | 0.035 | 0.033 | 0.036 | 0.037 | 0.043 |
| 6.38 | 0.017 | 0.026 | 0.027 | 0.032 | 0.033 | 0.036 |
| 6.62 | 0.012 | 0.023 | 0.025 | 0.029 | 0.031 | 0.032 |
| 6.88 | 0.015 | 0.023 | 0.026 | 0.029 | 0.030 | 0.031 |
| 7.12 | 0.025 | 0.026 | 0.027 | 0.029 | 0.029 | 0.029 |
| 7.38 | 0.029 | 0.028 | 0.027 | 0.028 | 0.028 | 0.027 |
| 7.62 | 0.030 | 0.027 | 0.026 | 0.027 | 0.027 | 0.025 |
| 7.88 | 0.027 | 0.023 | 0.024 | 0.026 | 0.026 | 0.024 |
| 8.12 | 0.018 | 0.022 | 0.024 | 0.026 | 0.025 | 0.023 |
| 8.38 | 0.019 | 0.022 | 0.024 | 0.024 | 0.022 | 0.022 |
| 8.62 | 0.024 | 0.023 | 0.022 | 0.021 | 0.020 | 0.021 |
| 8.88 | 0.024 | 0.022 | 0.019 | 0.019 | 0.018 | 0.020 |
| 9.12 | 0.022 | 0.018 | 0.018 | 0.017 | 0.017 | 0.018 |
| 9.38 | 0.013 | 0.016 | 0.017 | 0.016 | 0.015 | 0.016 |
| 9.62 | 0.016 | 0.015 | 0.016 | 0.015 | 0.014 | 0.015 |
| 9.88 | 0.019 | 0.013 | 0.016 | 0.014 | 0.012 | 0.014 |
| 10.12 | 0.012 | 0.013 | 0.015 | 0.013 | 0.011 | 0.012 |
| 10.38 | 0.008 | 0.013 | 0.012 | 0.011 | 0.009 | 0.010 |
| 10.62 | 0.013 | 0.012 | 0.009 | 0.008 | 0.008 | 0.009 |
| 10.88 | 0.022 | 0.008 | 0.007 | 0.007 | 0.006 | 0.008 |
| 11.12 | 0.012 | 0.005 | 0.005 | 0.005 | 0.006 | 0.006 |
| 11.38 | 0.005 | 0.004 | 0.004 | 0.005 | 0.005 | 0.006 |
| 11.62 | 0.002 | 0.003 | 0.004 | 0.004 | 0.004 | 0.005 |
| 11.88 | 0.001 | 0.003 | 0.003 | 0.003 | 0.004 | 0.004 |
| 12.12 | 0.001 | 0.002 | 0.003 | 0.003 | 0.003 | 0.004 |
| 12.38 | 0.001 | 0.002 | 0.003 | 0.003 | 0.003 | 0.003 |
| 12.62 | 0.002 | 0.002 | 0.002 | 0.002 | 0.003 | 0.003 |
| 12.88 | 0.001 | 0.002 | 0.002 | 0.002 | 0.002 | 0.002 |
| 13.12 | 0.002 | 0.001 | 0.001 | 0.002 | 0.002 | 0.002 |
| 13.38 | 0.001 | 0.001 | 0.001 | 0.001 | 0.002 | 0.002 |
| 13.62 | 0.000 | 0.001 | 0.001 | 0.001 | 0.002 | 0.002 |
| 13.88 | 0.000 | 0.001 | 0.001 | 0.001 | 0.001 | 0.002 |
| 14.12 | 0.000 | 0.001 | 0.001 | 0.001 | 0.001 | 0.001 |
| 14.38 | 0.000 | 0.001 | 0.001 | 0.001 | 0.001 | 0.001 |
| 14.62 | 0.000 | 0.000 | 0.001 | 0.001 | 0.001 | 0.001 |
| 14.88 | 0.000 | 0.000 | 0.001 | 0.001 | 0.001 | 0.001 |
| 15.12 | 0.000 | 0.000 | 0.000 | 0.001 | 0.001 | 0.001 |
| 15.38 | 0.000 | 0.000 | 0.000 | 0.001 | 0.001 | 0.001 |
| 15.62 | 0.000 | 0.000 | 0.000 | 0.000 | 0.001 | 0.001 |
| 15.88 | 0.000 | 0.000 | 0.000 | 0.000 | 0.001 | 0.001 |

The spectrum of In in 1/THz, smoothed by a Gaussian of σ = 0.15 THz, up to 15.9 THz and without the empty rows:

| THz | Harmonic | 300 K | 475 K | 650 K | 825 K | 1000 K |
| --- | --- | --- | --- | --- | --- | --- |
| 0.12 | 0.012 | 0.004 | 0.005 | 0.005 | 0.007 | 0.023 |
| 0.38 | 0.001 | 0.016 | 0.023 | 0.025 | 0.032 | 0.060 |
| 0.62 | 0.020 | 0.052 | 0.067 | 0.063 | 0.081 | 0.121 |
| 0.88 | 0.104 | 0.103 | 0.120 | 0.111 | 0.146 | 0.187 |
| 1.12 | 0.139 | 0.168 | 0.187 | 0.179 | 0.220 | 0.239 |
| 1.38 | 0.231 | 0.216 | 0.240 | 0.240 | 0.270 | 0.282 |
| 1.62 | 0.235 | 0.242 | 0.260 | 0.265 | 0.293 | 0.314 |
| 1.88 | 0.257 | 0.289 | 0.293 | 0.299 | 0.314 | 0.332 |
| 2.12 | 0.314 | 0.337 | 0.338 | 0.361 | 0.347 | 0.347 |
| 2.38 | 0.351 | 0.370 | 0.373 | 0.398 | 0.364 | 0.328 |
| 2.62 | 0.411 | 0.365 | 0.346 | 0.355 | 0.317 | 0.267 |
| 2.88 | 0.299 | 0.296 | 0.263 | 0.267 | 0.242 | 0.211 |
| 3.12 | 0.221 | 0.211 | 0.201 | 0.198 | 0.185 | 0.173 |
| 3.38 | 0.177 | 0.167 | 0.165 | 0.153 | 0.146 | 0.146 |
| 3.62 | 0.146 | 0.143 | 0.135 | 0.124 | 0.120 | 0.125 |
| 3.88 | 0.125 | 0.119 | 0.113 | 0.111 | 0.105 | 0.107 |
| 4.12 | 0.119 | 0.098 | 0.104 | 0.105 | 0.098 | 0.090 |
| 4.38 | 0.090 | 0.087 | 0.101 | 0.098 | 0.094 | 0.078 |
| 4.62 | 0.074 | 0.093 | 0.095 | 0.090 | 0.086 | 0.068 |
| 4.88 | 0.095 | 0.099 | 0.083 | 0.075 | 0.071 | 0.059 |
| 5.12 | 0.109 | 0.085 | 0.065 | 0.061 | 0.056 | 0.050 |
| 5.38 | 0.082 | 0.063 | 0.049 | 0.051 | 0.045 | 0.042 |
| 5.62 | 0.048 | 0.047 | 0.039 | 0.041 | 0.037 | 0.035 |
| 5.88 | 0.035 | 0.033 | 0.030 | 0.030 | 0.030 | 0.030 |
| 6.12 | 0.025 | 0.024 | 0.024 | 0.025 | 0.026 | 0.028 |
| 6.38 | 0.015 | 0.020 | 0.021 | 0.022 | 0.024 | 0.026 |
| 6.62 | 0.014 | 0.018 | 0.019 | 0.020 | 0.024 | 0.024 |
| 6.88 | 0.016 | 0.018 | 0.021 | 0.021 | 0.025 | 0.023 |
| 7.12 | 0.013 | 0.021 | 0.024 | 0.022 | 0.025 | 0.022 |
| 7.38 | 0.022 | 0.025 | 0.025 | 0.023 | 0.023 | 0.019 |
| 7.62 | 0.032 | 0.025 | 0.024 | 0.023 | 0.020 | 0.017 |
| 7.88 | 0.025 | 0.022 | 0.022 | 0.020 | 0.018 | 0.016 |
| 8.12 | 0.018 | 0.018 | 0.019 | 0.017 | 0.016 | 0.015 |
| 8.38 | 0.015 | 0.016 | 0.018 | 0.015 | 0.014 | 0.013 |
| 8.62 | 0.018 | 0.017 | 0.015 | 0.014 | 0.012 | 0.011 |
| 8.88 | 0.017 | 0.016 | 0.012 | 0.011 | 0.010 | 0.009 |
| 9.12 | 0.021 | 0.011 | 0.009 | 0.009 | 0.008 | 0.008 |
| 9.38 | 0.012 | 0.007 | 0.008 | 0.008 | 0.006 | 0.006 |
| 9.62 | 0.006 | 0.006 | 0.006 | 0.006 | 0.006 | 0.005 |
| 9.88 | 0.007 | 0.005 | 0.004 | 0.005 | 0.005 | 0.004 |
| 10.12 | 0.004 | 0.003 | 0.004 | 0.004 | 0.004 | 0.004 |
| 10.38 | 0.001 | 0.003 | 0.004 | 0.004 | 0.003 | 0.003 |
| 10.62 | 0.002 | 0.004 | 0.003 | 0.003 | 0.003 | 0.003 |
| 10.88 | 0.002 | 0.003 | 0.003 | 0.002 | 0.002 | 0.002 |
| 11.12 | 0.004 | 0.002 | 0.002 | 0.002 | 0.002 | 0.002 |
| 11.38 | 0.002 | 0.001 | 0.001 | 0.001 | 0.002 | 0.002 |
| 11.62 | 0.001 | 0.001 | 0.001 | 0.001 | 0.001 | 0.001 |
| 11.88 | 0.000 | 0.001 | 0.001 | 0.001 | 0.001 | 0.001 |
| 12.12 | 0.000 | 0.001 | 0.001 | 0.001 | 0.001 | 0.001 |
| 12.38 | 0.000 | 0.000 | 0.001 | 0.001 | 0.001 | 0.001 |
| 12.62 | 0.000 | 0.000 | 0.000 | 0.001 | 0.001 | 0.001 |
| 12.88 | 0.000 | 0.000 | 0.000 | 0.001 | 0.001 | 0.001 |
| 13.12 | 0.000 | 0.000 | 0.000 | 0.001 | 0.001 | 0.001 |
| 13.38 | 0.000 | 0.000 | 0.000 | 0.000 | 0.001 | 0.001 |
| 13.62 | 0.000 | 0.000 | 0.000 | 0.000 | 0.000 | 0.001 |

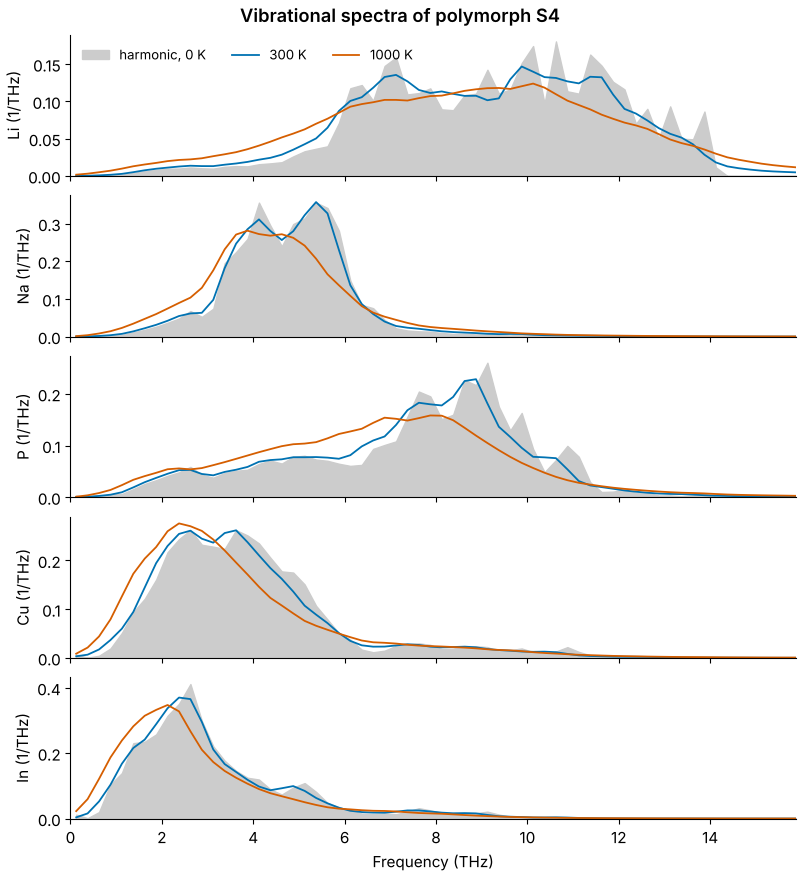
Each element's vibrational spectrum in polymorph S4, from its velocities at 300 and 1000 K, over the harmonic spectrum of the same box at 0 K (grey). Each curve has an area of 1.

Each element's mean frequency is the first moment of its spectrum before smoothing, from 0.2 THz to a quarter above the highest harmonic mode. Broad tails count in it, so it can rise while the peaks fall. The table has it in THz, with the error from the scatter between parts of the run, and its change from the harmonic one.

| Element | Harmonic | 300 K | 475 K | 650 K | 825 K | 1000 K |
| --- | --- | --- | --- | --- | --- | --- |
| Li | 9.27 | 9.10 ± 0.06 (−1.8%) | 9.03 ± 0.02 (−2.5%) | 8.99 ± 0.02 (−3.0%) | 8.89 ± 0.01 (−4.1%) | 8.78 ± 0.03 (−5.3%) |
| Na | 4.79 | 4.79 ± 0.02 (−0.0%) | 4.74 ± 0.01 (−1.0%) | 4.73 ± 0.01 (−1.2%) | 4.67 ± 0.02 (−2.5%) | 4.59 ± 0.01 (−4.3%) |
| P | 7.49 | 7.32 ± 0.04 (−2.2%) | 7.21 ± 0.02 (−3.6%) | 7.12 ± 0.01 (−5.0%) | 6.97 ± 0.01 (−6.9%) | 6.76 ± 0.01 (−9.7%) |
| Cu | 3.95 | 3.83 ± 0.01 (−3.0%) | 3.76 ± 0.04 (−4.8%) | 3.74 ± 0.01 (−5.4%) | 3.64 ± 0.02 (−7.8%) | 3.60 ± 0.01 (−9.0%) |
| In | 3.17 | 3.10 ± 0.04 (−2.2%) | 3.03 ± 0.01 (−4.4%) | 3.01 ± 0.02 (−5.3%) | 2.92 ± 0.03 (−8.1%) | 2.79 ± 0.03 (−12.3%) |

## Ion migration in Na4Li4In5Cu5P6, polymorph S4

Barriers to a vacancy's hops by the climbing-image nudged elastic band, and its diffusion by molecular dynamics, in a learned interatomic potential that is given the cell's charge. It asks whether any ion moves easily enough to conduct. Only single vacancies are followed. Interstitials, the cost of making a vacancy, its trapping by dopants, grain boundaries and electronic conduction are left out, and the nuclei are classical. In the r²SCAN+rVV10 relaxation this structure had no gap, though a hybrid functional may open one. In a true metal the charges are only nominal, and a real vacancy would be screened. Runs with vacancies were made only for Li, which needn't be the most mobile ion. No barrier was checked in DFT.

### The cell

The hops below are between the numbered atoms of the cell as the potential relaxed it.

Relaxed again in the learned potential, the cell has 48 atoms, with a = 4.063, b = 14.360 and c = 15.111 Å, α = 90.0°, β = 90.0° and γ = 90.5°. Its volume is 18.370 Å³ per atom, the same as in r²SCAN+rVV10. This is the smallest cell with its shortest edges, and all directions below refer to it.

(This table is printed above, under “Molecular dynamics of Na4Li4In5Cu5P6, polymorph S4”.)

### Hops of an Li vacancy

Taking out one Li ion leaves a cell of charge -1, by the nominal charges, and that was given to the potential. The box was 3×1×1 cells, with 144 sites and a width of 12.2 Å. All energies are differences at one charge. In P1 the cell's 8 Li sites are of 8 kinds, with 36 distinct hops of up to 6.5 Å. The shortest, and any others needed to join the sites, were calculated, 26 in all. A longer hop, or a way through another element's sites, can be easier, so the barriers below are upper bounds in that respect.

For each hop both ends were relaxed, and a band of seven images between them was relaxed with its highest image climbing to the saddle, until no nudged force was over 0.03 eV/Å. Each band follows, with the moving ion's fractional coordinates. Energies are measured from the lowest point of all the bands, which is the vacancy's lowest form and can lie between two sites. A band can settle on a ridge or fail to converge, so those that failed, and those within 0.25 eV of the highest crossing, were tried twice more from other starts. The lowest is kept.

Hop 1 takes the ion from the site of atom 8 in cell [0 0 −1] to that of atom 5. At the highest image its neighbours are P at 2.40, P at 2.42, Cu at 2.65, Cu at 2.69, Cu at 2.79, Cu at 2.85 Å. The tries that converged had saddles at 0.286, 0.288 and 0.286 eV.

| Path (Å) | x | y | z | Energy (eV) |
| --- | --- | --- | --- | --- |
| 0.00 | 0.087 | 0.700 | -0.046 | 0.194 |
| 0.30 | 0.131 | 0.699 | -0.034 | 0.207 |
| 0.60 | 0.183 | 0.697 | -0.024 | 0.240 |
| 0.88 | 0.233 | 0.694 | -0.013 | 0.270 |
| 1.16 | 0.283 | 0.691 | -0.003 | 0.286 |
| 1.39 | 0.324 | 0.688 | 0.005 | 0.285 |
| 1.61 | 0.364 | 0.686 | 0.014 | 0.274 |
| 1.83 | 0.401 | 0.684 | 0.022 | 0.260 |
| 2.04 | 0.435 | 0.682 | 0.030 | 0.256 |

Hop 2 takes the ion from the site of atom 8 in cell [1 0 −1] to that of atom 5. At the highest image its neighbours are P at 2.37, P at 2.40, Cu at 2.63, Cu at 2.69, Cu at 2.75, Cu at 2.80 Å. The tries that converged had saddles at 0.316, 0.316 and 0.315 eV.

| Path (Å) | x | y | z | Energy (eV) |
| --- | --- | --- | --- | --- |
| 0.00 | 0.957 | 0.697 | -0.051 | 0.193 |
| 0.32 | 0.907 | 0.693 | -0.043 | 0.210 |
| 0.64 | 0.850 | 0.689 | -0.032 | 0.250 |
| 0.96 | 0.791 | 0.686 | -0.021 | 0.291 |
| 1.30 | 0.731 | 0.683 | -0.008 | 0.315 |
| 1.56 | 0.686 | 0.681 | 0.002 | 0.312 |
| 1.82 | 0.640 | 0.680 | 0.013 | 0.291 |
| 2.10 | 0.595 | 0.679 | 0.024 | 0.264 |
| 2.39 | 0.563 | 0.679 | 0.034 | 0.256 |

Hop 3 takes the ion from the site of atom 8 in cell [1 0 0] to that of atom 3. At the highest image its neighbours are P at 2.41, Cu at 2.74, Cu at 2.80, In at 2.80, Li at 2.91, Li at 2.92 Å. The tries that converged had saddles at 0.461, 0.462 and 0.462 eV.

| Path (Å) | x | y | z | Energy (eV) |
| --- | --- | --- | --- | --- |
| 0.00 | 1.012 | 0.682 | 0.930 | 0.405 |
| 0.38 | 1.003 | 0.661 | 0.924 | 0.422 |
| 0.74 | 0.997 | 0.638 | 0.918 | 0.452 |
| 1.09 | 0.995 | 0.615 | 0.913 | 0.461 |
| 1.50 | 0.995 | 0.589 | 0.907 | 0.432 |
| 1.89 | 0.996 | 0.563 | 0.904 | 0.382 |
| 2.26 | 0.997 | 0.538 | 0.903 | 0.330 |
| 2.64 | 0.998 | 0.513 | 0.905 | 0.281 |
| 3.01 | 0.999 | 0.491 | 0.910 | 0.256 |

Hop 4 takes the ion from the site of atom 4 in cell [1 0 0] to that of atom 1. At the highest image its neighbours are P at 2.43, Cu at 2.56, In at 2.79, Cu at 3.11, In at 3.11, P at 3.34 Å. The tries that converged had saddles at 0.520, 0.521 and 0.521 eV.

| Path (Å) | x | y | z | Energy (eV) |
| --- | --- | --- | --- | --- |
| 0.00 | 0.998 | 0.368 | 0.480 | 0.055 |
| 0.66 | 0.969 | 0.363 | 0.511 | 0.158 |
| 1.34 | 0.910 | 0.356 | 0.548 | 0.332 |
| 2.03 | 0.814 | 0.349 | 0.581 | 0.403 |
| 2.73 | 0.694 | 0.332 | 0.602 | 0.446 |
| 3.44 | 0.609 | 0.295 | 0.614 | 0.520 |
| 3.98 | 0.560 | 0.262 | 0.621 | 0.452 |
| 4.52 | 0.519 | 0.230 | 0.626 | 0.337 |
| 5.05 | 0.497 | 0.206 | 0.629 | 0.296 |

Hop 5 takes the ion from the site of atom 4 in cell [0 0 0] to that of atom 1. At the highest image its neighbours are P at 2.42, Cu at 2.56, In at 2.79, In at 3.10, Cu at 3.11, Li at 3.34 Å. The tries that converged had saddles at 0.530, 0.530 and 0.531 eV.

| Path (Å) | x | y | z | Energy (eV) |
| --- | --- | --- | --- | --- |
| 0.00 | 0.005 | 0.368 | 0.480 | 0.055 |
| 0.67 | 0.033 | 0.363 | 0.511 | 0.159 |
| 1.35 | 0.093 | 0.356 | 0.549 | 0.337 |
| 2.05 | 0.191 | 0.349 | 0.581 | 0.412 |
| 2.75 | 0.313 | 0.333 | 0.602 | 0.457 |
| 3.45 | 0.399 | 0.297 | 0.613 | 0.530 |
| 4.01 | 0.445 | 0.264 | 0.620 | 0.460 |
| 4.55 | 0.482 | 0.231 | 0.626 | 0.340 |
| 5.09 | 0.500 | 0.206 | 0.629 | 0.296 |

Hop 6 takes the ion from the site of atom 2 in cell [−1 0 0] to that of atom 2. At the highest image its neighbours are P at 2.27, Na at 2.27, Cu at 2.31, P at 2.37, In at 2.43, P at 2.79 Å. The tries that converged had saddles at 2.242, 2.242 and 2.249 eV.

| Path (Å) | x | y | z | Energy (eV) |
| --- | --- | --- | --- | --- |
| 0.00 | -0.008 | 0.151 | 0.140 | 0.282 |
| 0.77 | 0.086 | 0.132 | 0.138 | 0.606 |
| 1.54 | 0.228 | 0.110 | 0.134 | 1.515 |
| 2.30 | 0.383 | 0.093 | 0.127 | 2.082 |
| 3.05 | 0.548 | 0.094 | 0.125 | 2.242 |
| 3.68 | 0.679 | 0.107 | 0.128 | 1.951 |
| 4.29 | 0.803 | 0.122 | 0.132 | 1.200 |
| 4.90 | 0.915 | 0.138 | 0.136 | 0.488 |
| 5.51 | 0.986 | 0.150 | 0.140 | 0.284 |

Hop 7 takes the ion from the site of atom 3 in cell [−1 0 0] to that of atom 3. At the highest image its neighbours are Cu at 2.45, P at 2.56, Cu at 2.74, In at 2.99, In at 3.19, In at 3.21 Å. The tries that converged had saddles at 0.864, 0.864 and 0.864 eV.

| Path (Å) | x | y | z | Energy (eV) |
| --- | --- | --- | --- | --- |
| 0.00 | 0.006 | 0.479 | 0.909 | 0.404 |
| 0.61 | 0.109 | 0.498 | 0.894 | 0.513 |
| 1.21 | 0.237 | 0.511 | 0.879 | 0.702 |
| 1.81 | 0.372 | 0.518 | 0.869 | 0.832 |
| 2.41 | 0.509 | 0.521 | 0.865 | 0.864 |
| 3.00 | 0.644 | 0.517 | 0.870 | 0.817 |
| 3.58 | 0.774 | 0.510 | 0.881 | 0.684 |
| 4.17 | 0.896 | 0.497 | 0.894 | 0.504 |
| 4.75 | 0.993 | 0.479 | 0.909 | 0.405 |

Hop 8 takes the ion from the site of atom 6 in cell [−1 0 0] to that of atom 6. At the highest image its neighbours are Cu at 2.26, Na at 2.38, P at 2.39, P at 2.40, In at 2.66, Cu at 2.70 Å. The tries that converged had saddles at 1.900, 1.900 and 1.900 eV.

| Path (Å) | x | y | z | Energy (eV) |
| --- | --- | --- | --- | --- |
| 0.00 | -0.980 | 0.863 | 0.216 | 0.214 |
| 0.78 | -0.878 | 0.873 | 0.200 | 0.429 |
| 1.55 | -0.738 | 0.889 | 0.185 | 1.010 |
| 2.31 | -0.586 | 0.906 | 0.183 | 1.603 |
| 3.06 | -0.427 | 0.913 | 0.194 | 1.900 |
| 3.71 | -0.292 | 0.906 | 0.208 | 1.592 |
| 4.34 | -0.168 | 0.892 | 0.217 | 0.952 |
| 4.96 | -0.061 | 0.874 | 0.219 | 0.397 |
| 5.58 | 0.011 | 0.862 | 0.216 | 0.213 |

Hop 9 takes the ion from the site of atom 8 in cell [−1 0 0] to that of atom 8. At the highest image its neighbours are Cu at 2.33, Cu at 2.40, Li at 2.48, Li at 2.81, Li at 2.90, P at 3.00 Å. The tries that converged had saddles at 1.304, 1.303 and 1.302 eV.

| Path (Å) | x | y | z | Energy (eV) |
| --- | --- | --- | --- | --- |
| 0.00 | -0.980 | 0.700 | 0.937 | 0.256 |
| 0.69 | -0.913 | 0.676 | 0.926 | 0.424 |
| 1.38 | -0.800 | 0.648 | 0.919 | 0.826 |
| 2.07 | -0.667 | 0.623 | 0.912 | 1.174 |
| 2.76 | -0.521 | 0.607 | 0.904 | 1.302 |
| 3.51 | -0.355 | 0.619 | 0.911 | 1.208 |
| 4.27 | -0.201 | 0.642 | 0.918 | 0.873 |
| 5.04 | -0.069 | 0.672 | 0.925 | 0.449 |
| 5.81 | 0.016 | 0.701 | 0.937 | 0.255 |

Hop 10 takes the ion from the site of atom 1 in cell [−1 0 0] to that of atom 1. At the highest image its neighbours are Cu at 2.53, Li at 2.77, P at 2.82, In at 3.02, In at 3.08, In at 3.09 Å. The tries that converged had saddles at 0.510, 0.511 and 0.510 eV.

| Path (Å) | x | y | z | Energy (eV) |
| --- | --- | --- | --- | --- |
| 0.00 | -0.500 | 0.201 | 0.632 | 0.055 |
| 0.78 | -0.413 | 0.241 | 0.629 | 0.201 |
| 1.57 | -0.296 | 0.281 | 0.627 | 0.403 |
| 2.37 | -0.154 | 0.315 | 0.631 | 0.480 |
| 3.16 | 0.009 | 0.319 | 0.642 | 0.510 |
| 3.93 | 0.167 | 0.314 | 0.629 | 0.489 |
| 4.70 | 0.300 | 0.280 | 0.627 | 0.411 |
| 5.47 | 0.413 | 0.240 | 0.629 | 0.203 |
| 6.25 | 0.496 | 0.201 | 0.632 | 0.055 |

Hop 11 takes the ion from the site of atom 4 in cell [−1 0 0] to that of atom 4. At the highest image its neighbours are P at 2.51, P at 2.57, Li at 2.78, Na at 2.89, In at 2.89, Cu at 3.04 Å. The tries that converged had saddles at 0.892, 0.892 and 0.892 eV.

| Path (Å) | x | y | z | Energy (eV) |
| --- | --- | --- | --- | --- |
| 0.00 | -0.997 | 0.366 | 0.479 | 0.297 |
| 0.94 | -0.928 | 0.364 | 0.520 | 0.508 |
| 1.87 | -0.792 | 0.363 | 0.563 | 0.809 |
| 2.79 | -0.605 | 0.374 | 0.584 | 0.892 |
| 3.54 | -0.428 | 0.379 | 0.587 | 0.890 |
| 4.29 | -0.275 | 0.365 | 0.578 | 0.865 |
| 5.05 | -0.141 | 0.361 | 0.552 | 0.720 |
| 5.82 | -0.046 | 0.364 | 0.513 | 0.448 |
| 6.61 | 0.000 | 0.366 | 0.479 | 0.296 |

Hop 12 takes the ion from the site of atom 5 in cell [−1 0 0] to that of atom 5. At the highest image its neighbours are Cu at 2.29, Cu at 2.38, Li at 2.45, Cu at 2.66, Cu at 2.70, P at 2.70 Å. The tries that converged had saddles at 1.265, 1.266 and 1.267 eV.

| Path (Å) | x | y | z | Energy (eV) |
| --- | --- | --- | --- | --- |
| 0.00 | -0.489 | 0.678 | 0.047 | 0.194 |
| 0.91 | -0.452 | 0.685 | 0.047 | 0.315 |
| 1.82 | -0.319 | 0.716 | 0.046 | 0.840 |
| 2.71 | -0.168 | 0.753 | 0.049 | 1.221 |
| 3.60 | -0.011 | 0.778 | 0.050 | 1.265 |
| 4.43 | 0.116 | 0.763 | 0.048 | 1.233 |
| 5.27 | 0.255 | 0.732 | 0.045 | 1.027 |
| 6.10 | 0.395 | 0.700 | 0.045 | 0.488 |
| 6.93 | 0.501 | 0.679 | 0.047 | 0.194 |

Hop 13 takes the ion from the site of atom 7 in cell [−1 0 0] to that of atom 7. At the highest image its neighbours are P at 2.47, In at 2.53, Na at 2.66, In at 2.67, In at 2.81, P at 3.08 Å. The tries that converged had saddles at 1.076, 1.075 and 1.075 eV.

| Path (Å) | x | y | z | Energy (eV) |
| --- | --- | --- | --- | --- |
| 0.00 | -0.990 | 0.849 | 0.509 | 0.000 |
| 0.57 | -0.880 | 0.862 | 0.515 | 0.105 |
| 1.14 | -0.756 | 0.873 | 0.515 | 0.431 |
| 1.69 | -0.630 | 0.880 | 0.513 | 0.852 |
| 2.25 | -0.498 | 0.883 | 0.512 | 1.075 |
| 2.83 | -0.360 | 0.881 | 0.513 | 0.860 |
| 3.42 | -0.224 | 0.875 | 0.516 | 0.413 |
| 4.00 | -0.099 | 0.863 | 0.516 | 0.097 |
| 4.57 | 0.008 | 0.849 | 0.509 | 0.001 |

Hop 14 takes the ion from the site of atom 5 in cell [0 0 1] to that of atom 3. At the highest image its neighbours are Cu at 2.25, Li at 2.44, Cu at 2.45, P at 2.58, Li at 2.60, P at 2.86 Å. The tries that converged had saddles at 1.316, 1.315 and 1.316 eV.

| Path (Å) | x | y | z | Energy (eV) |
| --- | --- | --- | --- | --- |
| 0.00 | 0.513 | 0.680 | 1.049 | 0.405 |
| 0.80 | 0.519 | 0.666 | 1.017 | 0.640 |
| 1.59 | 0.528 | 0.642 | 0.974 | 1.136 |
| 2.38 | 0.556 | 0.612 | 0.935 | 1.315 |
| 3.01 | 0.625 | 0.587 | 0.912 | 1.177 |
| 3.63 | 0.711 | 0.560 | 0.897 | 0.859 |
| 4.25 | 0.815 | 0.534 | 0.893 | 0.546 |
| 4.88 | 0.921 | 0.507 | 0.899 | 0.305 |
| 5.51 | 1.001 | 0.483 | 0.910 | 0.193 |

Hop 15 takes the ion from the site of atom 5 in cell [1 0 1] to that of atom 3. At the highest image its neighbours are Cu at 2.25, Li at 2.43, Cu at 2.45, P at 2.61, Li at 2.62, P at 2.83 Å. The tries that converged had saddles at 1.333, 1.333 and 1.333 eV.

| Path (Å) | x | y | z | Energy (eV) |
| --- | --- | --- | --- | --- |
| 0.00 | 1.498 | 0.681 | 1.049 | 0.405 |
| 0.81 | 1.504 | 0.666 | 1.017 | 0.650 |
| 1.61 | 1.498 | 0.642 | 0.974 | 1.152 |
| 2.40 | 1.465 | 0.612 | 0.936 | 1.333 |
| 3.05 | 1.390 | 0.586 | 0.912 | 1.185 |
| 3.70 | 1.296 | 0.558 | 0.897 | 0.845 |
| 4.34 | 1.184 | 0.532 | 0.893 | 0.520 |
| 4.98 | 1.070 | 0.507 | 0.900 | 0.285 |
| 5.61 | 0.996 | 0.483 | 0.910 | 0.194 |

Hop 16 takes the ion from the site of atom 6 in cell [0 0 0] to that of atom 5. At the highest image its neighbours are Cu at 2.25, Cu at 2.35, Cu at 2.45, P at 2.52, Li at 2.55, P at 2.64 Å. The tries that converged had saddles at 1.125, 1.125 and 1.125 eV.

| Path (Å) | x | y | z | Energy (eV) |
| --- | --- | --- | --- | --- |
| 0.00 | 0.019 | 0.862 | 0.215 | 0.193 |
| 0.71 | 0.033 | 0.855 | 0.191 | 0.320 |
| 1.42 | 0.061 | 0.843 | 0.153 | 0.603 |
| 2.13 | 0.103 | 0.830 | 0.117 | 0.889 |
| 2.84 | 0.143 | 0.811 | 0.083 | 1.034 |
| 3.56 | 0.165 | 0.778 | 0.061 | 1.125 |
| 4.40 | 0.270 | 0.737 | 0.050 | 1.003 |
| 5.25 | 0.407 | 0.702 | 0.049 | 0.495 |
| 6.11 | 0.508 | 0.681 | 0.050 | 0.214 |

Hop 17 takes the ion from the site of atom 6 in cell [1 0 0] to that of atom 5. At the highest image its neighbours are Cu at 2.24, Cu at 2.36, P at 2.47, Li at 2.49, Cu at 2.51, P at 2.61 Å. The tries that converged had saddles at 1.168, 1.168 and 1.168 eV.

| Path (Å) | x | y | z | Energy (eV) |
| --- | --- | --- | --- | --- |
| 0.00 | 1.009 | 0.862 | 0.214 | 0.193 |
| 0.83 | 0.994 | 0.857 | 0.193 | 0.286 |
| 1.67 | 0.970 | 0.843 | 0.153 | 0.563 |
| 2.50 | 0.918 | 0.826 | 0.111 | 0.886 |
| 3.32 | 0.860 | 0.804 | 0.078 | 1.063 |
| 4.14 | 0.811 | 0.766 | 0.057 | 1.168 |
| 5.24 | 0.642 | 0.714 | 0.050 | 0.790 |
| 6.33 | 0.517 | 0.685 | 0.050 | 0.324 |
| 7.41 | 0.505 | 0.683 | 0.051 | 0.215 |

Hop 18 takes the ion from the site of atom 6 in cell [1 −1 0] to that of atom 2. At the highest image its neighbours are P at 2.24, P at 2.36, Na at 2.43, Na at 2.59, Na at 2.94, Cu at 3.22 Å. The tries that converged had saddles at 1.959, 1.958 and 1.960 eV.

| Path (Å) | x | y | z | Energy (eV) |
| --- | --- | --- | --- | --- |
| 0.00 | 1.017 | -0.136 | 0.215 | 0.282 |
| 0.81 | 1.039 | -0.100 | 0.219 | 0.638 |
| 1.64 | 1.048 | -0.049 | 0.224 | 1.508 |
| 2.47 | 1.048 | 0.006 | 0.226 | 1.958 |
| 3.08 | 1.042 | 0.045 | 0.221 | 1.731 |
| 3.68 | 1.025 | 0.080 | 0.207 | 1.291 |
| 4.29 | 1.008 | 0.109 | 0.184 | 0.788 |
| 4.91 | 0.996 | 0.131 | 0.159 | 0.352 |
| 5.54 | 0.989 | 0.147 | 0.140 | 0.214 |

Hop 19 takes the ion from the site of atom 7 in cell [0 0 0] to that of atom 6. At the highest image its neighbours are Na at 2.29, In at 2.42, In at 2.44, P at 2.54, P at 2.81, P at 2.84 Å. The tries that converged had saddles at 2.274, 2.274 and 2.274 eV.

| Path (Å) | x | y | z | Energy (eV) |
| --- | --- | --- | --- | --- |
| 0.00 | 0.008 | 0.852 | 0.511 | 0.214 |
| 0.71 | 0.007 | 0.828 | 0.480 | 0.398 |
| 1.42 | 0.005 | 0.806 | 0.443 | 1.038 |
| 2.14 | 0.003 | 0.788 | 0.403 | 1.845 |
| 2.86 | 0.000 | 0.783 | 0.358 | 2.274 |
| 3.56 | 0.003 | 0.793 | 0.315 | 1.870 |
| 4.28 | 0.004 | 0.816 | 0.278 | 1.057 |
| 5.00 | 0.006 | 0.845 | 0.244 | 0.285 |
| 5.72 | 0.017 | 0.865 | 0.216 | 0.000 |

Hop 20 takes the ion from the site of atom 8 in cell [0 0 −1] to that of atom 6. At the highest image its neighbours are Cu at 2.30, Cu at 2.36, Li at 2.54, Cu at 2.59, Li at 2.61, P at 2.63 Å. The tries that converged had saddles at 1.145, 1.145 and 1.145 eV.

| Path (Å) | x | y | z | Energy (eV) |
| --- | --- | --- | --- | --- |
| 0.00 | 0.017 | 0.697 | -0.065 | 0.213 |
| 0.69 | 0.016 | 0.718 | -0.042 | 0.319 |
| 1.37 | 0.020 | 0.742 | -0.012 | 0.667 |
| 2.03 | 0.024 | 0.766 | 0.017 | 1.030 |
| 2.69 | 0.027 | 0.791 | 0.044 | 1.145 |
| 3.65 | 0.021 | 0.819 | 0.091 | 0.949 |
| 4.60 | 0.010 | 0.839 | 0.143 | 0.605 |
| 5.54 | 0.007 | 0.856 | 0.192 | 0.338 |
| 6.47 | 0.014 | 0.862 | 0.214 | 0.256 |

Hop 21 takes the ion from the site of atom 8 in cell [0 0 0] to that of atom 3. At the highest image its neighbours are Cu at 2.38, Cu at 2.38, Li at 2.60, Li at 2.63, P at 2.91, Li at 2.95 Å. The tries that converged had saddles at 1.329, 1.329 and 1.329 eV.

| Path (Å) | x | y | z | Energy (eV) |
| --- | --- | --- | --- | --- |
| 0.00 | 0.019 | 0.697 | 0.935 | 0.405 |
| 0.85 | 0.114 | 0.662 | 0.921 | 0.644 |
| 1.70 | 0.257 | 0.626 | 0.911 | 1.106 |
| 2.53 | 0.405 | 0.593 | 0.898 | 1.329 |
| 3.20 | 0.521 | 0.568 | 0.886 | 1.161 |
| 3.87 | 0.641 | 0.544 | 0.881 | 0.838 |
| 4.52 | 0.772 | 0.524 | 0.886 | 0.558 |
| 5.17 | 0.899 | 0.503 | 0.896 | 0.348 |
| 5.80 | 0.991 | 0.482 | 0.908 | 0.255 |

Hop 22 takes the ion from the site of atom 8 in cell [2 0 0] to that of atom 3. At the highest image its neighbours are Cu at 2.38, Cu at 2.38, Li at 2.59, Li at 2.65, P at 2.89, Li at 2.90 Å. The tries that converged had saddles at 1.304, 1.304 and 1.304 eV.

| Path (Å) | x | y | z | Energy (eV) |
| --- | --- | --- | --- | --- |
| 0.00 | 2.014 | 0.696 | 0.935 | 0.405 |
| 0.67 | 1.945 | 0.672 | 0.925 | 0.523 |
| 1.32 | 1.840 | 0.645 | 0.918 | 0.827 |
| 1.97 | 1.723 | 0.618 | 0.910 | 1.149 |
| 2.62 | 1.605 | 0.593 | 0.899 | 1.304 |
| 3.45 | 1.461 | 0.562 | 0.885 | 1.094 |
| 4.27 | 1.301 | 0.536 | 0.884 | 0.708 |
| 5.09 | 1.134 | 0.510 | 0.894 | 0.402 |
| 5.91 | 1.005 | 0.482 | 0.908 | 0.256 |

Hop 23 takes the ion from the site of atom 7 in cell [0 −1 0] to that of atom 1. At the highest image its neighbours are P at 2.42, Na at 2.53, Cu at 2.58, In at 2.74, P at 2.84, P at 3.02 Å. The tries that converged had saddles at 1.942, 1.941 and 1.941 eV.

| Path (Å) | x | y | z | Energy (eV) |
| --- | --- | --- | --- | --- |
| 0.00 | 0.009 | -0.146 | 0.512 | 0.055 |
| 0.99 | 0.034 | -0.090 | 0.535 | 0.238 |
| 1.99 | 0.110 | -0.046 | 0.529 | 0.893 |
| 3.01 | 0.210 | -0.003 | 0.519 | 1.632 |
| 4.04 | 0.340 | 0.048 | 0.519 | 1.941 |
| 4.98 | 0.458 | 0.092 | 0.546 | 1.701 |
| 5.94 | 0.485 | 0.131 | 0.580 | 1.221 |
| 6.90 | 0.493 | 0.166 | 0.612 | 0.412 |
| 7.86 | 0.499 | 0.202 | 0.632 | 0.000 |

Hop 24 takes the ion from the site of atom 6 in cell [0 −1 0] to that of atom 2. At the highest image its neighbours are Cu at 2.44, P at 2.48, P at 2.50, Na at 2.58, Cu at 2.80, P at 2.84 Å. The tries that converged had saddles at 2.258, 2.258 and 2.256 eV.

| Path (Å) | x | y | z | Energy (eV) |
| --- | --- | --- | --- | --- |
| 0.00 | 0.021 | -0.135 | 0.215 | 0.282 |
| 0.83 | 0.116 | -0.115 | 0.208 | 0.567 |
| 1.66 | 0.221 | -0.089 | 0.203 | 1.244 |
| 2.49 | 0.324 | -0.059 | 0.201 | 1.819 |
| 3.32 | 0.419 | -0.024 | 0.197 | 2.150 |
| 4.14 | 0.485 | 0.012 | 0.192 | 2.256 |
| 5.70 | 0.722 | 0.071 | 0.174 | 2.176 |
| 7.26 | 0.925 | 0.122 | 0.154 | 0.860 |
| 8.81 | 0.985 | 0.146 | 0.141 | 0.214 |

Hop 25 takes the ion from the site of atom 3 in cell [0 0 −1] to that of atom 2. At the highest image its neighbours are P at 2.38, Na at 2.39, P at 2.55, In at 2.58, Cu at 2.68, Cu at 3.16 Å. The tries that converged had saddles at 2.340, 2.339 and 2.340 eV.

| Path (Å) | x | y | z | Energy (eV) |
| --- | --- | --- | --- | --- |
| 0.00 | 0.999 | 0.478 | -0.090 | 0.282 |
| 1.42 | 0.971 | 0.436 | -0.019 | 0.886 |
| 2.85 | 0.822 | 0.401 | 0.048 | 1.986 |
| 4.28 | 0.595 | 0.369 | 0.095 | 2.104 |
| 5.72 | 0.782 | 0.317 | 0.097 | 2.339 |
| 6.54 | 0.887 | 0.277 | 0.112 | 2.057 |
| 7.37 | 0.950 | 0.232 | 0.126 | 1.397 |
| 8.22 | 0.974 | 0.184 | 0.133 | 0.723 |
| 9.07 | 0.988 | 0.148 | 0.140 | 0.405 |

Hop 26 takes the ion from the site of atom 3 in cell [0 0 0] to that of atom 1. At the highest image its neighbours are In at 2.65, In at 2.67, In at 2.70, P at 2.70, In at 2.72, Cu at 3.06 Å. The tries that converged had saddles at 1.410, 1.410 and 1.410 eV.

| Path (Å) | x | y | z | Energy (eV) |
| --- | --- | --- | --- | --- |
| 0.00 | 0.998 | 0.480 | 0.907 | 0.055 |
| 1.04 | 0.990 | 0.448 | 0.852 | 0.413 |
| 2.08 | 0.988 | 0.415 | 0.796 | 1.039 |
| 3.12 | 0.998 | 0.384 | 0.738 | 1.410 |
| 4.22 | 0.991 | 0.349 | 0.679 | 1.092 |
| 5.31 | 0.842 | 0.329 | 0.636 | 0.866 |
| 6.40 | 0.615 | 0.329 | 0.614 | 0.732 |
| 7.48 | 0.551 | 0.263 | 0.626 | 0.601 |
| 8.56 | 0.498 | 0.204 | 0.633 | 0.405 |

A hop's forward barrier is its saddle less its start, and its backward one the saddle less its end. The last column is the furthest that any other atom ends from where it began, which is large when the hop rearranges its surroundings.

| Hop | Length (Å) | Start (eV) | Saddle (eV) | End (eV) | Forward (eV) | Back (eV) | Steps | Others move (Å) |
| --- | --- | --- | --- | --- | --- | --- | --- | --- |
| 1 | 2.64 | 0.194 | 0.286 | 0.256 | 0.092 | 0.030 | 37 | 0.29 |
| 2 | 2.71 | 0.193 | 0.315 | 0.256 | 0.122 | 0.059 | 45 | 0.39 |
| 3 | 3.13 | 0.405 | 0.461 | 0.256 | 0.057 | 0.205 | 39 | 0.39 |
| 4 | 3.86 | 0.055 | 0.520 | 0.296 | 0.465 | 0.223 | 47 | 0.28 |
| 5 | 3.87 | 0.055 | 0.530 | 0.296 | 0.474 | 0.234 | 47 | 0.29 |
| 6 | 4.06 | 0.282 | 2.242 | 0.284 | 1.960 | 1.958 | 74 | 0.35 |
| 7 | 4.06 | 0.404 | 0.864 | 0.405 | 0.460 | 0.459 | 39 | 0.23 |
| 8 | 4.06 | 0.214 | 1.900 | 0.213 | 1.686 | 1.686 | 58 | 0.23 |
| 9 | 4.06 | 0.256 | 1.302 | 0.255 | 1.047 | 1.048 | 44 | 0.53 |
| 10 | 4.06 | 0.055 | 0.510 | 0.055 | 0.455 | 0.455 | 59 | 0.16 |
| 11 | 4.06 | 0.297 | 0.892 | 0.296 | 0.595 | 0.595 | 61 | 0.40 |
| 12 | 4.06 | 0.194 | 1.265 | 0.194 | 1.071 | 1.072 | 51 | 0.54 |
| 13 | 4.06 | 0.000 | 1.075 | 0.001 | 1.075 | 1.074 | 49 | 0.17 |
| 14 | 4.11 | 0.405 | 1.315 | 0.193 | 0.910 | 1.122 | 56 | 0.41 |
| 15 | 4.11 | 0.405 | 1.333 | 0.194 | 0.928 | 1.139 | 53 | 0.51 |
| 16 | 4.17 | 0.193 | 1.125 | 0.214 | 0.931 | 0.911 | 53 | 0.41 |
| 17 | 4.18 | 0.193 | 1.168 | 0.215 | 0.974 | 0.952 | 94 | 0.42 |
| 18 | 4.24 | 0.282 | 1.958 | 0.214 | 1.676 | 1.744 | 81 | 0.23 |
| 19 | 4.45 | 0.214 | 2.274 | 0.000 | 2.060 | 2.274 | 47 | 0.25 |
| 20 | 4.89 | 0.213 | 1.145 | 0.256 | 0.932 | 0.889 | 64 | 0.44 |
| 21 | 5.09 | 0.405 | 1.329 | 0.255 | 0.924 | 1.074 | 60 | 0.45 |
| 22 | 5.16 | 0.405 | 1.304 | 0.256 | 0.899 | 1.048 | 66 | 0.40 |
| 23 | 5.72 | 0.055 | 1.941 | 0.000 | 1.886 | 1.941 | 79 | 0.17 |
| 24 | 5.77 | 0.282 | 2.256 | 0.214 | 1.974 | 2.042 | 143 | 0.29 |
| 25 | 5.93 | 0.282 | 2.339 | 0.405 | 2.057 | 1.934 | 118 | 0.23 |
| 26 | 6.11 | 0.055 | 1.410 | 0.405 | 1.354 | 1.005 | 64 | 0.21 |

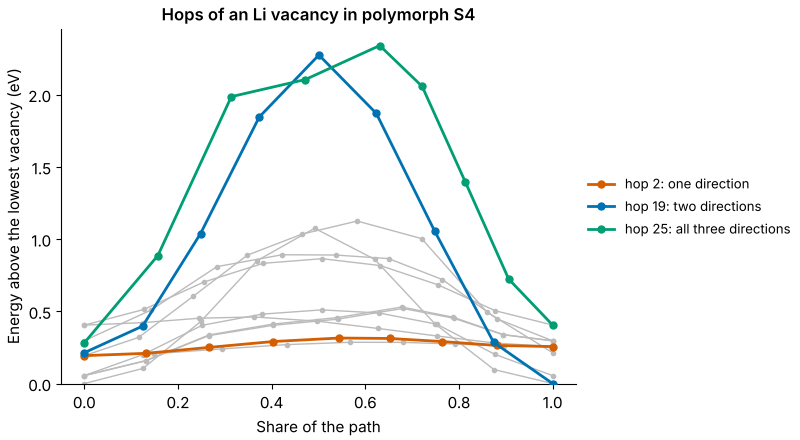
The energy along the ten lowest hops of an Li vacancy in polymorph S4, and 2 more that open a way across, with a point for each image of the band. The coloured ones are those that first open a way across the crystal.

The ends also give a vacancy's energy on each kind of site. Where the lowest and highest differ, the vacancy can relax in more than one way.

| Atoms | Lowest end (eV) | Highest end (eV) |
| --- | --- | --- |
| 7 | 0.000 | 0.001 |
| 1 | 0.055 | 0.055 |
| 5 | 0.193 | 0.194 |
| 6 | 0.213 | 0.215 |
| 8 | 0.255 | 0.256 |
| 2 | 0.282 | 0.284 |
| 4 | 0.296 | 0.297 |
| 3 | 0.404 | 0.405 |

An easy hop may only rattle a vacancy between two sites. So the hops and their copies under the symmetry were added in order of their saddles, until they joined a site to its own image in another cell. That saddle, measured from the lowest vacancy, is the barrier to crossing the crystal.

| Crosses | Barrier (eV) | Set by hop |
| --- | --- | --- |
| along [1 0 0] | 0.315 | 2 |
| within the (0 1 −1) planes | 2.274 | 19 |
| in all three directions | 2.339 | 25 |

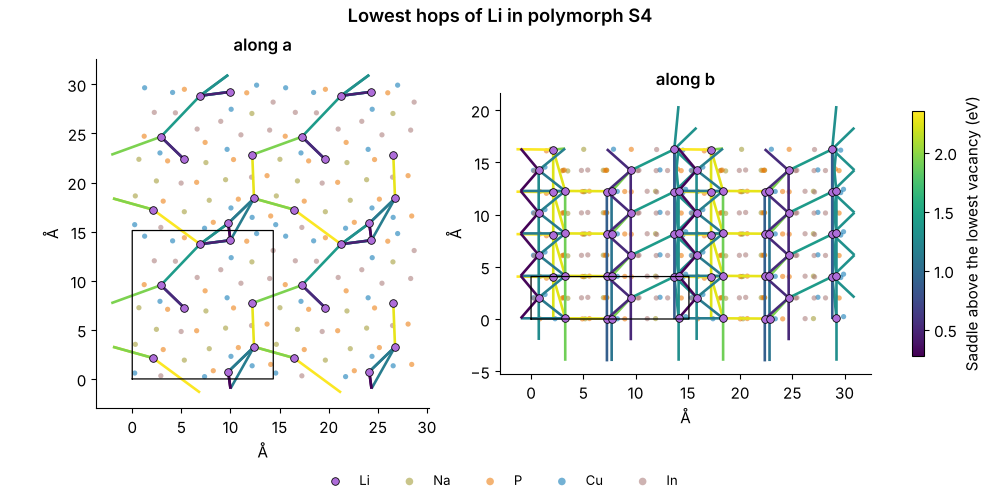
The Li sites of polymorph S4 (outlined) and the hops between them whose saddles lie at most 2.34 eV above the lowest vacancy, drawn as straight lines and coloured by that height. They cross the crystal in all three directions. The black outline is the smallest cell (a, b, c = 4.06, 14.36, 15.11 Å; α, β, γ = 90°, 90°, 90°), whose axes needn't be the conventional cell's. Hops that overlap in projection may lie at different depths.

A vacancy's strain and charge reach its images, so the limiting hops were found again in 4×2×2 cells (768 sites, 16.3 Å wide). The largest of the changes in a hop's forward barrier, its backward barrier and its saddle's height above the band's lowest point is taken as the error, or 0.01 eV if it's less.

| Hop | The band's energies in the larger box (eV) | Forward and back there (eV) | In the first box (eV) |
| --- | --- | --- | --- |
| 2 | 0.000, 0.010, 0.042, 0.077, 0.106, 0.118, 0.103, 0.071, 0.058 | 0.118, 0.060 | 0.122, 0.059 |
| 19 | 0.000, 0.196, 0.861, 1.648, 2.043, 1.599, 0.755, 0.017, -0.223 | 2.043, 2.267 | 2.060, 2.274 |
| 25 | 0.000, 0.613, 1.759, 1.821, 2.056, 1.726, 1.073, 0.415, 0.119 | 2.056, 1.937 | 2.057, 1.934 |

An Li vacancy crosses the crystal along [1 0 0] over 0.32 ± 0.01 eV, within the (0 1 −1) planes over 2.27 ± 0.02 eV and in all three directions over 2.34 ± 0.01 eV. The error is the change in the limiting hop's own barrier in a larger box,
  though a way in more directions may need an earlier row's hop too, and share its error. It leaves out any change in that hop's height above the lowest vacancy, and the potential's own error.

With no vacancies put in, no diffusion of Li through the framework was resolved in 40 ps at up to 1000 K.

### Hops of an Na vacancy

Taking out one Na ion leaves a cell of charge -1, by the nominal charges, and that was given to the potential. The box was 3×1×1 cells, with 144 sites and a width of 12.2 Å. All energies are differences at one charge. In P1 the cell's 8 Na sites are of 8 kinds, with 42 distinct hops of up to 6.5 Å. The shortest, and any others needed to join the sites, were calculated, 26 in all. A longer hop, or a way through another element's sites, can be easier, so the barriers below are upper bounds in that respect.

For each hop both ends were relaxed, and a band of seven images between them was relaxed with its highest image climbing to the saddle, until no nudged force was over 0.03 eV/Å. Each band follows, with the moving ion's fractional coordinates. Energies are measured from the lowest point of all the bands, which is the vacancy's lowest form and can lie between two sites. A band can settle on a ridge or fail to converge, so those that failed, and those within 0.25 eV of the highest crossing, were tried twice more from other starts. The lowest is kept.

Hop 1 takes the ion from the site of atom 10 in cell [1 0 0] to that of atom 9. At the highest image its neighbours are P at 2.70, P at 2.70, Li at 2.72, Na at 3.21, Na at 3.23, Na at 3.39 Å. The tries that converged had saddles at 0.630, 0.631 and 0.630 eV.

| Path (Å) | x | y | z | Energy (eV) |
| --- | --- | --- | --- | --- |
| 0.00 | 1.468 | 0.029 | 0.239 | 0.356 |
| 0.39 | 1.427 | 0.041 | 0.248 | 0.394 |
| 0.79 | 1.376 | 0.056 | 0.260 | 0.498 |
| 1.19 | 1.326 | 0.073 | 0.274 | 0.596 |
| 1.59 | 1.278 | 0.090 | 0.287 | 0.630 |
| 2.03 | 1.221 | 0.110 | 0.302 | 0.564 |
| 2.47 | 1.157 | 0.129 | 0.314 | 0.439 |
| 2.90 | 1.090 | 0.146 | 0.323 | 0.328 |
| 3.34 | 1.033 | 0.161 | 0.330 | 0.288 |

Hop 2 takes the ion from the site of atom 10 in cell [0 0 0] to that of atom 9. At the highest image its neighbours are Li at 2.72, P at 2.73, P at 2.74, Na at 3.15, Na at 3.23, Na at 3.36 Å. The tries that converged had saddles at 0.583, 0.584 and 0.584 eV.

| Path (Å) | x | y | z | Energy (eV) |
| --- | --- | --- | --- | --- |
| 0.00 | 0.514 | 0.029 | 0.240 | 0.356 |
| 0.41 | 0.563 | 0.041 | 0.252 | 0.389 |
| 0.83 | 0.615 | 0.056 | 0.265 | 0.471 |
| 1.24 | 0.666 | 0.073 | 0.279 | 0.555 |
| 1.64 | 0.715 | 0.091 | 0.292 | 0.583 |
| 2.06 | 0.774 | 0.111 | 0.305 | 0.528 |
| 2.48 | 0.838 | 0.129 | 0.315 | 0.421 |
| 2.89 | 0.902 | 0.146 | 0.323 | 0.325 |
| 3.30 | 0.958 | 0.161 | 0.330 | 0.288 |

Hop 3 takes the ion from the site of atom 15 in cell [−1 0 0] to that of atom 13. At the highest image its neighbours are P at 2.64, P at 2.67, Cu at 2.79, P at 3.14, Na at 3.21, Na at 3.28 Å. The tries that converged had saddles at 0.590, 0.590 and 0.591 eV.

| Path (Å) | x | y | z | Energy (eV) |
| --- | --- | --- | --- | --- |
| 0.00 | -0.467 | 0.529 | 0.451 | 0.271 |
| 0.43 | -0.419 | 0.540 | 0.439 | 0.311 |
| 0.87 | -0.353 | 0.555 | 0.425 | 0.427 |
| 1.32 | -0.281 | 0.572 | 0.413 | 0.547 |
| 1.77 | -0.209 | 0.591 | 0.400 | 0.590 |
| 2.14 | -0.155 | 0.606 | 0.389 | 0.549 |
| 2.51 | -0.110 | 0.622 | 0.376 | 0.466 |
| 2.89 | -0.068 | 0.638 | 0.362 | 0.383 |
| 3.29 | -0.029 | 0.651 | 0.351 | 0.352 |

Hop 4 takes the ion from the site of atom 15 in cell [0 0 0] to that of atom 13. At the highest image its neighbours are P at 2.64, P at 2.65, Cu at 2.80, P at 3.11, Na at 3.22, Na at 3.29 Å. The tries that converged had saddles at 0.604, 0.605 and 0.604 eV.

| Path (Å) | x | y | z | Energy (eV) |
| --- | --- | --- | --- | --- |
| 0.00 | 0.474 | 0.529 | 0.451 | 0.271 |
| 0.42 | 0.425 | 0.541 | 0.439 | 0.316 |
| 0.85 | 0.362 | 0.555 | 0.426 | 0.431 |
| 1.27 | 0.296 | 0.571 | 0.414 | 0.549 |
| 1.69 | 0.229 | 0.588 | 0.403 | 0.604 |
| 2.07 | 0.174 | 0.604 | 0.391 | 0.573 |
| 2.47 | 0.125 | 0.621 | 0.377 | 0.485 |
| 2.87 | 0.079 | 0.638 | 0.362 | 0.390 |
| 3.29 | 0.035 | 0.652 | 0.350 | 0.352 |

Hop 5 takes the ion from the site of atom 14 in cell [−1 0 0] to that of atom 13. At the highest image its neighbours are P at 2.67, P at 2.72, Cu at 2.73, Na at 3.16, Na at 3.32, Na at 3.33 Å. The tries that converged had saddles at 0.748, 0.748 and 0.747 eV.

| Path (Å) | x | y | z | Energy (eV) |
| --- | --- | --- | --- | --- |
| 0.00 | -0.469 | 0.551 | 0.211 | 0.271 |
| 0.50 | -0.406 | 0.563 | 0.227 | 0.339 |
| 0.99 | -0.342 | 0.578 | 0.247 | 0.522 |
| 1.48 | -0.283 | 0.595 | 0.268 | 0.696 |
| 1.95 | -0.224 | 0.612 | 0.289 | 0.747 |
| 2.30 | -0.174 | 0.625 | 0.303 | 0.710 |
| 2.65 | -0.123 | 0.636 | 0.315 | 0.644 |
| 2.98 | -0.071 | 0.647 | 0.326 | 0.587 |
| 3.31 | -0.031 | 0.654 | 0.335 | 0.571 |

Hop 6 takes the ion from the site of atom 14 in cell [0 0 0] to that of atom 13. At the highest image its neighbours are P at 2.66, P at 2.71, Cu at 2.73, Na at 3.16, Na at 3.31, Na at 3.32 Å. The tries that converged had saddles at 0.757, 0.757 and 0.757 eV.

| Path (Å) | x | y | z | Energy (eV) |
| --- | --- | --- | --- | --- |
| 0.00 | 0.473 | 0.551 | 0.211 | 0.272 |
| 0.40 | 0.425 | 0.560 | 0.223 | 0.313 |
| 0.80 | 0.374 | 0.572 | 0.238 | 0.443 |
| 1.19 | 0.326 | 0.585 | 0.256 | 0.608 |
| 1.58 | 0.280 | 0.599 | 0.273 | 0.727 |
| 1.96 | 0.234 | 0.612 | 0.289 | 0.757 |
| 2.41 | 0.169 | 0.628 | 0.306 | 0.700 |
| 2.84 | 0.102 | 0.642 | 0.321 | 0.612 |
| 3.28 | 0.039 | 0.654 | 0.335 | 0.572 |

Hop 7 takes the ion from the site of atom 14 in cell [0 0 0] to that of atom 12. At the highest image its neighbours are Cu at 2.74, P at 2.76, P at 2.80, In at 3.07, Na at 3.30, Na at 3.41 Å. The tries that converged had saddles at 0.968, 0.969 and 0.968 eV.

| Path (Å) | x | y | z | Energy (eV) |
| --- | --- | --- | --- | --- |
| 0.00 | 0.541 | 0.538 | 0.199 | 0.745 |
| 0.39 | 0.580 | 0.522 | 0.191 | 0.781 |
| 0.77 | 0.624 | 0.503 | 0.182 | 0.870 |
| 1.13 | 0.666 | 0.484 | 0.174 | 0.946 |
| 1.47 | 0.709 | 0.465 | 0.166 | 0.968 |
| 1.96 | 0.772 | 0.440 | 0.156 | 0.894 |
| 2.43 | 0.838 | 0.417 | 0.146 | 0.748 |
| 2.89 | 0.906 | 0.396 | 0.138 | 0.618 |
| 3.34 | 0.969 | 0.380 | 0.132 | 0.572 |

Hop 8 takes the ion from the site of atom 14 in cell [1 0 0] to that of atom 12. At the highest image its neighbours are Cu at 2.74, P at 2.76, P at 2.80, In at 3.07, Na at 3.30, Na at 3.42 Å. The tries that converged had saddles at 0.968, 0.968 and 0.968 eV.

| Path (Å) | x | y | z | Energy (eV) |
| --- | --- | --- | --- | --- |
| 0.00 | 1.461 | 0.538 | 0.198 | 0.745 |
| 0.34 | 1.428 | 0.524 | 0.192 | 0.772 |
| 0.70 | 1.387 | 0.507 | 0.184 | 0.853 |
| 1.06 | 1.343 | 0.487 | 0.176 | 0.936 |
| 1.44 | 1.295 | 0.467 | 0.167 | 0.968 |
| 1.91 | 1.233 | 0.442 | 0.157 | 0.904 |
| 2.39 | 1.165 | 0.419 | 0.147 | 0.758 |
| 2.88 | 1.092 | 0.397 | 0.138 | 0.620 |
| 3.37 | 1.025 | 0.379 | 0.132 | 0.573 |

Hop 9 takes the ion from the site of atom 11 in cell [0 0 0] to that of atom 9. At the highest image its neighbours are Cu at 2.75, P at 2.78, P at 2.89, Na at 3.10, Na at 3.27, P at 3.35 Å. The tries that converged had saddles at 0.593, 0.593 and 0.685 eV.

| Path (Å) | x | y | z | Energy (eV) |
| --- | --- | --- | --- | --- |
| 0.00 | 0.522 | 0.052 | 0.473 | 0.356 |
| 0.68 | 0.530 | 0.057 | 0.473 | 0.362 |
| 1.36 | 0.560 | 0.069 | 0.463 | 0.330 |
| 2.05 | 0.621 | 0.093 | 0.431 | 0.497 |
| 2.73 | 0.699 | 0.118 | 0.400 | 0.593 |
| 3.43 | 0.811 | 0.141 | 0.375 | 0.512 |
| 4.12 | 0.931 | 0.159 | 0.354 | 0.357 |
| 4.80 | 0.981 | 0.167 | 0.340 | 0.394 |
| 5.50 | 0.972 | 0.165 | 0.340 | 0.397 |

Hop 10 takes the ion from the site of atom 11 in cell [1 0 0] to that of atom 9. At the highest image its neighbours are P at 2.75, Cu at 2.75, P at 2.86, Na at 3.11, Na at 3.23, P at 3.34 Å. The tries that converged had saddles at 0.619 and 0.619 eV.

| Path (Å) | x | y | z | Energy (eV) |
| --- | --- | --- | --- | --- |
| 0.00 | 1.484 | 0.052 | 0.474 | 0.355 |
| 0.67 | 1.474 | 0.058 | 0.473 | 0.364 |
| 1.34 | 1.440 | 0.072 | 0.461 | 0.352 |
| 1.99 | 1.378 | 0.096 | 0.432 | 0.531 |
| 2.64 | 1.304 | 0.119 | 0.403 | 0.619 |
| 3.30 | 1.199 | 0.140 | 0.379 | 0.539 |
| 3.97 | 1.082 | 0.158 | 0.358 | 0.383 |
| 4.65 | 1.022 | 0.166 | 0.343 | 0.397 |
| 5.33 | 1.019 | 0.166 | 0.340 | 0.397 |

Hop 11 takes the ion from the site of atom 11 in cell [0 0 0] to that of atom 10. At the highest image its neighbours are P at 2.71, Na at 2.71, P at 2.76, Na at 2.77, P at 3.02, P at 3.03 Å. The tries that converged had saddles at 0.993, 0.994 and 0.993 eV.

| Path (Å) | x | y | z | Energy (eV) |
| --- | --- | --- | --- | --- |
| 0.00 | 0.504 | 0.046 | 0.480 | 0.288 |
| 0.48 | 0.508 | 0.054 | 0.459 | 0.371 |
| 0.95 | 0.509 | 0.062 | 0.432 | 0.585 |
| 1.42 | 0.509 | 0.069 | 0.404 | 0.803 |
| 1.87 | 0.509 | 0.073 | 0.376 | 0.946 |
| 2.32 | 0.509 | 0.073 | 0.347 | 0.993 |
| 3.01 | 0.510 | 0.058 | 0.305 | 0.903 |
| 3.70 | 0.508 | 0.039 | 0.266 | 0.589 |
| 4.41 | 0.487 | 0.021 | 0.234 | 0.397 |

Hop 12 takes the ion from the site of atom 15 in cell [0 0 0] to that of atom 14. At the highest image its neighbours are P at 2.68, P at 2.69, Na at 2.70, Na at 2.71, P at 2.92, In at 3.12 Å. The tries that converged had saddles at 1.376, 1.377 and 1.376 eV.

| Path (Å) | x | y | z | Energy (eV) |
| --- | --- | --- | --- | --- |
| 0.00 | 0.503 | 0.521 | 0.458 | 0.572 |
| 0.56 | 0.503 | 0.532 | 0.434 | 0.684 |
| 1.10 | 0.504 | 0.544 | 0.404 | 0.992 |
| 1.63 | 0.504 | 0.556 | 0.373 | 1.279 |
| 2.15 | 0.504 | 0.566 | 0.341 | 1.376 |
| 2.76 | 0.504 | 0.568 | 0.302 | 1.233 |
| 3.36 | 0.504 | 0.562 | 0.264 | 0.880 |
| 3.95 | 0.503 | 0.554 | 0.229 | 0.497 |
| 4.53 | 0.502 | 0.545 | 0.203 | 0.352 |

Hop 13 takes the ion from the site of atom 9 in cell [−1 0 0] to that of atom 9. At the highest image its neighbours are Na at 2.68, P at 2.70, Na at 2.70, P at 2.71, In at 3.06, P at 3.25 Å. The tries that converged had saddles at 1.352, 1.353 and 1.352 eV.

| Path (Å) | x | y | z | Energy (eV) |
| --- | --- | --- | --- | --- |
| 0.00 | -0.003 | 0.173 | 0.334 | 0.356 |
| 0.60 | 0.102 | 0.161 | 0.340 | 0.515 |
| 1.20 | 0.226 | 0.149 | 0.345 | 0.884 |
| 1.79 | 0.359 | 0.141 | 0.348 | 1.222 |
| 2.37 | 0.498 | 0.137 | 0.349 | 1.352 |
| 2.97 | 0.640 | 0.141 | 0.347 | 1.210 |
| 3.56 | 0.773 | 0.149 | 0.344 | 0.863 |
| 4.14 | 0.895 | 0.161 | 0.339 | 0.500 |
| 4.72 | 0.996 | 0.174 | 0.334 | 0.354 |

Hop 14 takes the ion from the site of atom 12 in cell [−1 0 0] to that of atom 12. At the highest image its neighbours are Cu at 2.74, Na at 2.76, P at 2.76, P at 2.76, In at 3.05, In at 3.09 Å. The tries that converged had saddles at 1.639, 1.639 and 1.639 eV.

| Path (Å) | x | y | z | Energy (eV) |
| --- | --- | --- | --- | --- |
| 0.00 | 0.004 | 0.369 | 0.127 | 0.745 |
| 0.56 | 0.120 | 0.377 | 0.126 | 0.857 |
| 1.11 | 0.246 | 0.382 | 0.126 | 1.168 |
| 1.65 | 0.373 | 0.385 | 0.127 | 1.502 |
| 2.18 | 0.499 | 0.386 | 0.127 | 1.639 |
| 2.73 | 0.632 | 0.385 | 0.127 | 1.479 |
| 3.28 | 0.759 | 0.382 | 0.126 | 1.136 |
| 3.81 | 0.880 | 0.376 | 0.126 | 0.846 |
| 4.33 | 0.988 | 0.369 | 0.127 | 0.745 |

Hop 15 takes the ion from the site of atom 15 in cell [−1 0 0] to that of atom 15. At the highest image its neighbours are Na at 2.56, P at 2.57, P at 2.60, Cu at 2.62, Li at 2.79, P at 3.02 Å. The tries that converged had saddles at 1.603, 1.602 and 1.603 eV.

| Path (Å) | x | y | z | Energy (eV) |
| --- | --- | --- | --- | --- |
| 0.00 | -0.496 | 0.520 | 0.457 | 0.352 |
| 0.63 | -0.396 | 0.529 | 0.453 | 0.520 |
| 1.26 | -0.270 | 0.540 | 0.448 | 0.993 |
| 1.89 | -0.132 | 0.550 | 0.445 | 1.446 |
| 2.50 | 0.012 | 0.555 | 0.445 | 1.602 |
| 3.13 | 0.159 | 0.548 | 0.446 | 1.399 |
| 3.75 | 0.293 | 0.539 | 0.449 | 0.930 |
| 4.35 | 0.413 | 0.528 | 0.454 | 0.492 |
| 4.96 | 0.503 | 0.520 | 0.457 | 0.352 |

Hop 16 takes the ion from the site of atom 16 in cell [−1 0 0] to that of atom 16. At the highest image its neighbours are P at 2.46, In at 2.67, Cu at 2.81, In at 2.89, In at 2.93, In at 3.20 Å. The tries that converged had saddles at 1.443, 1.447 and 1.442 eV.

| Path (Å) | x | y | z | Energy (eV) |
| --- | --- | --- | --- | --- |
| 0.00 | -0.991 | 0.851 | 0.789 | 0.000 |
| 0.81 | -0.939 | 0.841 | 0.791 | 0.165 |
| 1.61 | -0.836 | 0.830 | 0.792 | 0.519 |
| 2.39 | -0.667 | 0.822 | 0.792 | 1.132 |
| 3.17 | -0.486 | 0.821 | 0.791 | 1.442 |
| 3.93 | -0.306 | 0.826 | 0.790 | 1.098 |
| 4.70 | -0.139 | 0.836 | 0.790 | 0.485 |
| 5.47 | -0.037 | 0.844 | 0.789 | 0.153 |
| 6.25 | 0.008 | 0.850 | 0.788 | 0.000 |

Hop 17 takes the ion from the site of atom 10 in cell [−1 0 0] to that of atom 10. At the highest image its neighbours are Li at 2.42, Na at 2.58, P at 2.61, P at 2.63, Li at 2.83, P at 3.15 Å. The tries that converged had saddles at 1.515, 1.515 and 1.515 eV.

| Path (Å) | x | y | z | Energy (eV) |
| --- | --- | --- | --- | --- |
| 0.00 | -0.513 | 0.020 | 0.233 | 0.288 |
| 0.61 | -0.422 | 0.030 | 0.241 | 0.434 |
| 1.22 | -0.304 | 0.041 | 0.246 | 0.849 |
| 1.85 | -0.167 | 0.052 | 0.248 | 1.307 |
| 2.49 | -0.017 | 0.058 | 0.247 | 1.515 |
| 3.11 | 0.130 | 0.053 | 0.245 | 1.346 |
| 3.74 | 0.267 | 0.043 | 0.241 | 0.907 |
| 4.38 | 0.392 | 0.031 | 0.236 | 0.451 |
| 5.01 | 0.487 | 0.020 | 0.234 | 0.288 |

Hop 18 takes the ion from the site of atom 11 in cell [−1 0 0] to that of atom 11. At the highest image its neighbours are P at 2.54, P at 2.57, Cu at 2.61, Li at 2.96, Na at 3.06, In at 3.47 Å. The tries that converged had saddles at 1.385, 1.382 and 1.383 eV.

| Path (Å) | x | y | z | Energy (eV) |
| --- | --- | --- | --- | --- |
| 0.00 | -0.492 | 0.047 | 0.480 | 0.397 |
| 0.58 | -0.408 | 0.046 | 0.482 | 0.488 |
| 1.17 | -0.285 | 0.044 | 0.486 | 0.805 |
| 1.77 | -0.149 | 0.042 | 0.490 | 1.192 |
| 2.37 | -0.005 | 0.041 | 0.493 | 1.382 |
| 2.96 | 0.137 | 0.044 | 0.491 | 1.225 |
| 3.57 | 0.275 | 0.047 | 0.488 | 0.842 |
| 4.18 | 0.405 | 0.048 | 0.484 | 0.504 |
| 4.80 | 0.500 | 0.047 | 0.480 | 0.397 |

Hop 19 takes the ion from the site of atom 13 in cell [−1 0 0] to that of atom 13. At the highest image its neighbours are Na at 2.62, Na at 2.69, P at 2.70, P at 2.71, P at 3.10, P at 3.11 Å. The tries that converged had saddles at 1.238, 1.237 and 1.237 eV.

| Path (Å) | x | y | z | Energy (eV) |
| --- | --- | --- | --- | --- |
| 0.00 | -0.995 | 0.663 | 0.343 | 0.271 |
| 0.62 | -0.889 | 0.651 | 0.340 | 0.421 |
| 1.23 | -0.764 | 0.638 | 0.336 | 0.785 |
| 1.83 | -0.632 | 0.627 | 0.333 | 1.118 |
| 2.41 | -0.494 | 0.622 | 0.332 | 1.237 |
| 3.03 | -0.349 | 0.628 | 0.333 | 1.093 |
| 3.63 | -0.216 | 0.639 | 0.336 | 0.746 |
| 4.23 | -0.095 | 0.652 | 0.340 | 0.400 |
| 4.81 | 0.002 | 0.663 | 0.343 | 0.271 |

Hop 20 takes the ion from the site of atom 14 in cell [−1 0 0] to that of atom 14. At the highest image its neighbours are P at 2.58, P at 2.59, Cu at 2.64, Na at 2.79, Na at 3.04, Cu at 3.47 Å. The tries that converged had saddles at 1.571, 1.571 and 1.571 eV.

| Path (Å) | x | y | z | Energy (eV) |
| --- | --- | --- | --- | --- |
| 0.00 | -0.494 | 0.545 | 0.204 | 0.571 |
| 0.59 | -0.395 | 0.546 | 0.203 | 0.686 |
| 1.18 | -0.269 | 0.548 | 0.202 | 1.026 |
| 1.79 | -0.133 | 0.549 | 0.202 | 1.409 |
| 2.38 | 0.009 | 0.550 | 0.202 | 1.571 |
| 2.94 | 0.144 | 0.549 | 0.202 | 1.402 |
| 3.51 | 0.273 | 0.548 | 0.202 | 1.037 |
| 4.09 | 0.395 | 0.546 | 0.203 | 0.697 |
| 4.69 | 0.498 | 0.545 | 0.204 | 0.572 |

Hop 21 takes the ion from the site of atom 12 in cell [0 0 0] to that of atom 9. At the highest image its neighbours are P at 2.53, P at 2.53, Li at 2.57, In at 2.71, In at 2.72, P at 2.79 Å. The tries that converged had saddles at 2.043, 2.043 and 2.044 eV.

| Path (Å) | x | y | z | Energy (eV) |
| --- | --- | --- | --- | --- |
| 0.00 | 0.996 | 0.368 | 0.128 | 0.355 |
| 0.65 | 0.996 | 0.349 | 0.157 | 0.503 |
| 1.29 | 0.996 | 0.326 | 0.189 | 1.015 |
| 1.93 | 0.996 | 0.301 | 0.221 | 1.712 |
| 2.55 | 0.995 | 0.276 | 0.253 | 2.043 |
| 3.13 | 0.994 | 0.250 | 0.281 | 1.756 |
| 3.70 | 0.994 | 0.225 | 0.307 | 1.225 |
| 4.26 | 0.995 | 0.196 | 0.326 | 0.857 |
| 4.82 | 0.996 | 0.169 | 0.335 | 0.745 |

Hop 22 takes the ion from the site of atom 13 in cell [1 0 0] to that of atom 12. At the highest image its neighbours are P at 2.55, P at 2.61, Na at 2.63, Na at 2.66, Cu at 2.68, Cu at 3.52 Å. The tries that converged had saddles at 2.553, 2.554 and 2.552 eV.

| Path (Å) | x | y | z | Energy (eV) |
| --- | --- | --- | --- | --- |
| 0.00 | 1.004 | 0.662 | 0.342 | 0.745 |
| 0.83 | 1.002 | 0.644 | 0.308 | 1.031 |
| 1.66 | 0.999 | 0.619 | 0.268 | 1.637 |
| 2.49 | 0.995 | 0.584 | 0.232 | 2.215 |
| 3.34 | 0.992 | 0.540 | 0.205 | 2.552 |
| 4.13 | 0.992 | 0.494 | 0.182 | 2.223 |
| 4.93 | 0.992 | 0.449 | 0.160 | 1.375 |
| 5.75 | 0.994 | 0.406 | 0.142 | 0.562 |
| 6.57 | 0.997 | 0.369 | 0.128 | 0.272 |

Hop 23 takes the ion from the site of atom 11 in cell [−1 0 0] to that of atom 10. At the highest image its neighbours are Na at 2.32, P at 2.52, Na at 2.73, Li at 2.84, P at 3.02, Cu at 3.29 Å. The tries that converged had saddles at 2.784, 2.782 and 2.780 eV.

| Path (Å) | x | y | z | Energy (eV) |
| --- | --- | --- | --- | --- |
| 0.00 | -0.496 | 0.048 | 0.479 | 0.288 |
| 0.94 | -0.445 | 0.064 | 0.441 | 0.647 |
| 1.87 | -0.375 | 0.083 | 0.397 | 1.439 |
| 2.78 | -0.250 | 0.095 | 0.357 | 2.293 |
| 3.69 | -0.095 | 0.094 | 0.319 | 2.780 |
| 4.59 | 0.063 | 0.082 | 0.285 | 2.344 |
| 5.49 | 0.227 | 0.062 | 0.263 | 1.525 |
| 6.38 | 0.375 | 0.040 | 0.246 | 0.727 |
| 7.25 | 0.487 | 0.022 | 0.234 | 0.397 |

Hop 24 takes the ion from the site of atom 11 in cell [1 0 0] to that of atom 10. At the highest image its neighbours are Na at 2.27, P at 2.52, Na at 2.83, Li at 2.96, Cu at 3.05, P at 3.12 Å. The tries that converged had saddles at 2.821, 2.817 and 2.820 eV.

| Path (Å) | x | y | z | Energy (eV) |
| --- | --- | --- | --- | --- |
| 0.00 | 1.507 | 0.047 | 0.480 | 0.288 |
| 0.95 | 1.449 | 0.066 | 0.446 | 0.651 |
| 1.89 | 1.362 | 0.089 | 0.403 | 1.480 |
| 2.83 | 1.220 | 0.103 | 0.367 | 2.330 |
| 3.76 | 1.046 | 0.102 | 0.334 | 2.817 |
| 4.66 | 0.886 | 0.087 | 0.301 | 2.372 |
| 5.57 | 0.732 | 0.063 | 0.275 | 1.493 |
| 6.48 | 0.596 | 0.039 | 0.254 | 0.707 |
| 7.39 | 0.491 | 0.022 | 0.234 | 0.397 |

Hop 25 takes the ion from the site of atom 13 in cell [0 −1 0] to that of atom 10. At the highest image its neighbours are P at 2.52, P at 2.54, Cu at 2.56, In at 2.64, In at 2.67, P at 2.68 Å. The tries that converged had saddles at 3.076, 3.074 and 3.072 eV.

| Path (Å) | x | y | z | Energy (eV) |
| --- | --- | --- | --- | --- |
| 0.00 | 0.008 | -0.335 | 0.341 | 0.288 |
| 0.99 | 0.010 | -0.321 | 0.343 | 0.588 |
| 1.98 | 0.012 | -0.292 | 0.339 | 1.246 |
| 2.97 | 0.010 | -0.245 | 0.319 | 2.259 |
| 3.95 | 0.004 | -0.193 | 0.281 | 3.072 |
| 5.51 | 0.042 | -0.122 | 0.228 | 1.918 |
| 7.08 | 0.299 | -0.050 | 0.223 | 1.470 |
| 8.63 | 0.443 | 0.005 | 0.230 | 0.649 |
| 10.17 | 0.487 | 0.020 | 0.233 | 0.271 |

Hop 26 takes the ion from the site of atom 16 in cell [0 −1 0] to that of atom 11. At the highest image its neighbours are Li at 2.57, In at 2.78, In at 2.82, P at 2.85, In at 2.86, In at 2.89 Å. The tries that converged had saddles at 2.202, 2.202 and 2.203 eV.

| Path (Å) | x | y | z | Energy (eV) |
| --- | --- | --- | --- | --- |
| 0.00 | 0.012 | -0.150 | 0.788 | 0.398 |
| 1.00 | 0.004 | -0.137 | 0.745 | 0.779 |
| 2.00 | 0.000 | -0.126 | 0.686 | 1.715 |
| 3.02 | -0.001 | -0.114 | 0.624 | 2.202 |
| 3.97 | 0.016 | -0.092 | 0.576 | 1.947 |
| 4.93 | 0.112 | -0.056 | 0.543 | 1.659 |
| 5.88 | 0.258 | -0.019 | 0.518 | 1.110 |
| 6.82 | 0.397 | 0.020 | 0.497 | 0.314 |
| 7.75 | 0.503 | 0.047 | 0.481 | 0.000 |

A hop's forward barrier is its saddle less its start, and its backward one the saddle less its end. The last column is the furthest that any other atom ends from where it began, which is large when the hop rearranges its surroundings.

| Hop | Length (Å) | Start (eV) | Saddle (eV) | End (eV) | Forward (eV) | Back (eV) | Steps | Others move (Å) |
| --- | --- | --- | --- | --- | --- | --- | --- | --- |
| 1 | 3.32 | 0.356 | 0.630 | 0.288 | 0.273 | 0.341 | 55 | 0.23 |
| 2 | 3.34 | 0.356 | 0.583 | 0.288 | 0.227 | 0.295 | 35 | 0.25 |
| 3 | 3.34 | 0.271 | 0.590 | 0.352 | 0.319 | 0.238 | 43 | 0.27 |
| 4 | 3.35 | 0.271 | 0.604 | 0.352 | 0.332 | 0.252 | 42 | 0.27 |
| 5 | 3.36 | 0.271 | 0.747 | 0.571 | 0.476 | 0.176 | 49 | 0.22 |
| 6 | 3.36 | 0.272 | 0.757 | 0.572 | 0.485 | 0.185 | 41 | 0.23 |
| 7 | 3.45 | 0.745 | 0.968 | 0.572 | 0.224 | 0.396 | 48 | 0.21 |
| 8 | 3.45 | 0.745 | 0.968 | 0.573 | 0.223 | 0.395 | 54 | 0.20 |
| 9 | 3.46 | 0.356 | 0.593 | 0.397 | 0.237 | 0.196 | 93 | 0.18 |
| 10 | 3.51 | 0.355 | 0.619 | 0.397 | 0.264 | 0.222 | 72 | 0.19 |
| 11 | 3.75 | 0.288 | 0.993 | 0.397 | 0.705 | 0.596 | 55 | 0.22 |
| 12 | 3.85 | 0.572 | 1.376 | 0.352 | 0.803 | 1.024 | 62 | 0.27 |
| 13 | 4.06 | 0.356 | 1.352 | 0.354 | 0.996 | 0.998 | 48 | 0.22 |
| 14 | 4.06 | 0.745 | 1.639 | 0.745 | 0.894 | 0.893 | 62 | 0.32 |
| 15 | 4.06 | 0.352 | 1.602 | 0.352 | 1.250 | 1.250 | 59 | 0.38 |
| 16 | 4.06 | 0.000 | 1.442 | 0.000 | 1.442 | 1.441 | 48 | 0.27 |
| 17 | 4.06 | 0.288 | 1.515 | 0.288 | 1.227 | 1.227 | 60 | 0.30 |
| 18 | 4.06 | 0.397 | 1.382 | 0.397 | 0.985 | 0.985 | 53 | 0.19 |
| 19 | 4.06 | 0.271 | 1.237 | 0.271 | 0.966 | 0.966 | 49 | 0.24 |
| 20 | 4.06 | 0.571 | 1.571 | 0.572 | 1.000 | 0.999 | 45 | 0.28 |
| 21 | 4.23 | 0.355 | 2.043 | 0.745 | 1.688 | 1.298 | 70 | 0.21 |
| 22 | 5.32 | 0.745 | 2.552 | 0.272 | 1.808 | 2.281 | 47 | 0.27 |
| 23 | 5.48 | 0.288 | 2.780 | 0.397 | 2.492 | 2.383 | 54 | 0.30 |
| 24 | 5.57 | 0.288 | 2.817 | 0.397 | 2.529 | 2.420 | 80 | 0.27 |
| 25 | 5.76 | 0.288 | 3.072 | 0.271 | 2.784 | 2.801 | 63 | 0.23 |
| 26 | 5.82 | 0.398 | 2.202 | 0.000 | 1.805 | 2.202 | 61 | 0.22 |

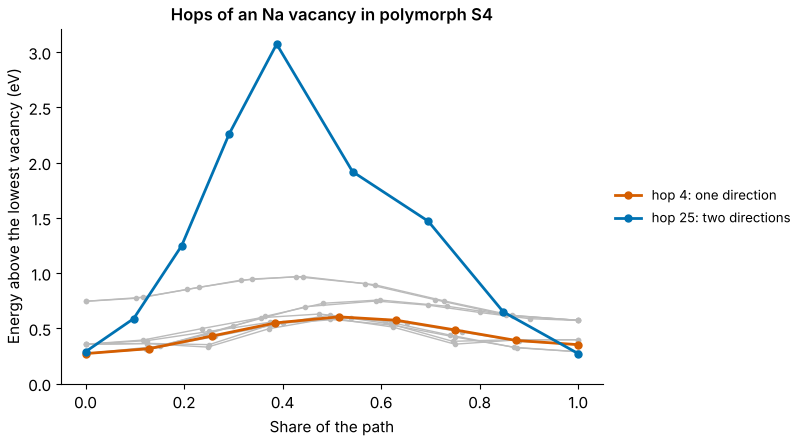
The energy along the ten lowest hops of an Na vacancy in polymorph S4, and 1 more that opens a way across, with a point for each image of the band. The coloured ones are those that first open a way across the crystal.

The ends also give a vacancy's energy on each kind of site. Where the lowest and highest differ, the vacancy can relax in more than one way.

| Atoms | Lowest end (eV) | Highest end (eV) |
| --- | --- | --- |
| 16 | 0.000 | 0.000 |
| 13 | 0.271 | 0.272 |
| 10 | 0.288 | 0.288 |
| 15 | 0.352 | 0.352 |
| 9 | 0.354 | 0.356 |
| 11 | 0.397 | 0.398 |
| 14 | 0.571 | 0.573 |
| 12 | 0.745 | 0.745 |

An easy hop may only rattle a vacancy between two sites. So the hops and their copies under the symmetry were added in order of their saddles, until they joined a site to its own image in another cell. That saddle, measured from the lowest vacancy, is the barrier to crossing the crystal.

| Crosses | Barrier (eV) | Set by hop |
| --- | --- | --- |
| along [1 0 0] | 0.604 | 4 |
| within the (0 0 1) planes | 3.072 | 25 |

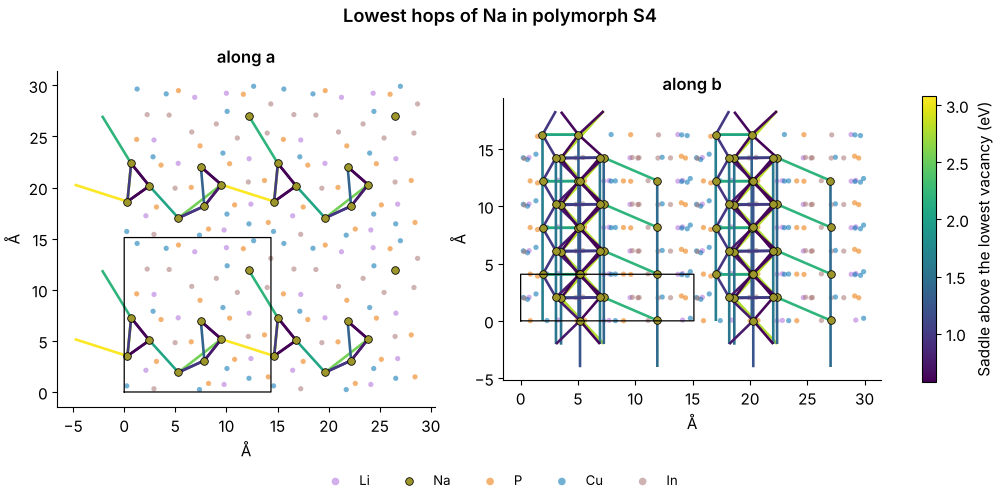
The Na sites of polymorph S4 (outlined) and the hops between them whose saddles lie at most 3.07 eV above the lowest vacancy, drawn as straight lines and coloured by that height. They cross the crystal within the (0 0 1) planes. The black outline is the smallest cell (a, b, c = 4.06, 14.36, 15.11 Å; α, β, γ = 90°, 90°, 90°), whose axes needn't be the conventional cell's. Hops that overlap in projection may lie at different depths.

A vacancy's strain and charge reach its images, so the limiting hops were found again in 4×2×2 cells (768 sites, 16.3 Å wide). The largest of the changes in a hop's forward barrier, its backward barrier and its saddle's height above the band's lowest point is taken as the error, or 0.01 eV if it's less.

| Hop | The band's energies in the larger box (eV) | Forward and back there (eV) | In the first box (eV) |
| --- | --- | --- | --- |
| 4 | 0.000, 0.030, 0.143, 0.268, 0.316, 0.277, 0.191, 0.104, 0.069 | 0.316, 0.247 | 0.332, 0.252 |
| 25 | 0.000, 0.301, 0.976, 1.954, 2.750, 1.647, 1.193, 0.361, -0.016 | 2.750, 2.766 | 2.784, 2.801 |

An Na vacancy crosses the crystal along [1 0 0] over 0.60 ± 0.02 eV and within the (0 0 1) planes over 3.07 ± 0.03 eV. The error is the change in the limiting hop's own barrier in a larger box,
  though a way in more directions may need an earlier row's hop too, and share its error. It leaves out any change in that hop's height above the lowest vacancy, and the potential's own error. No chain of the hops tried crosses it in the third direction.

With no vacancies put in, no diffusion of Na through the framework was resolved in 40 ps at up to 1000 K.

### Hops of an In vacancy

Taking out one In ion leaves a cell of charge -1, by the nominal charges, and that was given to the potential. The box was 3×1×1 cells, with 144 sites and a width of 12.2 Å. All energies are differences at one charge. In P1 the cell's 10 In sites are of 10 kinds, with 71 distinct hops of up to 6.5 Å. The shortest, and any others needed to join the sites, were calculated, 32 in all. A longer hop, or a way through another element's sites, can be easier, so the barriers below are upper bounds in that respect.

For each hop both ends were relaxed, and a band of seven images between them was relaxed with its highest image climbing to the saddle, until no nudged force was over 0.03 eV/Å. Each band follows, with the moving ion's fractional coordinates. Energies are measured from the lowest point of all the bands, which is the vacancy's lowest form and can lie between two sites. A band can settle on a ridge or fail to converge, so those that failed, and those within 0.25 eV of the highest crossing, were tried twice more from other starts. The lowest is kept.

In hop 1 the ends merged: once they were relaxed, no atom differed by 0.5 Å between them. There is then no real hop, since the two sites share one split vacancy, and such a pair counts as joined.

Hop 2 takes the ion from the site of atom 44 in cell [0 0 0] to that of atom 41. At the highest image its neighbours are In at 3.01, Na at 3.03, Na at 3.08, In at 3.10, P at 3.20, Cu at 3.34 Å. The tries that converged had saddles at 0.571, 0.572 and 0.572 eV.

| Path (Å) | x | y | z | Energy (eV) |
| --- | --- | --- | --- | --- |
| 0.00 | 0.498 | 0.987 | 0.690 | 0.094 |
| 0.56 | 0.501 | 0.993 | 0.706 | 0.135 |
| 1.13 | 0.508 | 0.999 | 0.728 | 0.250 |
| 1.69 | 0.518 | 1.006 | 0.757 | 0.449 |
| 2.24 | 0.528 | 1.008 | 0.792 | 0.571 |
| 2.65 | 0.525 | 1.008 | 0.818 | 0.486 |
| 3.04 | 0.516 | 1.007 | 0.841 | 0.347 |
| 3.44 | 0.502 | 1.007 | 0.858 | 0.254 |
| 3.83 | 0.494 | 1.007 | 0.870 | 0.222 |

Hop 3 takes the ion from the site of atom 43 in cell [−1 0 0] to that of atom 42. At the highest image its neighbours are Cu at 2.64, Li at 2.74, In at 3.01, In at 3.03, P at 3.14, In at 3.22 Å. The tries that converged had saddles at 0.190, 0.190 and 0.190 eV.

| Path (Å) | x | y | z | Energy (eV) |
| --- | --- | --- | --- | --- |
| 0.00 | 0.104 | 0.173 | 0.793 | 0.063 |
| 0.43 | 0.142 | 0.188 | 0.788 | 0.089 |
| 0.85 | 0.187 | 0.208 | 0.785 | 0.152 |
| 1.26 | 0.232 | 0.229 | 0.787 | 0.190 |
| 1.59 | 0.269 | 0.245 | 0.789 | 0.152 |
| 1.92 | 0.305 | 0.259 | 0.790 | 0.090 |
| 2.25 | 0.336 | 0.271 | 0.791 | 0.038 |
| 2.58 | 0.360 | 0.279 | 0.791 | 0.008 |
| 2.92 | 0.377 | 0.286 | 0.791 | 0.000 |

Hop 4 takes the ion from the site of atom 43 in cell [0 0 0] to that of atom 42. At the highest image its neighbours are Cu at 2.63, Li at 2.74, In at 3.00, In at 3.02, P at 3.19, In at 3.29 Å. The tries that converged had saddles at 0.200, 0.201 and 0.201 eV.

| Path (Å) | x | y | z | Energy (eV) |
| --- | --- | --- | --- | --- |
| 0.00 | 0.881 | 0.174 | 0.792 | 0.063 |
| 0.28 | 0.857 | 0.181 | 0.791 | 0.070 |
| 0.58 | 0.828 | 0.193 | 0.789 | 0.106 |
| 0.89 | 0.794 | 0.208 | 0.788 | 0.161 |
| 1.21 | 0.759 | 0.224 | 0.789 | 0.200 |
| 1.62 | 0.714 | 0.244 | 0.791 | 0.163 |
| 2.05 | 0.670 | 0.263 | 0.791 | 0.082 |
| 2.48 | 0.634 | 0.276 | 0.792 | 0.021 |
| 2.92 | 0.605 | 0.287 | 0.792 | 0.001 |

Hop 5 takes the ion from the site of atom 47 in cell [0 0 0] to that of atom 44. At the highest image its neighbours are P at 2.89, Li at 3.05, Na at 3.05, Na at 3.05, Li at 3.09, P at 3.34 Å. The tries that converged had saddles at 0.810, 0.810 and 0.811 eV.

| Path (Å) | x | y | z | Energy (eV) |
| --- | --- | --- | --- | --- |
| 0.00 | 0.509 | 0.786 | 0.644 | 0.221 |
| 0.50 | 0.514 | 0.801 | 0.646 | 0.274 |
| 0.99 | 0.518 | 0.824 | 0.646 | 0.448 |
| 1.47 | 0.521 | 0.853 | 0.646 | 0.688 |
| 1.93 | 0.523 | 0.883 | 0.647 | 0.810 |
| 2.46 | 0.514 | 0.917 | 0.653 | 0.647 |
| 2.99 | 0.503 | 0.946 | 0.662 | 0.331 |
| 3.50 | 0.495 | 0.963 | 0.667 | 0.156 |
| 4.01 | 0.489 | 0.972 | 0.667 | 0.111 |

Hop 6 takes the ion from the site of atom 47 in cell [0 0 0] to that of atom 46. At the highest image its neighbours are Cu at 2.56, Cu at 2.60, P at 2.84, P at 3.04, Na at 3.06, Cu at 3.22 Å. The tries that converged had saddles at 0.599, 0.600 and 0.599 eV.

| Path (Å) | x | y | z | Energy (eV) |
| --- | --- | --- | --- | --- |
| 0.00 | 0.444 | 0.759 | 0.648 | 0.489 |
| 0.49 | 0.423 | 0.750 | 0.651 | 0.497 |
| 0.97 | 0.381 | 0.728 | 0.656 | 0.566 |
| 1.43 | 0.332 | 0.704 | 0.662 | 0.599 |
| 1.96 | 0.252 | 0.684 | 0.677 | 0.555 |
| 2.48 | 0.171 | 0.669 | 0.694 | 0.387 |
| 2.98 | 0.106 | 0.654 | 0.711 | 0.203 |
| 3.47 | 0.064 | 0.641 | 0.724 | 0.125 |
| 3.96 | 0.030 | 0.632 | 0.731 | 0.111 |

Hop 7 takes the ion from the site of atom 43 in cell [0 1 0] to that of atom 41. At the highest image its neighbours are Cu at 2.56, In at 2.91, In at 3.09, P at 3.14, In at 3.14, In at 3.20 Å. The tries that converged had saddles at 0.178, 0.178 and 0.179 eV.

| Path (Å) | x | y | z | Energy (eV) |
| --- | --- | --- | --- | --- |
| 0.00 | 0.913 | 1.135 | 0.801 | 0.094 |
| 0.40 | 0.870 | 1.121 | 0.804 | 0.110 |
| 0.80 | 0.822 | 1.106 | 0.809 | 0.147 |
| 1.22 | 0.770 | 1.091 | 0.817 | 0.178 |
| 1.60 | 0.724 | 1.079 | 0.828 | 0.165 |
| 1.99 | 0.675 | 1.066 | 0.839 | 0.113 |
| 2.40 | 0.629 | 1.049 | 0.848 | 0.061 |
| 2.82 | 0.598 | 1.030 | 0.857 | 0.024 |
| 3.24 | 0.571 | 1.013 | 0.864 | 0.000 |

Hop 8 takes the ion from the site of atom 47 in cell [−1 0 0] to that of atom 46. At the highest image its neighbours are Cu at 2.55, Cu at 2.60, P at 2.86, P at 3.01, Na at 3.08, In at 3.23 Å. The tries that converged had saddles at 0.635, 0.634 and 0.635 eV.

| Path (Å) | x | y | z | Energy (eV) |
| --- | --- | --- | --- | --- |
| 0.00 | -0.436 | 0.760 | 0.648 | 0.488 |
| 0.53 | -0.429 | 0.760 | 0.648 | 0.498 |
| 1.05 | -0.416 | 0.752 | 0.650 | 0.505 |
| 1.57 | -0.370 | 0.728 | 0.655 | 0.590 |
| 2.08 | -0.314 | 0.702 | 0.662 | 0.634 |
| 2.73 | -0.215 | 0.680 | 0.681 | 0.560 |
| 3.37 | -0.120 | 0.661 | 0.703 | 0.311 |
| 4.00 | -0.056 | 0.644 | 0.720 | 0.147 |
| 4.63 | -0.010 | 0.631 | 0.731 | 0.111 |

Hop 9 takes the ion from the site of atom 43 in cell [−1 1 0] to that of atom 41. At the highest image its neighbours are Cu at 2.59, In at 2.94, In at 3.06, P at 3.08, In at 3.15, In at 3.17 Å. The tries that converged had saddles at 0.155, 0.154 and 0.153 eV.

| Path (Å) | x | y | z | Energy (eV) |
| --- | --- | --- | --- | --- |
| 0.00 | 0.076 | 1.133 | 0.803 | 0.094 |
| 0.35 | 0.116 | 1.120 | 0.805 | 0.105 |
| 0.72 | 0.157 | 1.107 | 0.810 | 0.130 |
| 1.09 | 0.203 | 1.094 | 0.817 | 0.153 |
| 1.47 | 0.249 | 1.083 | 0.828 | 0.137 |
| 1.87 | 0.299 | 1.071 | 0.839 | 0.082 |
| 2.27 | 0.346 | 1.057 | 0.848 | 0.033 |
| 2.69 | 0.380 | 1.039 | 0.856 | 0.010 |
| 3.11 | 0.410 | 1.021 | 0.862 | 0.000 |

Hop 10 takes the ion from the site of atom 48 in cell [0 0 0] to that of atom 46. At the highest image its neighbours are P at 2.52, Cu at 2.62, Li at 3.06, In at 3.10, In at 3.22, In at 3.37 Å. The tries that converged had saddles at 0.605, 0.606 and 0.605 eV.

| Path (Å) | x | y | z | Energy (eV) |
| --- | --- | --- | --- | --- |
| 0.00 | 0.463 | 0.496 | 0.703 | 0.488 |
| 0.60 | 0.427 | 0.514 | 0.716 | 0.494 |
| 1.20 | 0.368 | 0.529 | 0.725 | 0.535 |
| 1.80 | 0.272 | 0.548 | 0.738 | 0.605 |
| 2.40 | 0.179 | 0.573 | 0.742 | 0.534 |
| 3.01 | 0.086 | 0.600 | 0.741 | 0.302 |
| 3.62 | 0.034 | 0.617 | 0.739 | 0.193 |
| 4.23 | 0.025 | 0.620 | 0.739 | 0.124 |
| 4.84 | 0.018 | 0.622 | 0.739 | 0.063 |

Hop 11 takes the ion from the site of atom 48 in cell [−1 0 0] to that of atom 46. At the highest image its neighbours are P at 2.52, Cu at 2.61, Li at 3.06, In at 3.10, In at 3.21, In at 3.39 Å. The tries that converged had saddles at 0.599, 0.599 and 0.598 eV.

| Path (Å) | x | y | z | Energy (eV) |
| --- | --- | --- | --- | --- |
| 0.00 | -0.430 | 0.511 | 0.714 | 0.488 |
| 0.66 | -0.369 | 0.526 | 0.724 | 0.515 |
| 1.33 | -0.264 | 0.548 | 0.736 | 0.598 |
| 1.81 | -0.188 | 0.567 | 0.740 | 0.564 |
| 2.29 | -0.110 | 0.589 | 0.741 | 0.405 |
| 2.79 | -0.041 | 0.609 | 0.739 | 0.235 |
| 3.30 | -0.015 | 0.617 | 0.739 | 0.185 |
| 3.83 | -0.008 | 0.620 | 0.740 | 0.117 |
| 4.36 | -0.003 | 0.622 | 0.739 | 0.064 |

Hop 12 takes the ion from the site of atom 42 in cell [0 0 −1] to that of atom 39. At the highest image its neighbours are Cu at 2.60, Cu at 2.60, P at 2.62, In at 2.82, In at 2.83, Cu at 3.14 Å. The tries that converged had saddles at 1.149, 1.149 and 1.150 eV.

| Path (Å) | x | y | z | Energy (eV) |
| --- | --- | --- | --- | --- |
| 0.00 | 0.495 | 0.310 | -0.200 | 0.251 |
| 0.73 | 0.496 | 0.285 | -0.189 | 0.416 |
| 1.43 | 0.496 | 0.252 | -0.167 | 0.885 |
| 2.14 | 0.495 | 0.218 | -0.137 | 1.149 |
| 2.87 | 0.490 | 0.195 | -0.102 | 0.997 |
| 3.58 | 0.488 | 0.190 | -0.066 | 0.784 |
| 4.28 | 0.487 | 0.197 | -0.031 | 0.520 |
| 4.97 | 0.488 | 0.206 | 0.000 | 0.200 |
| 5.64 | 0.488 | 0.211 | 0.016 | 0.063 |

Hop 13 takes the ion from the site of atom 44 in cell [0 −1 0] to that of atom 43. At the highest image its neighbours are P at 2.48, In at 2.71, Li at 2.84, In at 2.99, In at 3.21, P at 3.31 Å. The tries that converged had saddles at 1.093, 1.093 and 1.097 eV.

| Path (Å) | x | y | z | Energy (eV) |
| --- | --- | --- | --- | --- |
| 0.00 | 0.517 | -0.023 | 0.678 | 0.000 |
| 0.67 | 0.530 | -0.006 | 0.688 | 0.112 |
| 1.36 | 0.563 | 0.027 | 0.704 | 0.521 |
| 2.06 | 0.618 | 0.065 | 0.722 | 0.900 |
| 2.78 | 0.721 | 0.092 | 0.744 | 1.093 |
| 3.37 | 0.813 | 0.106 | 0.763 | 0.924 |
| 3.97 | 0.894 | 0.120 | 0.780 | 0.551 |
| 4.58 | 0.952 | 0.137 | 0.790 | 0.297 |
| 5.21 | 0.987 | 0.150 | 0.793 | 0.221 |

Hop 14 takes the ion from the site of atom 41 in cell [0 −1 −1] to that of atom 39. At the highest image its neighbours are Cu at 2.54, Cu at 2.55, Cu at 2.60, In at 2.86, In at 2.89, Cu at 3.05 Å. The tries that converged had saddles at 0.868, 0.868 and 0.868 eV.

| Path (Å) | x | y | z | Energy (eV) |
| --- | --- | --- | --- | --- |
| 0.00 | 0.490 | 0.002 | -0.132 | 0.254 |
| 0.80 | 0.481 | 0.035 | -0.133 | 0.427 |
| 1.58 | 0.480 | 0.079 | -0.128 | 0.710 |
| 2.36 | 0.482 | 0.122 | -0.108 | 0.868 |
| 3.10 | 0.484 | 0.154 | -0.075 | 0.695 |
| 3.85 | 0.486 | 0.173 | -0.040 | 0.453 |
| 4.62 | 0.486 | 0.188 | -0.004 | 0.251 |
| 5.40 | 0.485 | 0.195 | 0.016 | 0.148 |
| 6.18 | 0.485 | 0.196 | 0.019 | 0.094 |

Hop 15 takes the ion from the site of atom 44 in cell [1 −1 0] to that of atom 43. At the highest image its neighbours are P at 2.47, In at 2.71, Li at 2.83, In at 3.00, In at 3.19, P at 3.30 Å. The tries that converged had saddles at 1.099, 1.099 and 1.099 eV.

| Path (Å) | x | y | z | Energy (eV) |
| --- | --- | --- | --- | --- |
| 0.00 | 1.480 | -0.023 | 0.678 | 0.000 |
| 0.66 | 1.465 | -0.007 | 0.687 | 0.103 |
| 1.34 | 1.429 | 0.024 | 0.703 | 0.514 |
| 2.03 | 1.374 | 0.061 | 0.721 | 0.914 |
| 2.72 | 1.276 | 0.087 | 0.743 | 1.099 |
| 3.36 | 1.179 | 0.100 | 0.764 | 0.907 |
| 4.00 | 1.094 | 0.117 | 0.782 | 0.534 |
| 4.65 | 1.034 | 0.136 | 0.791 | 0.297 |
| 5.32 | 0.997 | 0.150 | 0.794 | 0.222 |

Hop 16 takes the ion from the site of atom 43 in cell [−1 0 −1] to that of atom 39. At the highest image its neighbours are Cu at 2.49, Cu at 2.56, In at 2.84, In at 2.85, In at 3.05, Cu at 3.10 Å. The tries that converged had saddles at 1.111, 1.111 and 1.111 eV.

| Path (Å) | x | y | z | Energy (eV) |
| --- | --- | --- | --- | --- |
| 0.00 | 0.003 | 0.156 | -0.201 | 0.252 |
| 0.81 | 0.096 | 0.155 | -0.189 | 0.458 |
| 1.61 | 0.198 | 0.160 | -0.160 | 0.887 |
| 2.42 | 0.327 | 0.163 | -0.126 | 1.111 |
| 3.20 | 0.422 | 0.171 | -0.088 | 0.911 |
| 3.99 | 0.465 | 0.181 | -0.052 | 0.594 |
| 4.78 | 0.485 | 0.193 | -0.013 | 0.288 |
| 5.59 | 0.493 | 0.204 | 0.017 | 0.040 |
| 6.42 | 0.494 | 0.205 | 0.023 | 0.001 |

Hop 17 takes the ion from the site of atom 43 in cell [0 0 −1] to that of atom 39. At the highest image its neighbours are Cu at 2.52, Cu at 2.53, In at 2.87, In at 2.87, In at 2.99, P at 3.05 Å. The tries that converged had saddles at 1.149, 1.151 and 1.149 eV.

| Path (Å) | x | y | z | Energy (eV) |
| --- | --- | --- | --- | --- |
| 0.00 | 0.982 | 0.156 | -0.201 | 0.251 |
| 0.87 | 0.880 | 0.162 | -0.188 | 0.507 |
| 1.73 | 0.772 | 0.173 | -0.159 | 0.917 |
| 2.57 | 0.632 | 0.177 | -0.125 | 1.149 |
| 3.38 | 0.541 | 0.176 | -0.086 | 0.894 |
| 4.17 | 0.503 | 0.181 | -0.050 | 0.544 |
| 4.95 | 0.486 | 0.192 | -0.013 | 0.264 |
| 5.74 | 0.479 | 0.203 | 0.017 | 0.039 |
| 6.55 | 0.477 | 0.205 | 0.022 | 0.000 |

Hop 19 takes the ion from the site of atom 39 in cell [−1 0 0] to that of atom 39. At the highest image its neighbours are Cu at 2.61, Cu at 2.67, Li at 2.71, P at 2.80, P at 2.84, P at 2.93 Å. The tries that converged had saddles at 1.822, 1.733 and 1.815 eV.

| Path (Å) | x | y | z | Energy (eV) |
| --- | --- | --- | --- | --- |
| 0.00 | -0.497 | 0.201 | 0.018 | 0.252 |
| 1.02 | -0.474 | 0.202 | 0.017 | 0.291 |
| 2.04 | -0.361 | 0.203 | 0.031 | 0.826 |
| 3.07 | -0.197 | 0.197 | 0.053 | 1.574 |
| 4.11 | -0.007 | 0.193 | 0.076 | 1.733 |
| 5.16 | 0.191 | 0.198 | 0.053 | 1.569 |
| 6.23 | 0.358 | 0.202 | 0.031 | 0.780 |
| 7.32 | 0.459 | 0.203 | 0.014 | 0.277 |
| 8.43 | 0.471 | 0.201 | 0.018 | 0.251 |

Hop 20 takes the ion from the site of atom 41 in cell [−1 0 0] to that of atom 41. At the highest image its neighbours are Cu at 2.53, Na at 2.74, Cu at 2.78, In at 2.84, In at 2.97, In at 3.00 Å. The tries that converged had saddles at 1.289, 1.289 and 1.289 eV.

| Path (Å) | x | y | z | Energy (eV) |
| --- | --- | --- | --- | --- |
| 0.00 | -0.507 | 1.004 | 0.866 | 0.094 |
| 0.81 | -0.447 | 0.998 | 0.863 | 0.211 |
| 1.62 | -0.322 | 0.992 | 0.858 | 0.578 |
| 2.43 | -0.158 | 0.992 | 0.850 | 1.085 |
| 3.23 | 0.013 | 0.997 | 0.845 | 1.289 |
| 3.98 | 0.174 | 1.000 | 0.848 | 1.082 |
| 4.72 | 0.326 | 1.004 | 0.855 | 0.604 |
| 5.46 | 0.439 | 1.005 | 0.861 | 0.204 |
| 6.20 | 0.492 | 1.004 | 0.865 | 0.094 |

Hop 21 takes the ion from the site of atom 42 in cell [−1 0 0] to that of atom 42. At the highest image its neighbours are Cu at 2.60, In at 2.81, In at 2.87, In at 2.95, Li at 3.02, P at 3.07 Å. The tries that converged had saddles at 0.995, 0.995 and 0.995 eV.

| Path (Å) | x | y | z | Energy (eV) |
| --- | --- | --- | --- | --- |
| 0.00 | -0.486 | 0.299 | 0.793 | 0.063 |
| 0.69 | -0.390 | 0.304 | 0.788 | 0.216 |
| 1.38 | -0.250 | 0.319 | 0.782 | 0.640 |
| 2.05 | -0.106 | 0.330 | 0.777 | 0.907 |
| 2.72 | 0.031 | 0.332 | 0.774 | 0.995 |
| 3.43 | 0.180 | 0.327 | 0.780 | 0.881 |
| 4.13 | 0.315 | 0.316 | 0.785 | 0.572 |
| 4.82 | 0.411 | 0.306 | 0.789 | 0.209 |
| 5.51 | 0.474 | 0.299 | 0.793 | 0.064 |

Hop 22 takes the ion from the site of atom 43 in cell [−1 0 0] to that of atom 43. At the highest image its neighbours are In at 2.73, In at 2.75, Cu at 2.85, Cu at 2.91, In at 3.04, Cu at 3.04 Å. The tries that converged had saddles at 1.618, 1.617 and 1.617 eV.

| Path (Å) | x | y | z | Energy (eV) |
| --- | --- | --- | --- | --- |
| 0.00 | 0.039 | 0.158 | 0.794 | 0.001 |
| 0.81 | 0.088 | 0.146 | 0.799 | 0.186 |
| 1.62 | 0.177 | 0.135 | 0.810 | 0.779 |
| 2.41 | 0.304 | 0.140 | 0.829 | 1.366 |
| 3.21 | 0.464 | 0.153 | 0.840 | 1.617 |
| 4.02 | 0.627 | 0.163 | 0.829 | 1.372 |
| 4.81 | 0.769 | 0.166 | 0.811 | 0.745 |
| 5.58 | 0.873 | 0.162 | 0.795 | 0.174 |
| 6.36 | 0.950 | 0.159 | 0.793 | 0.000 |

Hop 23 takes the ion from the site of atom 44 in cell [−1 0 0] to that of atom 44. At the highest image its neighbours are P at 2.47, Na at 2.74, Li at 3.05, In at 3.05, In at 3.13, In at 3.16 Å. The tries that converged had saddles at 1.159, 1.157 and 1.158 eV.

| Path (Å) | x | y | z | Energy (eV) |
| --- | --- | --- | --- | --- |
| 0.00 | -0.504 | 0.976 | 0.676 | 0.222 |
| 0.75 | -0.440 | 0.972 | 0.675 | 0.347 |
| 1.50 | -0.318 | 0.960 | 0.675 | 0.783 |
| 2.24 | -0.163 | 0.948 | 0.676 | 1.109 |
| 2.97 | -0.003 | 0.944 | 0.676 | 1.157 |
| 3.71 | 0.156 | 0.949 | 0.676 | 1.109 |
| 4.45 | 0.314 | 0.962 | 0.675 | 0.769 |
| 5.21 | 0.435 | 0.973 | 0.675 | 0.334 |
| 5.98 | 0.494 | 0.976 | 0.676 | 0.221 |

Hop 24 takes the ion from the site of atom 45 in cell [−1 0 0] to that of atom 45. At the highest image its neighbours are P at 2.40, P at 2.58, P at 2.65, Li at 2.76, Na at 2.91, Li at 2.98 Å. The tries that converged had saddles at 2.857, 2.857 and 2.860 eV.

| Path (Å) | x | y | z | Energy (eV) |
| --- | --- | --- | --- | --- |
| 0.00 | -0.480 | 0.852 | 0.361 | 0.596 |
| 0.99 | -0.438 | 0.850 | 0.366 | 0.893 |
| 2.00 | -0.349 | 0.845 | 0.374 | 1.655 |
| 3.00 | -0.157 | 0.831 | 0.392 | 2.756 |
| 4.01 | 0.034 | 0.824 | 0.416 | 2.857 |
| 4.94 | 0.221 | 0.835 | 0.394 | 2.627 |
| 5.88 | 0.390 | 0.847 | 0.376 | 1.471 |
| 6.81 | 0.458 | 0.851 | 0.367 | 0.840 |
| 7.73 | 0.493 | 0.852 | 0.360 | 0.596 |

Hop 26 takes the ion from the site of atom 47 in cell [−1 0 0] to that of atom 47. At the highest image its neighbours are Li at 2.52, Cu at 2.58, Na at 2.78, In at 2.95, In at 3.08, In at 3.16 Å. The tries that converged had saddles at 1.442, 1.437 and 1.438 eV.

| Path (Å) | x | y | z | Energy (eV) |
| --- | --- | --- | --- | --- |
| 0.00 | -0.475 | 0.771 | 0.643 | 0.111 |
| 0.73 | -0.417 | 0.777 | 0.643 | 0.218 |
| 1.44 | -0.294 | 0.788 | 0.640 | 0.648 |
| 2.15 | -0.146 | 0.800 | 0.637 | 1.168 |
| 2.85 | 0.012 | 0.804 | 0.636 | 1.437 |
| 3.57 | 0.173 | 0.797 | 0.637 | 1.170 |
| 4.27 | 0.319 | 0.786 | 0.640 | 0.625 |
| 4.96 | 0.435 | 0.776 | 0.642 | 0.204 |
| 5.63 | 0.490 | 0.771 | 0.642 | 0.111 |

Hop 27 takes the ion from the site of atom 48 in cell [−1 0 0] to that of atom 48. At the highest image its neighbours are P at 2.42, In at 2.83, In at 2.84, In at 3.02, Li at 3.22, Li at 3.39 Å. The tries that converged had saddles at 1.293, 1.293 and 1.293 eV.

| Path (Å) | x | y | z | Energy (eV) |
| --- | --- | --- | --- | --- |
| 0.00 | -0.497 | 0.447 | 0.677 | 0.063 |
| 1.00 | -0.480 | 0.446 | 0.673 | 0.184 |
| 1.99 | -0.376 | 0.442 | 0.676 | 0.480 |
| 2.98 | -0.168 | 0.425 | 0.694 | 1.199 |
| 3.96 | 0.002 | 0.418 | 0.702 | 1.293 |
| 4.92 | 0.172 | 0.425 | 0.694 | 1.201 |
| 5.89 | 0.378 | 0.441 | 0.676 | 0.481 |
| 6.87 | 0.481 | 0.446 | 0.673 | 0.185 |
| 7.86 | 0.499 | 0.446 | 0.676 | 0.063 |

Hop 28 takes the ion from the site of atom 47 in cell [0 0 0] to that of atom 45. At the highest image its neighbours are P at 2.41, Li at 2.60, Cu at 2.77, Li at 2.81, In at 2.84, Na at 3.15 Å. The tries that converged had saddles at 2.216, 2.216 and 2.215 eV.

| Path (Å) | x | y | z | Energy (eV) |
| --- | --- | --- | --- | --- |
| 0.00 | 0.505 | 0.767 | 0.644 | 0.595 |
| 0.80 | 0.490 | 0.778 | 0.637 | 0.787 |
| 1.59 | 0.447 | 0.799 | 0.616 | 1.365 |
| 2.38 | 0.392 | 0.825 | 0.586 | 1.971 |
| 3.16 | 0.354 | 0.848 | 0.550 | 2.215 |
| 4.27 | 0.417 | 0.871 | 0.498 | 1.947 |
| 5.35 | 0.479 | 0.871 | 0.443 | 1.433 |
| 6.42 | 0.497 | 0.852 | 0.388 | 0.532 |
| 7.48 | 0.509 | 0.842 | 0.362 | 0.111 |

Hop 29 takes the ion from the site of atom 48 in cell [0 0 0] to that of atom 47. At the highest image its neighbours are P at 2.58, P at 2.59, Cu at 2.65, In at 2.87, In at 2.88, Cu at 2.96 Å. The tries that converged had saddles at 1.304, 1.303 and 1.303 eV.

| Path (Å) | x | y | z | Energy (eV) |
| --- | --- | --- | --- | --- |
| 0.00 | 0.503 | 0.455 | 0.676 | 0.110 |
| 0.79 | 0.504 | 0.480 | 0.693 | 0.174 |
| 1.59 | 0.504 | 0.505 | 0.698 | 0.376 |
| 2.40 | 0.505 | 0.543 | 0.685 | 0.932 |
| 3.23 | 0.507 | 0.592 | 0.664 | 1.303 |
| 4.21 | 0.507 | 0.649 | 0.653 | 1.170 |
| 5.20 | 0.508 | 0.709 | 0.652 | 0.743 |
| 6.21 | 0.508 | 0.757 | 0.649 | 0.215 |
| 7.23 | 0.508 | 0.768 | 0.647 | 0.062 |

Hop 30 takes the ion from the site of atom 42 in cell [0 1 0] to that of atom 41. At the highest image its neighbours are In at 2.78, In at 2.81, Cu at 2.82, Cu at 2.87, In at 2.90, Cu at 2.95 Å. The tries that converged had saddles at 1.571, 1.571 and 1.571 eV.

| Path (Å) | x | y | z | Energy (eV) |
| --- | --- | --- | --- | --- |
| 0.00 | 0.491 | 1.306 | 0.791 | 0.094 |
| 0.83 | 0.496 | 1.296 | 0.794 | 0.197 |
| 1.65 | 0.498 | 1.269 | 0.803 | 0.582 |
| 2.44 | 0.498 | 1.229 | 0.822 | 1.250 |
| 3.24 | 0.494 | 1.183 | 0.844 | 1.571 |
| 4.20 | 0.485 | 1.122 | 0.856 | 1.276 |
| 5.16 | 0.479 | 1.068 | 0.857 | 0.722 |
| 6.10 | 0.481 | 1.025 | 0.862 | 0.291 |
| 7.03 | 0.497 | 1.000 | 0.868 | 0.063 |

Hop 31 takes the ion from the site of atom 40 in cell [0 0 0] to that of atom 39. At the highest image its neighbours are P at 2.42, P at 2.75, Cu at 2.81, Na at 2.85, Na at 2.85, Na at 3.10 Å. The tries that converged had saddles at 3.146, 3.144 and 3.145 eV.

| Path (Å) | x | y | z | Energy (eV) |
| --- | --- | --- | --- | --- |
| 0.00 | 0.499 | 0.349 | 0.332 | 0.252 |
| 1.13 | 0.499 | 0.350 | 0.326 | 0.286 |
| 2.27 | 0.499 | 0.357 | 0.296 | 0.605 |
| 3.43 | 0.498 | 0.363 | 0.247 | 1.542 |
| 4.60 | 0.498 | 0.363 | 0.189 | 2.646 |
| 5.80 | 0.498 | 0.339 | 0.130 | 3.144 |
| 7.09 | 0.496 | 0.286 | 0.071 | 2.547 |
| 8.39 | 0.493 | 0.230 | 0.028 | 1.002 |
| 9.70 | 0.484 | 0.200 | 0.016 | 0.459 |

Hop 32 takes the ion from the site of atom 48 in cell [0 0 0] to that of atom 40. At the highest image its neighbours are P at 2.48, P at 2.48, P at 2.49, Li at 2.86, Li at 2.87, Na at 3.04 Å. The tries that converged had saddles at 2.541 and 2.541 eV.

| Path (Å) | x | y | z | Energy (eV) |
| --- | --- | --- | --- | --- |
| 0.00 | 0.500 | 0.407 | 0.632 | 0.459 |
| 2.21 | 0.501 | 0.406 | 0.628 | 1.001 |
| 4.41 | 0.501 | 0.410 | 0.624 | 1.556 |
| 6.62 | 0.501 | 0.411 | 0.622 | 0.715 |
| 8.82 | 0.503 | 0.438 | 0.545 | 1.928 |
| 11.02 | 0.506 | 0.458 | 0.448 | 2.198 |
| 13.22 | 0.505 | 0.394 | 0.385 | 2.541 |
| 15.79 | 0.501 | 0.352 | 0.335 | 2.010 |
| 18.36 | 0.500 | 0.348 | 0.319 | 0.063 |

A hop's forward barrier is its saddle less its start, and its backward one the saddle less its end. The last column is the furthest that any other atom ends from where it began, which is large when the hop rearranges its surroundings.

| Hop | Length (Å) | Start (eV) | Saddle (eV) | End (eV) | Forward (eV) | Back (eV) | Steps | Others move (Å) |
| --- | --- | --- | --- | --- | --- | --- | --- | --- |
| 1 | 2.76 | 0.063 | ends merged | 0.063 |  |  |  | 0.03 |
| 2 | 2.87 | 0.094 | 0.571 | 0.222 | 0.477 | 0.349 | 71 | 0.50 |
| 3 | 2.96 | 0.063 | 0.190 | 0.000 | 0.126 | 0.190 | 49 | 0.58 |
| 4 | 2.96 | 0.063 | 0.200 | 0.001 | 0.137 | 0.200 | 49 | 0.59 |
| 5 | 2.96 | 0.221 | 0.810 | 0.111 | 0.589 | 0.699 | 43 | 0.58 |
| 6 | 3.19 | 0.489 | 0.599 | 0.111 | 0.111 | 0.488 | 43 | 0.72 |
| 7 | 3.19 | 0.094 | 0.178 | 0.000 | 0.084 | 0.177 | 46 | 0.55 |
| 8 | 3.21 | 0.488 | 0.634 | 0.111 | 0.146 | 0.524 | 75 | 1.01 |
| 9 | 3.24 | 0.094 | 0.153 | 0.000 | 0.059 | 0.153 | 43 | 0.56 |
| 10 | 3.24 | 0.488 | 0.605 | 0.063 | 0.117 | 0.542 | 48 | 1.97 |
| 11 | 3.25 | 0.488 | 0.598 | 0.064 | 0.110 | 0.534 | 48 | 1.87 |
| 12 | 3.75 | 0.251 | 1.149 | 0.063 | 0.898 | 1.086 | 53 | 0.66 |
| 13 | 3.75 | 0.000 | 1.093 | 0.221 | 1.093 | 0.872 | 63 | 0.61 |
| 14 | 3.75 | 0.254 | 0.868 | 0.094 | 0.614 | 0.774 | 54 | 0.93 |
| 15 | 3.79 | 0.000 | 1.099 | 0.222 | 1.098 | 0.876 | 64 | 0.62 |
| 16 | 4.00 | 0.252 | 1.111 | 0.001 | 0.859 | 1.110 | 108 | 0.74 |
| 17 | 4.03 | 0.251 | 1.149 | 0.000 | 0.897 | 1.149 | 69 | 0.74 |
| 18 | 4.06 | did not converge |  |  |  |  |  |  |
| 19 | 4.06 | 0.252 | 1.733 | 0.251 | 1.481 | 1.481 | 101 | 0.80 |
| 20 | 4.06 | 0.094 | 1.289 | 0.094 | 1.195 | 1.194 | 54 | 0.66 |
| 21 | 4.06 | 0.063 | 0.995 | 0.064 | 0.932 | 0.931 | 80 | 0.90 |
| 22 | 4.06 | 0.001 | 1.617 | 0.000 | 1.616 | 1.617 | 55 | 0.94 |
| 23 | 4.06 | 0.222 | 1.157 | 0.221 | 0.936 | 0.936 | 44 | 0.52 |
| 24 | 4.06 | 0.596 | 2.857 | 0.596 | 2.261 | 2.261 | 72 | 0.79 |
| 25 | 4.06 | did not converge |  |  |  |  |  |  |
| 26 | 4.06 | 0.111 | 1.437 | 0.111 | 1.326 | 1.326 | 63 | 0.59 |
| 27 | 4.06 | 0.063 | 1.293 | 0.063 | 1.230 | 1.230 | 63 | 2.22 |
| 28 | 4.44 | 0.595 | 2.215 | 0.111 | 1.620 | 2.104 | 131 | 0.67 |
| 29 | 4.50 | 0.110 | 1.303 | 0.062 | 1.193 | 1.241 | 76 | 2.12 |
| 30 | 4.54 | 0.094 | 1.571 | 0.063 | 1.477 | 1.508 | 65 | 0.85 |
| 31 | 4.96 | 0.252 | 3.144 | 0.459 | 2.892 | 2.685 | 98 | 1.33 |
| 32 | 5.74 | 0.459 | 2.541 | 0.063 | 2.082 | 2.477 | 258 | 2.05 |

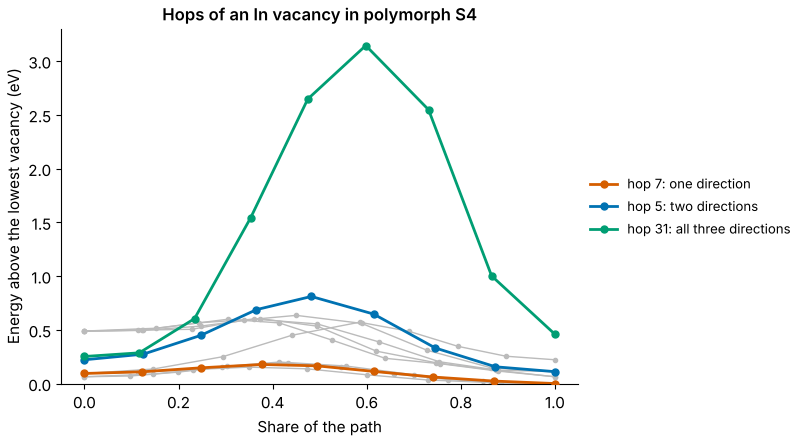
The energy along the ten lowest hops of an In vacancy in polymorph S4, and 1 more that opens a way across, with a point for each image of the band. Those whose ends merged are left out. The coloured ones are those that first open a way across the crystal.

The ends also give a vacancy's energy on each kind of site. Where the lowest and highest differ, the vacancy can relax in more than one way.

| Atoms | Lowest end (eV) | Highest end (eV) |
| --- | --- | --- |
| 43 | 0.000 | 0.001 |
| 48 | 0.062 | 0.064 |
| 42 | 0.063 | 0.064 |
| 41 | 0.094 | 0.094 |
| 47 | 0.110 | 0.111 |
| 44 | 0.221 | 0.222 |
| 39 | 0.251 | 0.254 |
| 40 | 0.459 | 0.459 |
| 46 | 0.488 | 0.489 |
| 45 | 0.595 | 0.596 |

An easy hop may only rattle a vacancy between two sites. So the hops and their copies under the symmetry were added in order of their saddles, until they joined a site to its own image in another cell. That saddle, measured from the lowest vacancy, is the barrier to crossing the crystal.

| Crosses | Barrier (eV) | Set by hop |
| --- | --- | --- |
| along [1 0 0] | 0.178 | 7 |
| within the (0 0 1) planes | 0.810 | 5 |
| in all three directions | 3.144 | 31 |

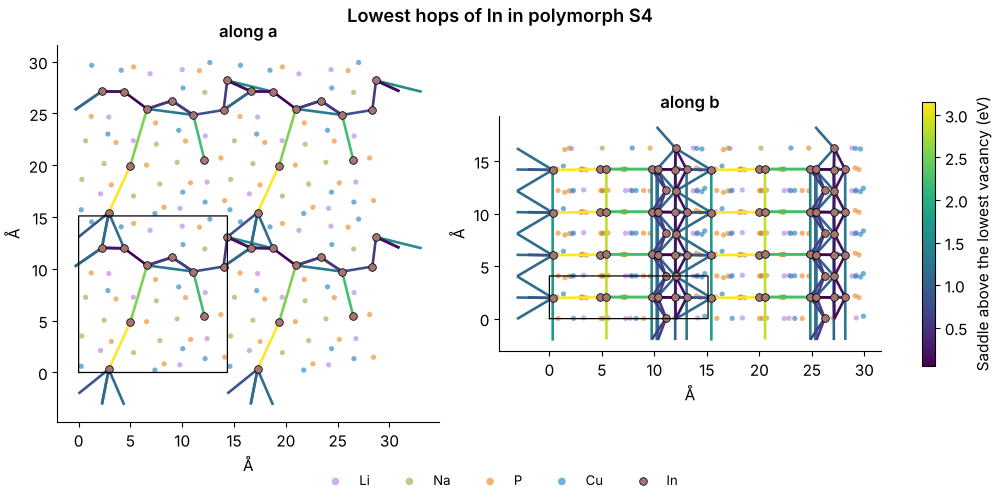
The In sites of polymorph S4 (outlined) and the hops between them whose saddles lie at most 3.14 eV above the lowest vacancy, drawn as straight lines and coloured by that height. They cross the crystal in all three directions. The black outline is the smallest cell (a, b, c = 4.06, 14.36, 15.11 Å; α, β, γ = 90°, 90°, 90°), whose axes needn't be the conventional cell's. Hops that overlap in projection may lie at different depths. Some lines join two sites that share one split vacancy.

A vacancy's strain and charge reach its images, so the limiting hops were found again in 4×2×2 cells (768 sites, 16.3 Å wide). The largest of the changes in a hop's forward barrier, its backward barrier and its saddle's height above the band's lowest point is taken as the error, or 0.01 eV if it's less.

| Hop | The band's energies in the larger box (eV) | Forward and back there (eV) | In the first box (eV) |
| --- | --- | --- | --- |
| 5 | 0.000, 0.044, 0.207, 0.443, 0.557, 0.381, 0.079, -0.084, -0.125 | 0.557, 0.682 | 0.589, 0.699 |
| 7 | 0.000, 0.016, 0.050, 0.071, 0.043, -0.014, -0.065, -0.106, -0.128 | 0.071, 0.199 | 0.084, 0.177 |
| 31 | 0.000, 0.065, 0.660, 2.103, 2.745, 2.503, 1.328, 0.458, 0.159 | 2.745, 2.585 | 2.892, 2.685 |

An In vacancy crosses the crystal along [1 0 0] over 0.18 ± 0.02 eV, within the (0 0 1) planes over 0.81 ± 0.03 eV and in all three directions over 3.14 ± 0.15 eV. The error is the change in the limiting hop's own barrier in a larger box,
  though a way in more directions may need an earlier row's hop too, and share its error. It leaves out any change in that hop's height above the lowest vacancy, and the potential's own error. Of the 32 bands, 2 did not converge and are left out, so an easier way may exist.

With no vacancies put in, no diffusion of In through the framework was resolved in 40 ps at up to 1000 K.

### Hops of a Cu vacancy

Taking out one Cu ion leaves a cell of charge -1, by the nominal charges, and that was given to the potential. The box was 3×1×1 cells, with 144 sites and a width of 12.2 Å. All energies are differences at one charge. In P1 the cell's 10 Cu sites are of 10 kinds, with 71 distinct hops of up to 6.5 Å. The shortest, and any others needed to join the sites, were calculated, 33 in all. A longer hop, or a way through another element's sites, can be easier, so the barriers below are upper bounds in that respect.

For each hop both ends were relaxed, and a band of seven images between them was relaxed with its highest image climbing to the saddle, until no nudged force was over 0.03 eV/Å. Each band follows, with the moving ion's fractional coordinates. Energies are measured from the lowest point of all the bands, which is the vacancy's lowest form and can lie between two sites. A band can settle on a ridge or fail to converge, so those that failed, and those within 0.25 eV of the highest crossing, were tried twice more from other starts. The lowest is kept.

Hop 1 takes the ion from the site of atom 35 in cell [1 0 1] to that of atom 32. At the highest image its neighbours are P at 2.26, In at 2.54, In at 2.56, Cu at 2.62, Li at 2.80, Cu at 2.81 Å. The tries that converged had saddles at 1.396, 1.395 and 1.394 eV.

| Path (Å) | x | y | z | Energy (eV) |
| --- | --- | --- | --- | --- |
| 0.00 | 1.444 | 0.019 | 1.039 | 0.993 |
| 0.71 | 1.398 | 0.031 | 1.024 | 1.104 |
| 1.42 | 1.281 | 0.049 | 0.998 | 1.394 |
| 1.76 | 1.217 | 0.057 | 0.988 | 1.298 |
| 2.08 | 1.153 | 0.064 | 0.980 | 1.055 |
| 2.39 | 1.093 | 0.070 | 0.974 | 0.774 |
| 2.69 | 1.040 | 0.075 | 0.969 | 0.550 |
| 3.00 | 1.004 | 0.079 | 0.966 | 0.433 |
| 3.31 | 0.983 | 0.083 | 0.964 | 0.406 |

Hop 2 takes the ion from the site of atom 35 in cell [0 1 0] to that of atom 34. At the highest image its neighbours are P at 2.28, P at 2.35, Cu at 2.45, P at 2.48, Cu at 2.52, In at 2.94 Å. The tries that converged had saddles at 0.609, 0.609 and 0.608 eV.

| Path (Å) | x | y | z | Energy (eV) |
| --- | --- | --- | --- | --- |
| 0.00 | 0.479 | 1.005 | 0.039 | 0.436 |
| 0.40 | 0.493 | 0.987 | 0.038 | 0.453 |
| 0.78 | 0.498 | 0.963 | 0.039 | 0.528 |
| 1.16 | 0.500 | 0.940 | 0.044 | 0.587 |
| 1.54 | 0.499 | 0.919 | 0.053 | 0.608 |
| 1.82 | 0.498 | 0.904 | 0.063 | 0.591 |
| 2.11 | 0.498 | 0.891 | 0.074 | 0.525 |
| 2.40 | 0.498 | 0.879 | 0.084 | 0.430 |
| 2.67 | 0.504 | 0.872 | 0.089 | 0.407 |

Hop 3 takes the ion from the site of atom 34 in cell [−1 0 1] to that of atom 33. At the highest image its neighbours are P at 2.27, P at 2.28, Cu at 2.57, Li at 2.57, Cu at 2.65, Cu at 2.76 Å. The tries that converged had saddles at 0.740, 0.741 and 0.740 eV.

| Path (Å) | x | y | z | Energy (eV) |
| --- | --- | --- | --- | --- |
| 0.00 | -0.349 | 0.844 | 1.077 | 0.660 |
| 0.39 | -0.296 | 0.844 | 1.063 | 0.698 |
| 0.79 | -0.243 | 0.848 | 1.046 | 0.740 |
| 1.22 | -0.189 | 0.854 | 1.026 | 0.691 |
| 1.65 | -0.133 | 0.861 | 1.007 | 0.596 |
| 2.06 | -0.075 | 0.869 | 0.990 | 0.491 |
| 2.47 | -0.028 | 0.878 | 0.979 | 0.446 |
| 2.87 | -0.004 | 0.879 | 0.981 | 0.434 |
| 3.27 | 0.021 | 0.877 | 0.985 | 0.435 |

Hop 4 takes the ion from the site of atom 35 in cell [0 0 1] to that of atom 32. At the highest image its neighbours are P at 2.24, In at 2.55, In at 2.55, Cu at 2.68, Li at 2.80, Cu at 2.85 Å. The tries that converged had saddles at 1.464, 1.464 and 1.464 eV.

| Path (Å) | x | y | z | Energy (eV) |
| --- | --- | --- | --- | --- |
| 0.00 | 0.462 | 0.016 | 1.042 | 0.993 |
| 0.45 | 0.488 | 0.020 | 1.039 | 1.026 |
| 0.92 | 0.533 | 0.023 | 1.032 | 1.120 |
| 1.39 | 0.610 | 0.032 | 1.019 | 1.327 |
| 1.88 | 0.701 | 0.043 | 1.004 | 1.464 |
| 2.41 | 0.803 | 0.056 | 0.988 | 1.237 |
| 2.94 | 0.900 | 0.069 | 0.976 | 0.774 |
| 3.48 | 0.969 | 0.081 | 0.966 | 0.477 |
| 4.04 | 0.992 | 0.089 | 0.962 | 0.406 |

Hop 5 takes the ion from the site of atom 35 in cell [0 1 1] to that of atom 33. At the highest image its neighbours are P at 2.23, P at 2.37, Cu at 2.39, In at 2.52, Cu at 2.61, P at 2.67 Å. The tries that converged had saddles at 1.192, 1.192 and 1.192 eV.

| Path (Å) | x | y | z | Energy (eV) |
| --- | --- | --- | --- | --- |
| 0.00 | 0.496 | 1.016 | 1.039 | 0.661 |
| 0.79 | 0.472 | 1.017 | 1.038 | 0.739 |
| 1.56 | 0.443 | 0.988 | 1.024 | 0.946 |
| 2.32 | 0.366 | 0.949 | 1.005 | 1.192 |
| 2.80 | 0.281 | 0.930 | 0.996 | 1.056 |
| 3.28 | 0.196 | 0.912 | 0.990 | 0.794 |
| 3.76 | 0.122 | 0.898 | 0.983 | 0.590 |
| 4.23 | 0.065 | 0.888 | 0.976 | 0.454 |
| 4.70 | 0.032 | 0.884 | 0.972 | 0.406 |

Hop 6 takes the ion from the site of atom 34 in cell [0 0 1] to that of atom 33. At the highest image its neighbours are P at 2.29, P at 2.31, Cu at 2.56, Li at 2.58, Cu at 2.64, Li at 2.73 Å. The tries that converged had saddles at 0.734, 0.735 and 0.735 eV.

| Path (Å) | x | y | z | Energy (eV) |
| --- | --- | --- | --- | --- |
| 0.00 | 0.367 | 0.848 | 1.079 | 0.660 |
| 0.26 | 0.334 | 0.846 | 1.073 | 0.666 |
| 0.52 | 0.294 | 0.846 | 1.063 | 0.705 |
| 0.79 | 0.258 | 0.848 | 1.051 | 0.734 |
| 1.14 | 0.216 | 0.853 | 1.035 | 0.708 |
| 1.49 | 0.171 | 0.859 | 1.018 | 0.633 |
| 1.84 | 0.125 | 0.865 | 1.002 | 0.537 |
| 2.18 | 0.081 | 0.871 | 0.987 | 0.454 |
| 2.52 | 0.055 | 0.880 | 0.978 | 0.435 |

Hop 7 takes the ion from the site of atom 32 in cell [0 0 0] to that of atom 29. At the highest image its neighbours are In at 2.53, In at 2.53, In at 2.55, Li at 2.98, In at 3.02, P at 3.13 Å. The tries that converged had saddles at 2.085, 2.088 and 2.084 eV.

| Path (Å) | x | y | z | Energy (eV) |
| --- | --- | --- | --- | --- |
| 0.00 | 0.976 | 0.080 | 0.961 | 0.430 |
| 0.45 | 0.970 | 0.091 | 0.961 | 0.497 |
| 0.89 | 0.966 | 0.112 | 0.958 | 0.785 |
| 1.34 | 0.961 | 0.138 | 0.952 | 1.299 |
| 1.79 | 0.956 | 0.168 | 0.945 | 1.841 |
| 2.26 | 0.955 | 0.198 | 0.938 | 2.084 |
| 2.86 | 0.961 | 0.237 | 0.934 | 1.713 |
| 3.48 | 0.980 | 0.272 | 0.932 | 1.158 |
| 4.10 | 0.991 | 0.293 | 0.927 | 0.993 |

Hop 8 takes the ion from the site of atom 36 in cell [1 0 0] to that of atom 34. At the highest image its neighbours are Li at 2.29, P at 2.37, Li at 2.42, Cu at 2.51, P at 2.56, Cu at 2.65 Å. The tries that converged had saddles at 1.448, 1.448 and 1.447 eV.

| Path (Å) | x | y | z | Energy (eV) |
| --- | --- | --- | --- | --- |
| 0.00 | 1.006 | 0.694 | 0.159 | 0.434 |
| 0.57 | 1.003 | 0.707 | 0.150 | 0.480 |
| 1.12 | 0.991 | 0.733 | 0.131 | 0.784 |
| 1.67 | 0.960 | 0.763 | 0.115 | 1.231 |
| 2.22 | 0.904 | 0.792 | 0.105 | 1.447 |
| 2.91 | 0.784 | 0.818 | 0.095 | 1.208 |
| 3.61 | 0.655 | 0.839 | 0.090 | 0.797 |
| 4.32 | 0.553 | 0.852 | 0.091 | 0.597 |
| 5.04 | 0.461 | 0.855 | 0.091 | 0.540 |

Hop 9 takes the ion from the site of atom 33 in cell [1 −1 0] to that of atom 32. At the highest image its neighbours are P at 2.30, Cu at 2.54, Cu at 2.56, In at 2.65, In at 2.67, Na at 2.90 Å. The tries that converged had saddles at 1.583, 1.583 and 1.582 eV.

| Path (Å) | x | y | z | Energy (eV) |
| --- | --- | --- | --- | --- |
| 0.00 | 1.054 | -0.118 | 0.980 | 0.993 |
| 0.54 | 1.030 | -0.107 | 0.971 | 1.039 |
| 1.06 | 1.009 | -0.094 | 0.963 | 1.147 |
| 1.59 | 0.992 | -0.068 | 0.955 | 1.379 |
| 2.12 | 0.989 | -0.034 | 0.949 | 1.582 |
| 2.63 | 0.992 | 0.000 | 0.948 | 1.402 |
| 3.14 | 0.993 | 0.033 | 0.950 | 1.061 |
| 3.65 | 0.994 | 0.062 | 0.957 | 0.765 |
| 4.14 | 0.994 | 0.084 | 0.963 | 0.660 |

Hop 10 takes the ion from the site of atom 35 in cell [−1 1 1] to that of atom 33. At the highest image its neighbours are P at 2.23, P at 2.36, Cu at 2.39, In at 2.52, Cu at 2.59, P at 2.71 Å. The tries that converged had saddles at 1.277, 1.282 and 1.283 eV.

| Path (Å) | x | y | z | Energy (eV) |
| --- | --- | --- | --- | --- |
| 0.00 | -0.519 | 1.010 | 1.039 | 0.661 |
| 0.90 | -0.489 | 1.014 | 1.037 | 0.740 |
| 1.80 | -0.454 | 0.995 | 1.027 | 0.954 |
| 2.71 | -0.369 | 0.949 | 1.004 | 1.277 |
| 3.48 | -0.233 | 0.920 | 0.992 | 0.987 |
| 4.25 | -0.109 | 0.897 | 0.981 | 0.633 |
| 5.03 | -0.028 | 0.885 | 0.972 | 0.456 |
| 5.81 | 0.002 | 0.882 | 0.976 | 0.465 |
| 6.59 | 0.038 | 0.877 | 0.985 | 0.407 |

Hop 11 takes the ion from the site of atom 36 in cell [0 0 0] to that of atom 34. At the highest image its neighbours are Li at 2.31, P at 2.36, Li at 2.41, Cu at 2.51, P at 2.59, Cu at 2.64 Å. The tries that converged had saddles at 1.473, 1.488 and 1.473 eV.

| Path (Å) | x | y | z | Energy (eV) |
| --- | --- | --- | --- | --- |
| 0.00 | 0.002 | 0.697 | 0.157 | 0.434 |
| 0.88 | 0.003 | 0.704 | 0.152 | 0.467 |
| 1.75 | 0.033 | 0.744 | 0.124 | 0.988 |
| 2.63 | 0.111 | 0.791 | 0.104 | 1.473 |
| 3.47 | 0.259 | 0.825 | 0.093 | 1.118 |
| 4.32 | 0.406 | 0.847 | 0.090 | 0.748 |
| 5.18 | 0.510 | 0.856 | 0.092 | 0.616 |
| 6.02 | 0.605 | 0.849 | 0.090 | 0.573 |
| 6.88 | 0.608 | 0.848 | 0.089 | 0.539 |

Hop 12 takes the ion from the site of atom 36 in cell [0 0 1] to that of atom 33. At the highest image its neighbours are Li at 2.36, Li at 2.48, Cu at 2.50, Cu at 2.50, Li at 2.56, Li at 2.61 Å. The tries that converged had saddles at 1.787, 1.790 and 1.785 eV.

| Path (Å) | x | y | z | Energy (eV) |
| --- | --- | --- | --- | --- |
| 0.00 | 0.003 | 0.703 | 1.148 | 0.660 |
| 0.62 | 0.013 | 0.709 | 1.143 | 0.740 |
| 1.24 | 0.027 | 0.724 | 1.125 | 1.006 |
| 1.85 | 0.049 | 0.746 | 1.096 | 1.515 |
| 2.48 | 0.060 | 0.769 | 1.066 | 1.785 |
| 3.10 | 0.053 | 0.799 | 1.041 | 1.490 |
| 3.71 | 0.043 | 0.828 | 1.018 | 0.927 |
| 4.33 | 0.041 | 0.856 | 0.999 | 0.601 |
| 4.94 | 0.036 | 0.875 | 0.987 | 0.539 |

Hop 14 takes the ion from the site of atom 36 in cell [0 0 0] to that of atom 30. At the highest image its neighbours are P at 2.22, P at 2.22, Li at 2.49, Li at 2.71, Li at 2.72, Na at 2.75 Å.

| Path (Å) | x | y | z | Energy (eV) |
| --- | --- | --- | --- | --- |
| 0.00 | 0.009 | 0.702 | 0.150 | 0.734 |
| 1.95 | 0.026 | 0.702 | 0.145 | 0.742 |
| 3.90 | 0.301 | 0.700 | 0.078 | 1.107 |
| 5.85 | 0.511 | 0.680 | 0.039 | 1.190 |
| 7.81 | 0.510 | 0.617 | 0.031 | 1.794 |
| 9.91 | 0.498 | 0.533 | 0.010 | 1.391 |
| 12.00 | 0.501 | 0.513 | 0.026 | 1.542 |
| 14.12 | 0.499 | 0.499 | 0.026 | 1.044 |
| 16.25 | 0.506 | 0.514 | 0.014 | 0.539 |

Hop 15 takes the ion from the site of atom 38 in cell [0 0 0] to that of atom 33. At the highest image its neighbours are P at 2.37, Li at 2.47, P at 2.52, Li at 2.54, In at 2.73, Cu at 2.77 Å. The tries that converged had saddles at 1.799, 1.799 and 1.799 eV.

| Path (Å) | x | y | z | Energy (eV) |
| --- | --- | --- | --- | --- |
| 0.00 | 0.504 | 0.701 | 0.820 | 0.661 |
| 0.76 | 0.492 | 0.687 | 0.840 | 0.831 |
| 1.53 | 0.454 | 0.673 | 0.863 | 1.245 |
| 2.30 | 0.385 | 0.666 | 0.885 | 1.683 |
| 3.07 | 0.288 | 0.666 | 0.907 | 1.799 |
| 4.40 | 0.098 | 0.717 | 0.948 | 1.553 |
| 5.72 | 0.033 | 0.775 | 0.977 | 1.134 |
| 7.03 | 0.025 | 0.830 | 0.988 | 0.440 |
| 8.34 | 0.048 | 0.886 | 0.981 | 0.001 |

Hop 16 takes the ion from the site of atom 30 in cell [0 0 1] to that of atom 29. At the highest image its neighbours are P at 2.24, P at 2.31, P at 2.37, Li at 2.42, Cu at 2.50, Na at 2.70 Å. The tries that converged had saddles at 1.716, 1.717 and 1.717 eV.

| Path (Å) | x | y | z | Energy (eV) |
| --- | --- | --- | --- | --- |
| 0.00 | 0.501 | 0.512 | 1.016 | 0.429 |
| 1.09 | 0.588 | 0.497 | 1.013 | 0.823 |
| 2.19 | 0.782 | 0.465 | 1.006 | 1.562 |
| 3.30 | 0.980 | 0.428 | 0.995 | 1.716 |
| 4.44 | 1.007 | 0.424 | 0.991 | 1.562 |
| 5.59 | 1.004 | 0.428 | 0.980 | 1.348 |
| 6.73 | 1.002 | 0.371 | 0.939 | 1.268 |
| 7.88 | 0.990 | 0.311 | 0.927 | 0.903 |
| 9.03 | 0.991 | 0.287 | 0.930 | 0.735 |

Hop 17 takes the ion from the site of atom 38 in cell [0 0 −1] to that of atom 30. At the highest image its neighbours are Li at 2.48, Li at 2.50, P at 2.54, Li at 2.55, In at 2.79, Li at 2.80 Å. The tries that converged had saddles at 1.407, 1.409 and 1.407 eV.

| Path (Å) | x | y | z | Energy (eV) |
| --- | --- | --- | --- | --- |
| 0.00 | 0.510 | 0.700 | -0.181 | 0.735 |
| 0.63 | 0.522 | 0.680 | -0.159 | 0.840 |
| 1.25 | 0.542 | 0.656 | -0.135 | 1.091 |
| 1.86 | 0.574 | 0.631 | -0.113 | 1.341 |
| 2.47 | 0.600 | 0.602 | -0.094 | 1.407 |
| 3.09 | 0.553 | 0.577 | -0.071 | 1.266 |
| 3.71 | 0.520 | 0.553 | -0.041 | 0.739 |
| 4.34 | 0.506 | 0.530 | -0.010 | 0.177 |
| 4.96 | 0.501 | 0.513 | 0.015 | 0.001 |

Hop 18 takes the ion from the site of atom 30 in cell [1 0 1] to that of atom 29. At the highest image its neighbours are P at 2.24, P at 2.33, P at 2.36, Li at 2.41, Cu at 2.48, Na at 2.70 Å. The tries that converged had saddles at 1.712 and 1.712 eV.

| Path (Å) | x | y | z | Energy (eV) |
| --- | --- | --- | --- | --- |
| 0.00 | 1.503 | 0.513 | 1.016 | 0.430 |
| 1.08 | 1.424 | 0.502 | 1.009 | 0.808 |
| 2.15 | 1.243 | 0.475 | 0.996 | 1.460 |
| 3.22 | 1.039 | 0.439 | 0.987 | 1.663 |
| 4.28 | 1.013 | 0.426 | 0.994 | 1.712 |
| 5.30 | 0.991 | 0.423 | 0.991 | 1.570 |
| 6.31 | 0.976 | 0.374 | 0.957 | 1.408 |
| 7.33 | 0.991 | 0.319 | 0.933 | 0.930 |
| 8.33 | 0.990 | 0.287 | 0.930 | 0.734 |

Hop 19 takes the ion from the site of atom 33 in cell [−1 0 0] to that of atom 33. At the highest image its neighbours are P at 2.12, Cu at 2.37, Cu at 2.39, In at 2.57, P at 3.05, P at 3.07 Å. The tries that converged had saddles at 2.413 and 2.413 eV.

| Path (Å) | x | y | z | Energy (eV) |
| --- | --- | --- | --- | --- |
| 0.00 | -0.961 | 0.880 | 0.982 | 0.660 |
| 0.81 | -0.909 | 0.877 | 0.982 | 0.804 |
| 1.62 | -0.820 | 0.878 | 0.979 | 1.266 |
| 2.44 | -0.680 | 0.883 | 0.970 | 1.912 |
| 3.25 | -0.502 | 0.884 | 0.963 | 2.413 |
| 4.20 | -0.294 | 0.883 | 0.971 | 1.769 |
| 5.14 | -0.145 | 0.879 | 0.980 | 1.106 |
| 6.08 | -0.054 | 0.879 | 0.982 | 0.709 |
| 7.02 | 0.020 | 0.877 | 0.989 | 0.661 |

Hop 20 takes the ion from the site of atom 29 in cell [−1 0 0] to that of atom 29. At the highest image its neighbours are Cu at 2.38, In at 2.51, In at 2.57, P at 2.61, In at 2.65, Cu at 2.86 Å. The tries that converged had saddles at 1.812, 1.812 and 1.806 eV.

| Path (Å) | x | y | z | Energy (eV) |
| --- | --- | --- | --- | --- |
| 0.00 | -0.012 | 0.285 | 0.932 | 0.430 |
| 1.16 | 0.071 | 0.256 | 0.938 | 0.841 |
| 2.31 | 0.242 | 0.209 | 0.929 | 1.648 |
| 3.45 | 0.422 | 0.162 | 0.901 | 1.684 |
| 4.60 | 0.471 | 0.147 | 0.884 | 1.571 |
| 5.74 | 0.512 | 0.151 | 0.890 | 1.570 |
| 6.88 | 0.644 | 0.187 | 0.917 | 1.806 |
| 8.22 | 0.863 | 0.243 | 0.936 | 1.060 |
| 9.54 | 0.994 | 0.285 | 0.932 | 0.430 |

Hop 21 takes the ion from the site of atom 30 in cell [−1 0 0] to that of atom 30. At the highest image its neighbours are P at 2.21, P at 2.32, P at 2.33, Li at 2.42, Cu at 2.50, Na at 2.68 Å. The tries that converged had saddles at 2.098, 2.098 and 2.098 eV.

| Path (Å) | x | y | z | Energy (eV) |
| --- | --- | --- | --- | --- |
| 0.00 | -0.500 | 0.513 | 0.014 | 0.733 |
| 1.16 | -0.390 | 0.496 | 0.010 | 1.156 |
| 2.31 | -0.180 | 0.458 | 0.006 | 1.903 |
| 3.47 | -0.006 | 0.438 | 0.003 | 2.098 |
| 4.35 | 0.036 | 0.440 | 0.001 | 1.960 |
| 5.22 | 0.182 | 0.462 | 0.000 | 1.768 |
| 6.08 | 0.341 | 0.490 | 0.004 | 1.322 |
| 6.93 | 0.468 | 0.510 | 0.011 | 0.841 |
| 7.77 | 0.505 | 0.513 | 0.014 | 0.734 |

Hop 22 takes the ion from the site of atom 31 in cell [−1 0 0] to that of atom 31. At the highest image its neighbours are P at 2.43, P at 2.43, Li at 2.65, Li at 2.70, Li at 2.74, In at 2.75 Å.

| Path (Å) | x | y | z | Energy (eV) |
| --- | --- | --- | --- | --- |
| 0.00 | -0.001 | 0.198 | 0.524 | 0.372 |
| 2.32 | 0.004 | 0.200 | 0.525 | 0.735 |
| 4.65 | 0.066 | 0.200 | 0.539 | 0.525 |
| 6.98 | 0.411 | 0.196 | 0.629 | 1.191 |
| 9.17 | 0.504 | 0.148 | 0.691 | 0.943 |
| 11.38 | 0.654 | 0.203 | 0.617 | 1.125 |
| 13.59 | 0.991 | 0.201 | 0.527 | 0.445 |
| 15.81 | 0.998 | 0.199 | 0.524 | 0.739 |
| 18.03 | 0.997 | 0.198 | 0.524 | 0.372 |

Hop 23 takes the ion from the site of atom 32 in cell [−1 0 0] to that of atom 32. At the highest image its neighbours are In at 2.47, In at 2.52, In at 2.56, In at 2.64, In at 2.65, Cu at 2.65 Å. The tries that converged had saddles at 2.582 and 2.580 eV.

| Path (Å) | x | y | z | Energy (eV) |
| --- | --- | --- | --- | --- |
| 0.00 | -0.014 | 0.087 | 0.961 | 0.993 |
| 0.74 | 0.072 | 0.104 | 0.946 | 1.320 |
| 1.49 | 0.205 | 0.123 | 0.927 | 2.064 |
| 2.25 | 0.344 | 0.139 | 0.906 | 2.528 |
| 3.00 | 0.473 | 0.151 | 0.893 | 2.580 |
| 3.81 | 0.597 | 0.146 | 0.902 | 2.560 |
| 4.63 | 0.746 | 0.129 | 0.929 | 2.205 |
| 5.44 | 0.884 | 0.107 | 0.953 | 1.324 |
| 6.27 | 0.965 | 0.088 | 0.962 | 0.993 |

Hop 24 takes the ion from the site of atom 34 in cell [−1 0 0] to that of atom 34. At the highest image its neighbours are Cu at 2.31, P at 2.33, Cu at 2.39, Li at 2.44, Li at 2.69, Li at 2.71 Å. The tries that converged had saddles at 1.631, 1.631 and 1.631 eV.

| Path (Å) | x | y | z | Energy (eV) |
| --- | --- | --- | --- | --- |
| 0.00 | -0.417 | 0.851 | 0.089 | 0.435 |
| 0.55 | -0.343 | 0.843 | 0.086 | 0.506 |
| 1.10 | -0.239 | 0.832 | 0.080 | 0.832 |
| 1.66 | -0.124 | 0.823 | 0.073 | 1.358 |
| 2.22 | 0.001 | 0.819 | 0.069 | 1.631 |
| 2.96 | 0.164 | 0.826 | 0.076 | 1.197 |
| 3.70 | 0.313 | 0.841 | 0.085 | 0.606 |
| 4.44 | 0.443 | 0.855 | 0.090 | 0.446 |
| 5.19 | 0.555 | 0.855 | 0.089 | 0.436 |

Hop 25 takes the ion from the site of atom 35 in cell [−1 0 0] to that of atom 35. At the highest image its neighbours are P at 2.14, Cu at 2.22, Li at 2.57, Cu at 2.58, In at 2.64, In at 2.71 Å. The tries that converged had saddles at 2.432 and 2.365 eV.

| Path (Å) | x | y | z | Energy (eV) |
| --- | --- | --- | --- | --- |
| 0.00 | -0.526 | 0.013 | 0.041 | 0.406 |
| 1.27 | -0.405 | 0.024 | 0.022 | 1.084 |
| 2.55 | -0.222 | 0.041 | -0.006 | 2.239 |
| 3.83 | -0.068 | 0.064 | -0.029 | 1.747 |
| 5.10 | 0.028 | 0.082 | -0.030 | 1.386 |
| 6.37 | 0.037 | 0.063 | -0.011 | 1.969 |
| 7.65 | 0.105 | 0.039 | 0.007 | 2.365 |
| 9.20 | 0.375 | 0.026 | 0.030 | 1.240 |
| 10.74 | 0.460 | 0.015 | 0.042 | 0.405 |

Hop 26 takes the ion from the site of atom 36 in cell [−1 0 0] to that of atom 36. At the highest image its neighbours are P at 2.46, P at 2.49, Cu at 2.50, Cu at 2.62, P at 2.63, P at 2.65 Å. The tries that converged had saddles at 2.192, 2.146 and 2.198 eV.

| Path (Å) | x | y | z | Energy (eV) |
| --- | --- | --- | --- | --- |
| 0.00 | -0.995 | 0.702 | 0.151 | 0.539 |
| 1.25 | -0.949 | 0.700 | 0.142 | 0.850 |
| 2.50 | -0.827 | 0.699 | 0.116 | 1.646 |
| 3.76 | -0.708 | 0.697 | 0.087 | 2.044 |
| 5.02 | -0.512 | 0.679 | 0.053 | 2.114 |
| 6.26 | -0.487 | 0.680 | 0.053 | 2.146 |
| 7.92 | -0.248 | 0.696 | 0.098 | 2.018 |
| 9.56 | -0.079 | 0.699 | 0.135 | 1.166 |
| 11.18 | 0.010 | 0.700 | 0.151 | 0.538 |

Hop 28 takes the ion from the site of atom 38 in cell [−1 0 0] to that of atom 38. At the highest image its neighbours are P at 2.28, Li at 2.44, Li at 2.45, In at 2.54, Cu at 3.00, Cu at 3.10 Å. The tries that converged had saddles at 1.039, 0.991 and 1.044 eV.

| Path (Å) | x | y | z | Energy (eV) |
| --- | --- | --- | --- | --- |
| 0.00 | -0.451 | 0.694 | 0.814 | 0.001 |
| 0.92 | -0.415 | 0.673 | 0.842 | 0.225 |
| 1.84 | -0.334 | 0.652 | 0.878 | 0.617 |
| 2.76 | -0.174 | 0.641 | 0.899 | 0.825 |
| 3.68 | 0.026 | 0.625 | 0.898 | 0.991 |
| 4.57 | 0.214 | 0.642 | 0.898 | 0.859 |
| 5.47 | 0.364 | 0.655 | 0.874 | 0.627 |
| 6.37 | 0.438 | 0.677 | 0.840 | 0.213 |
| 7.27 | 0.472 | 0.694 | 0.814 | 0.000 |

Hop 29 takes the ion from the site of atom 38 in cell [−1 0 0] to that of atom 33. At the highest image its neighbours are P at 2.36, Li at 2.50, Li at 2.53, P at 2.57, In at 2.71, Cu at 2.73 Å. The tries that converged had saddles at 1.843, 1.843 and 1.845 eV.

| Path (Å) | x | y | z | Energy (eV) |
| --- | --- | --- | --- | --- |
| 0.00 | -0.495 | 0.697 | 0.818 | 0.661 |
| 0.77 | -0.486 | 0.684 | 0.838 | 0.795 |
| 1.55 | -0.454 | 0.668 | 0.860 | 1.199 |
| 2.32 | -0.393 | 0.660 | 0.880 | 1.662 |
| 3.08 | -0.300 | 0.659 | 0.903 | 1.843 |
| 4.59 | -0.080 | 0.716 | 0.947 | 1.594 |
| 6.09 | -0.016 | 0.782 | 0.977 | 1.124 |
| 7.59 | -0.004 | 0.844 | 0.988 | 0.325 |
| 9.06 | 0.060 | 0.885 | 0.981 | 0.001 |

Hop 30 takes the ion from the site of atom 34 in cell [0 −1 1] to that of atom 32. At the highest image its neighbours are P at 2.18, P at 2.27, Cu at 2.39, Cu at 2.46, In at 2.74, Li at 2.90 Å. The tries that converged had saddles at 2.175, 2.175 and 2.158 eV.

| Path (Å) | x | y | z | Energy (eV) |
| --- | --- | --- | --- | --- |
| 0.00 | 0.577 | -0.151 | 1.090 | 0.993 |
| 1.00 | 0.573 | -0.146 | 1.078 | 1.225 |
| 2.00 | 0.597 | -0.131 | 1.038 | 1.892 |
| 2.99 | 0.661 | -0.115 | 0.995 | 2.126 |
| 3.98 | 0.781 | -0.114 | 0.983 | 2.158 |
| 5.31 | 0.959 | -0.097 | 0.961 | 2.096 |
| 6.65 | 0.954 | -0.047 | 0.946 | 2.126 |
| 8.01 | 0.981 | 0.029 | 0.950 | 1.071 |
| 9.37 | 0.984 | 0.088 | 0.962 | 0.434 |

Hop 31 takes the ion from the site of atom 38 in cell [−1 0 0] to that of atom 37. At the highest image its neighbours are In at 2.60, In at 2.61, In at 2.71, In at 2.84, Li at 3.00, Na at 3.03 Å. The tries that converged had saddles at 1.477, 1.476 and 1.477 eV.

| Path (Å) | x | y | z | Energy (eV) |
| --- | --- | --- | --- | --- |
| 0.00 | -0.483 | 0.702 | 0.816 | 0.592 |
| 1.20 | -0.456 | 0.693 | 0.811 | 0.659 |
| 2.40 | -0.380 | 0.655 | 0.780 | 1.188 |
| 3.59 | -0.247 | 0.651 | 0.741 | 1.476 |
| 4.68 | -0.109 | 0.650 | 0.695 | 1.400 |
| 5.77 | -0.060 | 0.663 | 0.641 | 1.349 |
| 6.86 | -0.019 | 0.670 | 0.586 | 0.766 |
| 7.94 | 0.005 | 0.671 | 0.553 | 0.167 |
| 9.03 | 0.003 | 0.672 | 0.546 | 0.001 |

Hop 32 takes the ion from the site of atom 37 in cell [0 0 0] to that of atom 36. At the highest image its neighbours are P at 2.53, In at 2.53, Li at 2.62, Na at 2.64, In at 2.67, Li at 2.72 Å. The tries that converged had saddles at 3.251 and 3.251 eV.

| Path (Å) | x | y | z | Energy (eV) |
| --- | --- | --- | --- | --- |
| 0.00 | 0.004 | 0.673 | 0.544 | 0.539 |
| 1.50 | 0.001 | 0.677 | 0.497 | 1.068 |
| 3.00 | -0.007 | 0.716 | 0.414 | 2.236 |
| 4.51 | -0.050 | 0.766 | 0.336 | 3.251 |
| 6.68 | -0.008 | 0.841 | 0.267 | 2.058 |
| 8.86 | 0.022 | 0.865 | 0.223 | 1.231 |
| 11.05 | 0.005 | 0.821 | 0.245 | 1.906 |
| 13.25 | 0.003 | 0.694 | 0.183 | 1.350 |
| 15.45 | 0.005 | 0.700 | 0.155 | 0.592 |

A hop's forward barrier is its saddle less its start, and its backward one the saddle less its end. The last column is the furthest that any other atom ends from where it began, which is large when the hop rearranges its surroundings.

| Hop | Length (Å) | Start (eV) | Saddle (eV) | End (eV) | Forward (eV) | Back (eV) | Steps | Others move (Å) |
| --- | --- | --- | --- | --- | --- | --- | --- | --- |
| 1 | 2.51 | 0.993 | 1.394 | 0.406 | 0.401 | 0.988 | 76 | 0.40 |
| 2 | 2.56 | 0.436 | 0.608 | 0.407 | 0.172 | 0.201 | 45 | 0.28 |
| 3 | 2.59 | 0.660 | 0.740 | 0.435 | 0.080 | 0.305 | 51 | 0.78 |
| 4 | 2.60 | 0.993 | 1.464 | 0.406 | 0.471 | 1.058 | 58 | 0.43 |
| 5 | 2.70 | 0.661 | 1.192 | 0.406 | 0.531 | 0.786 | 58 | 0.66 |
| 6 | 2.73 | 0.660 | 0.734 | 0.435 | 0.074 | 0.300 | 52 | 0.35 |
| 7 | 2.89 | 0.430 | 2.084 | 0.993 | 1.654 | 1.091 | 71 | 0.24 |
| 8 | 2.94 | 0.434 | 1.447 | 0.540 | 1.014 | 0.907 | 70 | 0.66 |
| 9 | 2.99 | 0.993 | 1.582 | 0.660 | 0.589 | 0.922 | 62 | 0.88 |
| 10 | 3.24 | 0.661 | 1.277 | 0.407 | 0.616 | 0.870 | 107 | 0.87 |
| 11 | 3.30 | 0.434 | 1.473 | 0.539 | 1.040 | 0.934 | 128 | 0.78 |
| 12 | 3.70 | 0.660 | 1.785 | 0.539 | 1.125 | 1.246 | 82 | 1.02 |
| 13 | 3.95 | did not converge |  |  |  |  |  |  |
| 14 | 3.96 | 0.734 | 1.794 | 0.539 | 1.059 | 1.254 | 180 | 0.85 |
| 15 | 4.03 | 0.661 | 1.799 | 0.001 | 1.138 | 1.798 | 164 | 0.90 |
| 16 | 4.04 | 0.429 | 1.716 | 0.735 | 1.287 | 0.982 | 172 | 0.38 |
| 17 | 4.04 | 0.735 | 1.407 | 0.001 | 0.671 | 1.405 | 60 | 0.42 |
| 18 | 4.05 | 0.430 | 1.712 | 0.734 | 1.282 | 0.979 | 135 | 0.39 |
| 19 | 4.06 | 0.660 | 2.413 | 0.661 | 1.753 | 1.752 | 84 | 1.15 |
| 20 | 4.06 | 0.430 | 1.806 | 0.430 | 1.375 | 1.376 | 117 | 0.35 |
| 21 | 4.06 | 0.733 | 2.098 | 0.734 | 1.365 | 1.364 | 100 | 0.47 |
| 22 | 4.06 | 0.372 | 1.191 | 0.372 | 0.819 | 0.819 | 204 | 0.50 |
| 23 | 4.06 | 0.993 | 2.580 | 0.993 | 1.587 | 1.587 | 39 | 0.31 |
| 24 | 4.06 | 0.435 | 1.631 | 0.436 | 1.196 | 1.195 | 60 | 0.35 |
| 25 | 4.06 | 0.406 | 2.365 | 0.405 | 1.960 | 1.960 | 327 | 0.45 |
| 26 | 4.06 | 0.539 | 2.146 | 0.538 | 1.607 | 1.608 | 315 | 0.96 |
| 27 | 4.06 | did not converge |  |  |  |  |  |  |
| 28 | 4.06 | 0.001 | 0.991 | 0.000 | 0.990 | 0.991 | 78 | 0.76 |
| 29 | 4.19 | 0.661 | 1.843 | 0.001 | 1.182 | 1.842 | 187 | 0.88 |
| 30 | 4.23 | 0.993 | 2.158 | 0.434 | 1.165 | 1.724 | 144 | 0.36 |
| 31 | 4.57 | 0.592 | 1.476 | 0.001 | 0.884 | 1.475 | 223 | 0.39 |
| 32 | 5.98 | 0.539 | 3.251 | 0.592 | 2.712 | 2.659 | 201 | 0.87 |
| 33 | 6.29 | did not converge |  |  |  |  |  |  |

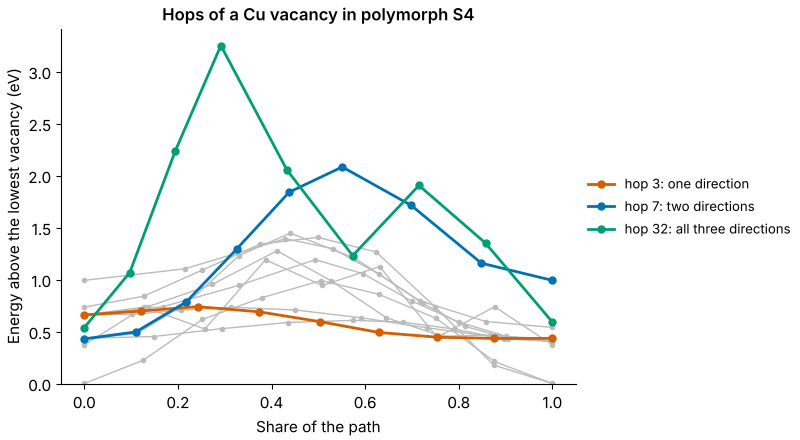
The energy along the ten lowest hops of a Cu vacancy in polymorph S4, and 2 more that open a way across, with a point for each image of the band. The coloured ones are those that first open a way across the crystal.

The ends also give a vacancy's energy on each kind of site. Where the lowest and highest differ, the vacancy can relax in more than one way.

| Atoms | Lowest end (eV) | Highest end (eV) |
| --- | --- | --- |
| 38 | 0.000 | 0.001 |
| 31 | 0.372 | 0.372 |
| 35 | 0.405 | 0.407 |
| 29 | 0.429 | 0.430 |
| 34 | 0.434 | 0.436 |
| 36 | 0.538 | 0.540 |
| 37 | 0.592 | 0.592 |
| 33 | 0.660 | 0.661 |
| 30 | 0.733 | 0.735 |
| 32 | 0.993 | 0.993 |

An easy hop may only rattle a vacancy between two sites. So the hops and their copies under the symmetry were added in order of their saddles, until they joined a site to its own image in another cell. That saddle, measured from the lowest vacancy, is the barrier to crossing the crystal.

| Crosses | Barrier (eV) | Set by hop |
| --- | --- | --- |
| along [1 0 0] | 0.740 | 3 |
| within the (0 0 1) planes | 2.084 | 7 |
| in all three directions | 3.251 | 32 |

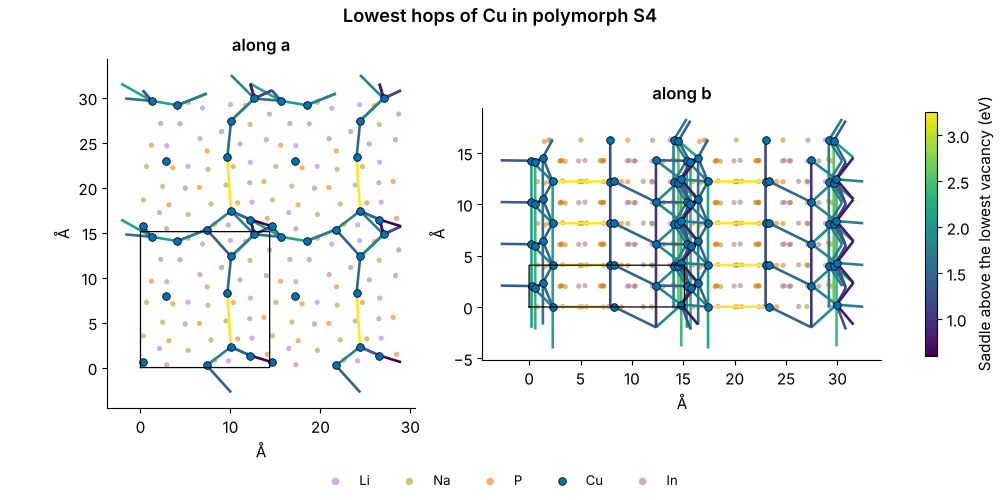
The Cu sites of polymorph S4 (outlined) and the hops between them whose saddles lie at most 3.25 eV above the lowest vacancy, drawn as straight lines and coloured by that height. They cross the crystal in all three directions. The black outline is the smallest cell (a, b, c = 4.06, 14.36, 15.11 Å; α, β, γ = 90°, 90°, 90°), whose axes needn't be the conventional cell's. Hops that overlap in projection may lie at different depths.

A vacancy's strain and charge reach its images, so the limiting hops were found again in 4×2×2 cells (768 sites, 16.3 Å wide). The largest of the changes in a hop's forward barrier, its backward barrier and its saddle's height above the band's lowest point is taken as the error, or 0.01 eV if it's less.

| Hop | The band's energies in the larger box (eV) | Forward and back there (eV) | In the first box (eV) |
| --- | --- | --- | --- |
| 3 | 0.000, 0.015, 0.059, 0.084, 0.032, -0.080, -0.199, -0.235, -0.231 | 0.084, 0.315 | 0.080, 0.305 |
| 7 | 0.000, 0.115, 0.610, 1.309, 1.633, 1.391, 0.940, 0.637, 0.568 | 1.633, 1.065 | 1.654, 1.091 |
| 32 | 0.000, 0.503, 1.663, 2.687, 1.438, 0.728, 1.309, 0.822, 0.022 | 2.687, 2.664 | 2.712, 2.659 |

A Cu vacancy crosses the crystal along [1 0 0] over 0.74 ± 0.01 eV, within the (0 0 1) planes over 2.08 ± 0.03 eV and in all three directions over 3.25 ± 0.03 eV. The error is the change in the limiting hop's own barrier in a larger box,
  though a way in more directions may need an earlier row's hop too, and share its error. It leaves out any change in that hop's height above the lowest vacancy, and the potential's own error. Of the 33 bands, 3 did not converge and are left out, so an easier way may exist.

With no vacancies put in, no diffusion of Cu through the framework was resolved in 40 ps at up to 1000 K.

### Hops of a P vacancy

Taking out one P ion leaves a cell of charge +3, by the nominal charges, and that was given to the potential. The box was 3×1×1 cells, with 144 sites and a width of 12.2 Å. All energies are differences at one charge. In P1 the cell's 12 P sites are of 12 kinds, with 85 distinct hops of up to 6.5 Å. The shortest, and any others needed to join the sites, were calculated, 37 in all. A longer hop, or a way through another element's sites, can be easier, so the barriers below are upper bounds in that respect.

For each hop both ends were relaxed, and a band of seven images between them was relaxed with its highest image climbing to the saddle, until no nudged force was over 0.03 eV/Å. Each band follows, with the moving ion's fractional coordinates. Energies are measured from the lowest point of all the bands, which is the vacancy's lowest form and can lie between two sites. A band can settle on a ridge or fail to converge, so those that failed, and those within 0.25 eV of the highest crossing, were tried twice more from other starts. The lowest is kept.

Hop 1 takes the ion from the site of atom 23 in cell [0 0 1] to that of atom 22. At the highest image its neighbours are Cu at 2.13, Cu at 2.32, Li at 2.43, In at 2.70, Na at 2.99, P at 3.23 Å. The tries that converged had saddles at 2.444, 2.445 and 2.446 eV.

| Path (Å) | x | y | z | Energy (eV) |
| --- | --- | --- | --- | --- |
| 0.00 | 0.001 | 0.569 | 1.052 | 0.065 |
| 0.85 | 0.018 | 0.559 | 1.045 | 0.297 |
| 1.70 | 0.039 | 0.527 | 1.025 | 1.328 |
| 2.57 | 0.059 | 0.483 | 1.001 | 1.938 |
| 3.44 | 0.112 | 0.453 | 0.977 | 2.134 |
| 4.32 | 0.205 | 0.427 | 0.960 | 2.444 |
| 5.15 | 0.321 | 0.395 | 0.956 | 2.149 |
| 5.98 | 0.433 | 0.375 | 0.953 | 1.609 |
| 6.81 | 0.483 | 0.371 | 0.952 | 1.482 |

Hop 2 takes the ion from the site of atom 23 in cell [1 0 1] to that of atom 22. At the highest image its neighbours are Cu at 2.13, Cu at 2.31, Li at 2.43, In at 2.70, Na at 2.97, P at 3.23 Å. The tries that converged had saddles at 2.495, 2.495 and 2.495 eV.

| Path (Å) | x | y | z | Energy (eV) |
| --- | --- | --- | --- | --- |
| 0.00 | 1.008 | 0.570 | 1.052 | 0.065 |
| 0.88 | 0.985 | 0.560 | 1.046 | 0.279 |
| 1.77 | 0.960 | 0.526 | 1.026 | 1.321 |
| 2.65 | 0.936 | 0.482 | 1.000 | 1.947 |
| 3.54 | 0.882 | 0.452 | 0.978 | 2.156 |
| 4.44 | 0.784 | 0.425 | 0.961 | 2.495 |
| 5.25 | 0.668 | 0.393 | 0.957 | 2.177 |
| 6.07 | 0.555 | 0.373 | 0.953 | 1.627 |
| 6.88 | 0.506 | 0.370 | 0.952 | 1.483 |

Hop 3 takes the ion from the site of atom 28 in cell [0 0 −1] to that of atom 17. At the highest image its neighbours are Cu at 2.10, Cu at 2.20, Cu at 2.31, Cu at 2.59, In at 2.77, Li at 2.93 Å. The tries that converged had saddles at 2.135, 2.139 and 2.140 eV.

| Path (Å) | x | y | z | Energy (eV) |
| --- | --- | --- | --- | --- |
| 0.00 | 0.516 | 0.817 | -0.068 | 0.012 |
| 1.08 | 0.519 | 0.814 | -0.064 | 0.299 |
| 2.17 | 0.524 | 0.827 | -0.059 | 0.333 |
| 3.26 | 0.551 | 0.843 | -0.047 | 0.626 |
| 4.35 | 0.620 | 0.880 | -0.025 | 1.668 |
| 5.44 | 0.748 | 0.921 | 0.004 | 2.135 |
| 6.81 | 0.899 | 0.963 | 0.062 | 1.305 |
| 8.18 | 0.955 | 0.987 | 0.095 | 0.894 |
| 9.57 | 0.960 | 0.989 | 0.097 | 0.886 |

Hop 4 takes the ion from the site of atom 27 in cell [0 0 0] to that of atom 26. At the highest image its neighbours are Cu at 2.19, Cu at 2.59, Na at 2.60, In at 2.62, In at 2.70, In at 2.87 Å. The tries that converged had saddles at 2.158, 2.167 and 2.158 eV.

| Path (Å) | x | y | z | Energy (eV) |
| --- | --- | --- | --- | --- |
| 0.00 | 0.008 | 0.519 | 0.591 | 0.405 |
| 0.82 | 0.043 | 0.529 | 0.589 | 0.549 |
| 1.64 | 0.138 | 0.555 | 0.582 | 1.363 |
| 2.46 | 0.273 | 0.589 | 0.575 | 2.094 |
| 3.26 | 0.377 | 0.614 | 0.565 | 2.158 |
| 3.98 | 0.416 | 0.645 | 0.533 | 2.110 |
| 4.68 | 0.450 | 0.677 | 0.504 | 0.944 |
| 5.37 | 0.486 | 0.703 | 0.485 | 0.147 |
| 6.06 | 0.507 | 0.718 | 0.479 | 0.000 |

Hop 5 takes the ion from the site of atom 27 in cell [1 0 0] to that of atom 26. At the highest image its neighbours are Cu at 2.18, Cu at 2.54, Na at 2.59, In at 2.60, In at 2.73, In at 2.96 Å. The tries that converged had saddles at 2.236, 2.226 and 2.236 eV.

| Path (Å) | x | y | z | Energy (eV) |
| --- | --- | --- | --- | --- |
| 0.00 | 0.999 | 0.518 | 0.591 | 0.406 |
| 0.84 | 0.960 | 0.528 | 0.589 | 0.587 |
| 1.68 | 0.855 | 0.558 | 0.582 | 1.548 |
| 2.53 | 0.718 | 0.594 | 0.575 | 2.194 |
| 3.37 | 0.622 | 0.619 | 0.561 | 2.226 |
| 4.07 | 0.587 | 0.649 | 0.529 | 2.050 |
| 4.76 | 0.555 | 0.680 | 0.501 | 0.805 |
| 5.43 | 0.524 | 0.704 | 0.484 | 0.122 |
| 6.09 | 0.504 | 0.718 | 0.478 | 0.001 |

Hop 6 takes the ion from the site of atom 21 in cell [−1 0 0] to that of atom 20. At the highest image its neighbours are Cu at 2.14, Li at 2.48, In at 2.69, Na at 2.81, In at 2.94, Cu at 3.19 Å. The tries that converged had saddles at 3.014 and 3.014 eV.

| Path (Å) | x | y | z | Energy (eV) |
| --- | --- | --- | --- | --- |
| 0.00 | 0.006 | 0.084 | 0.637 | 1.169 |
| 0.76 | 0.040 | 0.097 | 0.635 | 1.333 |
| 1.53 | 0.108 | 0.118 | 0.633 | 1.996 |
| 2.30 | 0.220 | 0.146 | 0.626 | 2.740 |
| 3.09 | 0.325 | 0.167 | 0.608 | 3.014 |
| 4.30 | 0.454 | 0.197 | 0.571 | 2.510 |
| 5.53 | 0.500 | 0.241 | 0.514 | 1.441 |
| 6.78 | 0.520 | 0.249 | 0.476 | 0.652 |
| 8.02 | 0.512 | 0.254 | 0.474 | 0.378 |

Hop 7 takes the ion from the site of atom 21 in cell [0 0 0] to that of atom 20. At the highest image its neighbours are Cu at 2.15, Li at 2.48, In at 2.70, Na at 2.79, In at 2.91, Cu at 3.13 Å. The tries that converged had saddles at 3.021 and 3.021 eV.

| Path (Å) | x | y | z | Energy (eV) |
| --- | --- | --- | --- | --- |
| 0.00 | 0.988 | 0.083 | 0.637 | 1.170 |
| 0.99 | 0.930 | 0.104 | 0.635 | 1.534 |
| 1.99 | 0.801 | 0.138 | 0.629 | 2.577 |
| 3.00 | 0.671 | 0.166 | 0.608 | 3.021 |
| 3.99 | 0.564 | 0.187 | 0.576 | 2.636 |
| 4.99 | 0.524 | 0.229 | 0.535 | 2.004 |
| 5.98 | 0.491 | 0.251 | 0.488 | 0.908 |
| 6.96 | 0.483 | 0.250 | 0.473 | 0.575 |
| 7.95 | 0.488 | 0.253 | 0.474 | 0.379 |

Hop 10 takes the ion from the site of atom 26 in cell [0 0 0] to that of atom 24. At the highest image its neighbours are In at 2.37, Na at 2.63, Na at 2.64, Na at 2.72, Na at 3.06, Cu at 3.47 Å.

| Path (Å) | x | y | z | Energy (eV) |
| --- | --- | --- | --- | --- |
| 0.00 | 0.505 | 0.720 | 0.474 | 1.240 |
| 0.71 | 0.504 | 0.714 | 0.468 | 1.372 |
| 1.41 | 0.503 | 0.705 | 0.449 | 1.835 |
| 2.11 | 0.500 | 0.701 | 0.412 | 2.840 |
| 2.81 | 0.500 | 0.701 | 0.371 | 3.385 |
| 3.61 | 0.500 | 0.712 | 0.324 | 2.853 |
| 4.41 | 0.500 | 0.727 | 0.278 | 1.782 |
| 5.20 | 0.505 | 0.741 | 0.238 | 0.717 |
| 5.99 | 0.508 | 0.749 | 0.215 | 0.405 |

Hop 11 takes the ion from the site of atom 21 in cell [−1 0 0] to that of atom 21. At the highest image its neighbours are Li at 2.59, In at 2.61, In at 2.66, In at 2.76, In at 2.77, Cu at 3.39 Å. The tries that converged had saddles at 2.139 and 2.127 eV.

| Path (Å) | x | y | z | Energy (eV) |
| --- | --- | --- | --- | --- |
| 0.00 | 0.015 | 0.081 | 0.635 | 0.381 |
| 1.15 | 0.045 | 0.086 | 0.637 | 0.595 |
| 2.30 | 0.122 | 0.105 | 0.646 | 1.119 |
| 3.46 | 0.326 | 0.151 | 0.665 | 1.995 |
| 4.62 | 0.508 | 0.166 | 0.689 | 2.127 |
| 6.06 | 0.744 | 0.167 | 0.667 | 1.915 |
| 7.51 | 0.932 | 0.109 | 0.644 | 1.131 |
| 8.97 | 0.969 | 0.087 | 0.635 | 0.656 |
| 10.43 | 0.980 | 0.080 | 0.635 | 0.378 |

Hop 12 takes the ion from the site of atom 27 in cell [−1 0 0] to that of atom 27. At the highest image its neighbours are Cu at 2.52, In at 2.58, Na at 2.66, Cu at 2.68, In at 2.86, In at 2.88 Å. The tries that converged had saddles at 2.229, 2.231 and 2.233 eV.

| Path (Å) | x | y | z | Energy (eV) |
| --- | --- | --- | --- | --- |
| 0.00 | -0.983 | 0.518 | 0.596 | 0.001 |
| 0.82 | -0.938 | 0.519 | 0.600 | 0.105 |
| 1.65 | -0.814 | 0.529 | 0.606 | 0.858 |
| 2.47 | -0.648 | 0.552 | 0.607 | 2.046 |
| 3.29 | -0.475 | 0.570 | 0.609 | 2.229 |
| 4.06 | -0.319 | 0.549 | 0.607 | 1.954 |
| 4.83 | -0.165 | 0.528 | 0.606 | 0.762 |
| 5.61 | -0.052 | 0.519 | 0.600 | 0.101 |
| 6.40 | -0.009 | 0.518 | 0.597 | 0.001 |

Hop 13 takes the ion from the site of atom 17 in cell [−1 0 0] to that of atom 17. At the highest image its neighbours are Cu at 2.12, Cu at 2.25, Li at 2.52, Li at 2.56, Na at 2.59, Li at 2.74 Å. The tries that converged had saddles at 2.799, 2.799 and 2.799 eV.

| Path (Å) | x | y | z | Energy (eV) |
| --- | --- | --- | --- | --- |
| 0.00 | 0.011 | 0.979 | 0.098 | 0.012 |
| 1.10 | 0.036 | 0.983 | 0.097 | 0.055 |
| 2.19 | 0.107 | 0.982 | 0.109 | 0.438 |
| 3.27 | 0.277 | 0.977 | 0.138 | 2.076 |
| 4.35 | 0.491 | 0.976 | 0.161 | 2.799 |
| 5.17 | 0.655 | 0.977 | 0.149 | 2.481 |
| 5.98 | 0.802 | 0.978 | 0.125 | 1.324 |
| 6.76 | 0.906 | 0.983 | 0.106 | 0.273 |
| 7.54 | 0.954 | 0.984 | 0.097 | 0.012 |

Hop 14 takes the ion from the site of atom 18 in cell [−1 0 0] to that of atom 18. At the highest image its neighbours are Li at 2.34, In at 2.62, In at 2.64, Na at 2.64, Na at 2.79, Na at 3.65 Å.

| Path (Å) | x | y | z | Energy (eV) |
| --- | --- | --- | --- | --- |
| 0.00 | -0.487 | 0.220 | 0.198 | 0.347 |
| 1.11 | -0.489 | 0.221 | 0.198 | 0.194 |
| 2.23 | -0.452 | 0.224 | 0.202 | 0.186 |
| 3.38 | -0.253 | 0.237 | 0.218 | 1.429 |
| 4.52 | -0.014 | 0.251 | 0.234 | 1.725 |
| 5.68 | 0.229 | 0.237 | 0.216 | 1.461 |
| 6.84 | 0.433 | 0.224 | 0.202 | 0.183 |
| 7.99 | 0.468 | 0.221 | 0.198 | 0.187 |
| 9.14 | 0.469 | 0.220 | 0.199 | 0.347 |

Hop 15 takes the ion from the site of atom 19 in cell [−1 0 0] to that of atom 19. At the highest image its neighbours are In at 2.36, Na at 2.53, Na at 2.57, Na at 2.95, Na at 2.96, Li at 3.34 Å. The tries that converged had saddles at 2.783, 2.784 and 2.785 eV.

| Path (Å) | x | y | z | Energy (eV) |
| --- | --- | --- | --- | --- |
| 0.00 | -0.973 | 0.456 | 0.326 | 0.436 |
| 0.68 | -0.909 | 0.461 | 0.330 | 0.645 |
| 1.35 | -0.784 | 0.474 | 0.335 | 1.518 |
| 2.02 | -0.642 | 0.486 | 0.338 | 2.408 |
| 2.68 | -0.496 | 0.491 | 0.339 | 2.783 |
| 3.37 | -0.343 | 0.486 | 0.338 | 2.396 |
| 4.05 | -0.197 | 0.473 | 0.335 | 1.463 |
| 4.73 | -0.077 | 0.461 | 0.330 | 0.613 |
| 5.40 | -0.021 | 0.456 | 0.326 | 0.436 |

Hop 16 takes the ion from the site of atom 20 in cell [−1 0 0] to that of atom 20. At the highest image its neighbours are Cu at 2.12, Li at 2.26, Na at 2.61, In at 2.69, In at 2.82, P at 3.49 Å.

| Path (Å) | x | y | z | Energy (eV) |
| --- | --- | --- | --- | --- |
| 0.00 | -0.504 | 0.254 | 0.468 | 1.169 |
| 0.80 | -0.434 | 0.252 | 0.464 | 1.613 |
| 1.59 | -0.301 | 0.257 | 0.452 | 2.782 |
| 2.38 | -0.137 | 0.262 | 0.438 | 3.632 |
| 3.17 | 0.036 | 0.265 | 0.430 | 3.679 |
| 3.89 | 0.189 | 0.261 | 0.442 | 3.478 |
| 4.61 | 0.334 | 0.257 | 0.455 | 2.488 |
| 5.34 | 0.448 | 0.253 | 0.465 | 1.486 |
| 6.05 | 0.504 | 0.254 | 0.468 | 1.170 |

Hop 17 takes the ion from the site of atom 22 in cell [−1 0 0] to that of atom 22. At the highest image its neighbours are Cu at 2.25, Li at 2.35, Cu at 2.42, Cu at 2.42, In at 2.81, In at 2.82 Å. The tries that converged had saddles at 1.613, 1.613 and 1.613 eV.

| Path (Å) | x | y | z | Energy (eV) |
| --- | --- | --- | --- | --- |
| 0.00 | -0.510 | 0.369 | 0.952 | 0.065 |
| 1.02 | -0.476 | 0.370 | 0.952 | 0.270 |
| 2.04 | -0.316 | 0.383 | 0.946 | 1.113 |
| 3.05 | -0.117 | 0.403 | 0.942 | 1.596 |
| 4.05 | 0.004 | 0.412 | 0.958 | 1.613 |
| 5.08 | 0.136 | 0.401 | 0.941 | 1.555 |
| 6.10 | 0.335 | 0.381 | 0.946 | 0.999 |
| 7.11 | 0.479 | 0.370 | 0.951 | 0.254 |
| 8.12 | 0.498 | 0.369 | 0.952 | 0.065 |

Hop 18 takes the ion from the site of atom 23 in cell [−1 0 0] to that of atom 23. At the highest image its neighbours are Cu at 2.13, Li at 2.28, Cu at 2.43, Cu at 2.45, Li at 2.60, Li at 2.63 Å.

| Path (Å) | x | y | z | Energy (eV) |
| --- | --- | --- | --- | --- |
| 0.00 | -1.002 | 0.578 | 0.057 | 1.481 |
| 1.19 | -0.995 | 0.582 | 0.055 | 1.797 |
| 2.39 | -0.954 | 0.591 | 0.051 | 2.504 |
| 3.59 | -0.775 | 0.618 | 0.051 | 3.348 |
| 4.79 | -0.555 | 0.638 | 0.062 | 3.627 |
| 5.99 | -0.516 | 0.634 | 0.063 | 3.663 |
| 7.48 | -0.242 | 0.615 | 0.052 | 3.435 |
| 8.96 | -0.037 | 0.587 | 0.053 | 2.013 |
| 10.44 | 0.005 | 0.578 | 0.056 | 1.480 |

Hop 19 takes the ion from the site of atom 24 in cell [−1 0 0] to that of atom 24. At the highest image its neighbours are Cu at 2.22, Li at 2.27, Na at 2.63, In at 2.69, In at 2.79, Na at 3.16 Å.

| Path (Å) | x | y | z | Energy (eV) |
| --- | --- | --- | --- | --- |
| 0.00 | -0.494 | 0.754 | 0.214 | 1.240 |
| 0.84 | -0.451 | 0.751 | 0.213 | 1.411 |
| 1.68 | -0.326 | 0.747 | 0.223 | 2.395 |
| 2.54 | -0.156 | 0.742 | 0.241 | 3.899 |
| 3.41 | 0.037 | 0.745 | 0.253 | 4.389 |
| 4.17 | 0.198 | 0.743 | 0.243 | 3.837 |
| 4.93 | 0.352 | 0.749 | 0.228 | 2.493 |
| 5.69 | 0.471 | 0.752 | 0.217 | 1.464 |
| 6.47 | 0.508 | 0.754 | 0.214 | 1.241 |

Hop 20 takes the ion from the site of atom 25 in cell [−1 0 0] to that of atom 25. At the highest image its neighbours are Na at 2.42, In at 2.43, Li at 2.55, Na at 2.60, Li at 2.71, Na at 3.07 Å.

| Path (Å) | x | y | z | Energy (eV) |
| --- | --- | --- | --- | --- |
| 0.00 | -0.972 | 0.955 | 0.368 | 0.605 |
| 1.12 | -0.971 | 0.957 | 0.370 | 0.613 |
| 2.23 | -0.886 | 0.962 | 0.372 | 0.995 |
| 3.35 | -0.685 | 0.978 | 0.381 | 2.382 |
| 4.47 | -0.461 | 0.992 | 0.391 | 2.878 |
| 5.62 | -0.227 | 0.989 | 0.390 | 2.527 |
| 6.76 | -0.058 | 0.969 | 0.378 | 1.149 |
| 7.91 | -0.015 | 0.958 | 0.370 | 0.621 |
| 9.08 | -0.007 | 0.955 | 0.368 | 0.607 |

Hop 21 takes the ion from the site of atom 26 in cell [−1 0 0] to that of atom 26. At the highest image its neighbours are Cu at 2.19, Li at 2.44, In at 2.59, Na at 2.77, In at 2.81, In at 2.97 Å. The tries that converged had saddles at 1.908, 1.916 and 1.915 eV.

| Path (Å) | x | y | z | Energy (eV) |
| --- | --- | --- | --- | --- |
| 0.00 | -0.500 | 0.721 | 0.477 | 0.405 |
| 0.88 | -0.441 | 0.727 | 0.479 | 0.664 |
| 1.76 | -0.283 | 0.746 | 0.480 | 1.576 |
| 2.65 | -0.100 | 0.764 | 0.476 | 1.908 |
| 3.50 | 0.027 | 0.767 | 0.466 | 1.852 |
| 4.36 | 0.147 | 0.764 | 0.480 | 1.901 |
| 5.21 | 0.319 | 0.744 | 0.480 | 1.505 |
| 6.07 | 0.466 | 0.725 | 0.479 | 0.618 |
| 6.93 | 0.510 | 0.721 | 0.477 | 0.406 |

Hop 23 takes the ion from the site of atom 20 in cell [0 0 0] to that of atom 18. At the highest image its neighbours are In at 2.39, Na at 2.63, Na at 2.63, Na at 2.80, Na at 2.84, Li at 3.28 Å. The tries that converged had saddles at 2.522, 2.522 and 2.522 eV.

| Path (Å) | x | y | z | Energy (eV) |
| --- | --- | --- | --- | --- |
| 0.00 | 0.501 | 0.249 | 0.471 | 0.348 |
| 0.58 | 0.502 | 0.234 | 0.457 | 0.432 |
| 1.17 | 0.500 | 0.216 | 0.434 | 0.799 |
| 1.77 | 0.496 | 0.203 | 0.403 | 1.601 |
| 2.38 | 0.496 | 0.194 | 0.370 | 2.295 |
| 3.00 | 0.498 | 0.187 | 0.336 | 2.522 |
| 3.92 | 0.496 | 0.190 | 0.281 | 2.200 |
| 4.82 | 0.494 | 0.204 | 0.234 | 1.625 |
| 5.70 | 0.493 | 0.219 | 0.201 | 1.170 |

Hop 24 takes the ion from the site of atom 25 in cell [1 0 0] to that of atom 17. At the highest image its neighbours are Li at 2.32, Cu at 2.41, Li at 2.53, Na at 2.65, Na at 2.66, Cu at 2.88 Å.

| Path (Å) | x | y | z | Energy (eV) |
| --- | --- | --- | --- | --- |
| 0.00 | 1.009 | 0.958 | 0.359 | 0.013 |
| 0.79 | 1.008 | 0.965 | 0.338 | 0.258 |
| 1.57 | 1.009 | 0.969 | 0.302 | 1.075 |
| 2.35 | 1.012 | 0.974 | 0.263 | 2.165 |
| 3.12 | 1.013 | 0.985 | 0.220 | 2.676 |
| 4.08 | 0.984 | 0.992 | 0.173 | 2.233 |
| 5.02 | 0.982 | 0.992 | 0.131 | 1.246 |
| 5.96 | 0.980 | 0.990 | 0.105 | 0.683 |
| 6.90 | 0.958 | 0.983 | 0.100 | 0.606 |

Hop 25 takes the ion from the site of atom 24 in cell [0 0 0] to that of atom 17. At the highest image its neighbours are Li at 2.22, Cu at 2.25, Cu at 2.36, Cu at 2.39, Cu at 2.40, Na at 2.84 Å. The tries that converged had saddles at 2.904, 2.904 and 2.904 eV.

| Path (Å) | x | y | z | Energy (eV) |
| --- | --- | --- | --- | --- |
| 0.00 | 0.509 | 0.753 | 0.209 | 0.013 |
| 0.69 | 0.525 | 0.764 | 0.202 | 0.147 |
| 1.39 | 0.562 | 0.788 | 0.189 | 0.737 |
| 2.09 | 0.622 | 0.820 | 0.173 | 1.641 |
| 2.80 | 0.688 | 0.852 | 0.149 | 2.542 |
| 3.50 | 0.771 | 0.882 | 0.126 | 2.904 |
| 4.50 | 0.896 | 0.928 | 0.113 | 2.290 |
| 5.50 | 0.946 | 0.969 | 0.102 | 1.442 |
| 6.52 | 0.957 | 0.981 | 0.098 | 1.240 |

Hop 26 takes the ion from the site of atom 27 in cell [0 0 0] to that of atom 19. At the highest image its neighbours are Li at 2.32, Na at 2.59, Cu at 2.66, Na at 2.67, In at 2.70, In at 2.90 Å. The tries that converged had saddles at 2.597, 2.596 and 2.618 eV.

| Path (Å) | x | y | z | Energy (eV) |
| --- | --- | --- | --- | --- |
| 0.00 | 0.003 | 0.515 | 0.589 | 0.436 |
| 0.78 | 0.001 | 0.513 | 0.572 | 0.628 |
| 1.56 | -0.014 | 0.506 | 0.539 | 1.399 |
| 2.35 | -0.055 | 0.499 | 0.501 | 2.311 |
| 3.13 | -0.084 | 0.487 | 0.464 | 2.596 |
| 4.01 | -0.042 | 0.471 | 0.415 | 1.951 |
| 4.87 | -0.007 | 0.462 | 0.374 | 0.781 |
| 5.73 | 0.001 | 0.459 | 0.345 | 0.156 |
| 6.58 | 0.003 | 0.458 | 0.332 | 0.000 |

Hop 27 takes the ion from the site of atom 20 in cell [−1 0 0] to that of atom 19. At the highest image its neighbours are Cu at 2.47, In at 2.49, Li at 2.52, In at 2.70, Na at 2.88, Na at 3.00 Å.

| Path (Å) | x | y | z | Energy (eV) |
| --- | --- | --- | --- | --- |
| 0.00 | -0.491 | 0.252 | 0.472 | 0.436 |
| 0.86 | -0.470 | 0.263 | 0.474 | 0.604 |
| 1.73 | -0.390 | 0.288 | 0.467 | 1.554 |
| 2.60 | -0.254 | 0.314 | 0.446 | 2.730 |
| 3.47 | -0.109 | 0.336 | 0.418 | 2.793 |
| 4.35 | -0.071 | 0.376 | 0.395 | 2.698 |
| 5.24 | -0.034 | 0.418 | 0.368 | 2.070 |
| 6.11 | -0.012 | 0.445 | 0.342 | 1.432 |
| 6.98 | -0.004 | 0.455 | 0.326 | 1.169 |

Hop 29 takes the ion from the site of atom 18 in cell [0 1 0] to that of atom 17. At the highest image its neighbours are Li at 2.18, Cu at 2.29, Na at 2.55, In at 2.58, Li at 2.68, Cu at 2.94 Å.

| Path (Å) | x | y | z | Energy (eV) |
| --- | --- | --- | --- | --- |
| 0.00 | 0.504 | 1.217 | 0.198 | 0.012 |
| 0.83 | 0.515 | 1.206 | 0.196 | 0.274 |
| 1.67 | 0.552 | 1.179 | 0.186 | 1.289 |
| 2.49 | 0.620 | 1.140 | 0.163 | 2.589 |
| 3.31 | 0.723 | 1.107 | 0.138 | 3.118 |
| 4.28 | 0.868 | 1.070 | 0.118 | 2.336 |
| 5.26 | 0.950 | 1.026 | 0.107 | 1.073 |
| 6.25 | 0.972 | 0.997 | 0.102 | 0.509 |
| 7.24 | 0.959 | 0.984 | 0.097 | 0.348 |

Hop 30 takes the ion from the site of atom 28 in cell [1 0 −1] to that of atom 17. At the highest image its neighbours are Cu at 2.10, Cu at 2.19, Cu at 2.31, Cu at 2.60, In at 2.77, Li at 2.89 Å. The tries that converged had saddles at 2.263, 2.264 and 2.262 eV.

| Path (Å) | x | y | z | Energy (eV) |
| --- | --- | --- | --- | --- |
| 0.00 | 1.504 | 0.818 | -0.067 | 0.012 |
| 1.59 | 1.493 | 0.824 | -0.059 | 0.375 |
| 3.17 | 1.492 | 0.829 | -0.056 | 0.241 |
| 4.76 | 1.482 | 0.828 | -0.056 | 0.295 |
| 6.32 | 1.409 | 0.862 | -0.032 | 1.263 |
| 7.88 | 1.247 | 0.921 | 0.007 | 2.262 |
| 9.49 | 1.082 | 0.971 | 0.074 | 1.218 |
| 11.10 | 1.016 | 0.987 | 0.099 | 0.962 |
| 12.72 | 0.982 | 0.981 | 0.103 | 0.946 |

Hop 31 takes the ion from the site of atom 25 in cell [1 0 0] to that of atom 24. At the highest image its neighbours are Li at 2.33, In at 2.50, In at 2.58, Na at 2.86, Na at 2.93, Cu at 3.21 Å.

| Path (Å) | x | y | z | Energy (eV) |
| --- | --- | --- | --- | --- |
| 0.00 | 1.002 | 0.955 | 0.368 | 1.240 |
| 0.91 | 1.005 | 0.953 | 0.366 | 1.465 |
| 1.81 | 0.989 | 0.940 | 0.348 | 2.264 |
| 2.72 | 0.944 | 0.906 | 0.318 | 3.412 |
| 3.63 | 0.884 | 0.863 | 0.290 | 3.944 |
| 4.60 | 0.790 | 0.827 | 0.255 | 3.418 |
| 5.57 | 0.644 | 0.794 | 0.233 | 2.145 |
| 6.54 | 0.547 | 0.765 | 0.217 | 0.890 |
| 7.50 | 0.515 | 0.753 | 0.211 | 0.605 |

Hop 32 takes the ion from the site of atom 26 in cell [−1 0 0] to that of atom 25. At the highest image its neighbours are Li at 2.34, Cu at 2.37, In at 2.45, In at 2.85, In at 2.85, Na at 2.92 Å. The tries that converged had saddles at 2.619, 2.619 and 2.618 eV.

| Path (Å) | x | y | z | Energy (eV) |
| --- | --- | --- | --- | --- |
| 0.00 | -0.487 | 0.721 | 0.479 | 0.606 |
| 0.73 | -0.464 | 0.730 | 0.481 | 0.734 |
| 1.47 | -0.387 | 0.753 | 0.483 | 1.374 |
| 2.22 | -0.270 | 0.783 | 0.481 | 2.224 |
| 2.98 | -0.141 | 0.807 | 0.466 | 2.618 |
| 3.92 | -0.053 | 0.851 | 0.442 | 2.415 |
| 4.85 | -0.020 | 0.903 | 0.416 | 1.608 |
| 5.79 | -0.007 | 0.939 | 0.385 | 0.652 |
| 6.74 | 0.001 | 0.952 | 0.372 | 0.406 |

Hop 33 takes the ion from the site of atom 25 in cell [0 0 0] to that of atom 24. At the highest image its neighbours are Li at 2.36, In at 2.50, In at 2.56, Na at 2.83, Na at 2.89, Cu at 3.16 Å.

| Path (Å) | x | y | z | Energy (eV) |
| --- | --- | --- | --- | --- |
| 0.00 | 0.018 | 0.955 | 0.368 | 1.239 |
| 1.06 | 0.016 | 0.953 | 0.366 | 1.406 |
| 2.11 | 0.027 | 0.940 | 0.350 | 2.196 |
| 3.15 | 0.070 | 0.901 | 0.317 | 3.416 |
| 4.18 | 0.132 | 0.851 | 0.290 | 3.985 |
| 5.28 | 0.268 | 0.816 | 0.250 | 3.342 |
| 6.38 | 0.417 | 0.779 | 0.224 | 1.538 |
| 7.48 | 0.487 | 0.756 | 0.213 | 0.706 |
| 8.57 | 0.504 | 0.752 | 0.211 | 0.606 |

Hop 34 takes the ion from the site of atom 22 in cell [0 0 −1] to that of atom 18. At the highest image its neighbours are Cu at 2.39, Cu at 2.45, Li at 2.61, In at 2.64, Li at 2.70, Na at 2.75 Å. The tries that converged had saddles at 1.884 and 1.882 eV.

| Path (Å) | x | y | z | Energy (eV) |
| --- | --- | --- | --- | --- |
| 0.00 | 0.493 | 0.373 | -0.051 | 0.347 |
| 1.43 | 0.493 | 0.371 | -0.038 | 0.314 |
| 2.86 | 0.485 | 0.341 | 0.019 | 1.351 |
| 4.29 | 0.523 | 0.311 | 0.080 | 1.882 |
| 5.00 | 0.519 | 0.307 | 0.110 | 1.792 |
| 5.70 | 0.507 | 0.293 | 0.137 | 1.344 |
| 6.39 | 0.498 | 0.271 | 0.158 | 0.766 |
| 7.06 | 0.493 | 0.246 | 0.177 | 0.243 |
| 7.72 | 0.492 | 0.229 | 0.190 | 0.065 |

Hop 35 takes the ion from the site of atom 18 in cell [1 1 0] to that of atom 17. At the highest image its neighbours are Li at 2.39, Cu at 2.41, In at 2.51, Li at 2.74, Na at 2.84, Cu at 2.97 Å. The tries that converged had saddles at 2.840 and 2.583 eV.

| Path (Å) | x | y | z | Energy (eV) |
| --- | --- | --- | --- | --- |
| 0.00 | 1.495 | 1.218 | 0.198 | 0.012 |
| 1.56 | 1.503 | 1.218 | 0.202 | 0.059 |
| 3.10 | 1.518 | 1.218 | 0.203 | 0.679 |
| 4.64 | 1.434 | 1.209 | 0.188 | 1.238 |
| 6.18 | 1.252 | 1.163 | 0.128 | 2.583 |
| 7.95 | 1.069 | 1.081 | 0.116 | 1.912 |
| 9.71 | 1.026 | 1.006 | 0.106 | 0.425 |
| 11.48 | 0.966 | 0.984 | 0.099 | 0.128 |
| 13.24 | 0.962 | 0.983 | 0.098 | 0.346 |

Hop 36 takes the ion from the site of atom 26 in cell [0 0 0] to that of atom 25. At the highest image its neighbours are Li at 2.35, Cu at 2.38, In at 2.44, In at 2.83, In at 2.88, Na at 2.92 Å. The tries that converged had saddles at 2.563, 2.563 and 2.563 eV.

| Path (Å) | x | y | z | Energy (eV) |
| --- | --- | --- | --- | --- |
| 0.00 | 0.500 | 0.719 | 0.479 | 0.606 |
| 0.77 | 0.478 | 0.729 | 0.482 | 0.747 |
| 1.53 | 0.400 | 0.752 | 0.484 | 1.425 |
| 2.28 | 0.288 | 0.784 | 0.482 | 2.188 |
| 3.04 | 0.168 | 0.807 | 0.465 | 2.563 |
| 3.94 | 0.087 | 0.852 | 0.440 | 2.369 |
| 4.86 | 0.056 | 0.902 | 0.414 | 1.550 |
| 5.76 | 0.033 | 0.938 | 0.385 | 0.635 |
| 6.66 | 0.017 | 0.952 | 0.371 | 0.407 |

Hop 37 takes the ion from the site of atom 27 in cell [0 0 0] to that of atom 22. At the highest image its neighbours are Li at 2.38, In at 2.44, In at 2.49, Cu at 2.64, In at 2.94, In at 3.33 Å.

| Path (Å) | x | y | z | Energy (eV) |
| --- | --- | --- | --- | --- |
| 0.00 | 0.013 | 0.515 | 0.598 | 0.065 |
| 1.69 | 0.032 | 0.492 | 0.618 | 0.600 |
| 3.37 | 0.081 | 0.414 | 0.670 | 1.987 |
| 5.03 | 0.175 | 0.345 | 0.746 | 1.800 |
| 6.71 | 0.129 | 0.341 | 0.753 | 1.961 |
| 8.39 | 0.163 | 0.402 | 0.802 | 2.684 |
| 9.68 | 0.345 | 0.430 | 0.856 | 1.856 |
| 10.97 | 0.424 | 0.395 | 0.911 | 0.918 |
| 12.26 | 0.493 | 0.370 | 0.948 | 0.000 |

A hop's forward barrier is its saddle less its start, and its backward one the saddle less its end. The last column is the furthest that any other atom ends from where it began, which is large when the hop rearranges its surroundings.

| Hop | Length (Å) | Start (eV) | Saddle (eV) | End (eV) | Forward (eV) | Back (eV) | Steps | Others move (Å) |
| --- | --- | --- | --- | --- | --- | --- | --- | --- |
| 1 | 3.90 | 0.065 | 2.444 | 1.482 | 2.379 | 0.962 | 72 | 0.55 |
| 2 | 3.91 | 0.065 | 2.495 | 1.483 | 2.430 | 1.012 | 65 | 0.55 |
| 3 | 3.93 | 0.012 | 2.135 | 0.886 | 2.123 | 1.249 | 152 | 2.84 |
| 4 | 3.94 | 0.405 | 2.158 | 0.000 | 1.753 | 2.158 | 102 | 0.59 |
| 5 | 3.95 | 0.406 | 2.226 | 0.001 | 1.820 | 2.225 | 97 | 0.56 |
| 6 | 4.01 | 1.169 | 3.014 | 0.378 | 1.845 | 2.635 | 91 | 0.55 |
| 7 | 4.02 | 1.170 | 3.021 | 0.379 | 1.851 | 2.642 | 68 | 0.57 |
| 8 | 4.02 | did not converge |  |  |  |  |  |  |
| 9 | 4.03 | did not converge |  |  |  |  |  |  |
| 10 | 4.06 | 1.240 | 3.385 | 0.405 | 2.145 | 2.979 | 62 | 0.59 |
| 11 | 4.06 | 0.381 | 2.127 | 0.378 | 1.747 | 1.749 | 181 | 0.65 |
| 12 | 4.06 | 0.001 | 2.229 | 0.001 | 2.228 | 2.228 | 57 | 0.64 |
| 13 | 4.06 | 0.012 | 2.799 | 0.012 | 2.786 | 2.787 | 70 | 0.89 |
| 14 | 4.06 | 0.347 | 1.725 | 0.347 | 1.378 | 1.378 | 272 | 0.18 |
| 15 | 4.06 | 0.436 | 2.783 | 0.436 | 2.347 | 2.347 | 69 | 0.50 |
| 16 | 4.06 | 1.169 | 3.679 | 1.170 | 2.510 | 2.509 | 53 | 0.50 |
| 17 | 4.06 | 0.065 | 1.613 | 0.065 | 1.548 | 1.548 | 97 | 0.56 |
| 18 | 4.06 | 1.481 | 3.663 | 1.480 | 2.182 | 2.183 | 179 | 0.31 |
| 19 | 4.06 | 1.240 | 4.389 | 1.241 | 3.150 | 3.148 | 68 | 0.37 |
| 20 | 4.06 | 0.605 | 2.878 | 0.607 | 2.273 | 2.271 | 84 | 0.42 |
| 21 | 4.06 | 0.405 | 1.908 | 0.406 | 1.503 | 1.502 | 164 | 0.60 |
| 22 | 4.06 | did not converge |  |  |  |  |  |  |
| 23 | 4.12 | 0.348 | 2.522 | 1.170 | 2.174 | 1.352 | 69 | 0.28 |
| 24 | 4.13 | 0.013 | 2.676 | 0.606 | 2.663 | 2.070 | 92 | 0.68 |
| 25 | 4.14 | 0.013 | 2.904 | 1.240 | 2.891 | 1.664 | 90 | 0.75 |
| 26 | 4.15 | 0.436 | 2.596 | 0.000 | 2.160 | 2.596 | 84 | 0.56 |
| 27 | 4.19 | 0.436 | 2.793 | 1.169 | 2.357 | 1.624 | 87 | 0.39 |
| 28 | 4.20 | did not converge |  |  |  |  |  |  |
| 29 | 4.21 | 0.012 | 3.118 | 0.348 | 3.106 | 2.770 | 73 | 0.71 |
| 30 | 4.25 | 0.012 | 2.262 | 0.946 | 2.250 | 1.316 | 157 | 2.09 |
| 31 | 4.28 | 1.240 | 3.944 | 0.605 | 2.704 | 3.338 | 91 | 0.40 |
| 32 | 4.29 | 0.606 | 2.618 | 0.406 | 2.012 | 2.212 | 121 | 0.58 |
| 33 | 4.30 | 1.239 | 3.985 | 0.606 | 2.746 | 3.380 | 81 | 0.37 |
| 34 | 4.30 | 0.347 | 1.882 | 0.065 | 1.535 | 1.818 | 102 | 0.59 |
| 35 | 4.30 | 0.012 | 2.583 | 0.346 | 2.571 | 2.237 | 292 | 0.74 |
| 36 | 4.30 | 0.606 | 2.563 | 0.407 | 1.958 | 2.157 | 97 | 0.56 |
| 37 | 6.14 | 0.065 | 2.684 | 0.000 | 2.619 | 2.684 | 109 | 0.61 |

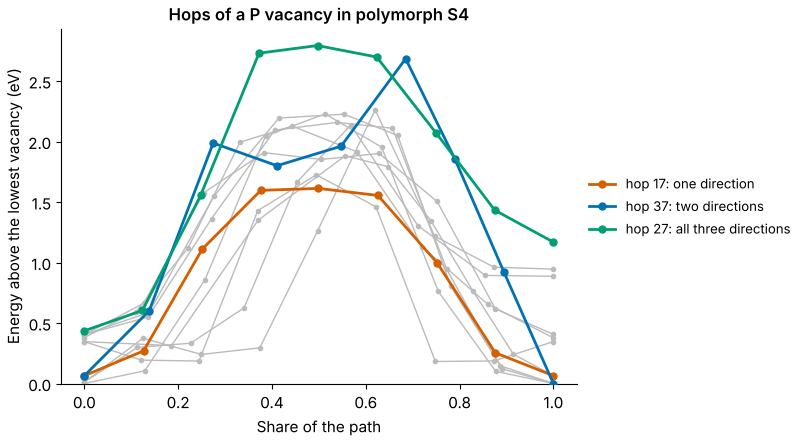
The energy along the ten lowest hops of a P vacancy in polymorph S4, and 2 more that open a way across, with a point for each image of the band. The coloured ones are those that first open a way across the crystal.

The ends also give a vacancy's energy on each kind of site. Where the lowest and highest differ, the vacancy can relax in more than one way.

| Atoms | Lowest end (eV) | Highest end (eV) |
| --- | --- | --- |
| 27 | 0.000 | 0.001 |
| 17 | 0.012 | 0.013 |
| 22 | 0.065 | 0.065 |
| 18 | 0.346 | 0.348 |
| 21 | 0.378 | 0.381 |
| 26 | 0.405 | 0.407 |
| 19 | 0.436 | 0.436 |
| 25 | 0.605 | 0.607 |
| 28 | 0.886 | 0.946 |
| 20 | 1.169 | 1.170 |
| 24 | 1.239 | 1.241 |
| 23 | 1.480 | 1.483 |

An easy hop may only rattle a vacancy between two sites. So the hops and their copies under the symmetry were added in order of their saddles, until they joined a site to its own image in another cell. That saddle, measured from the lowest vacancy, is the barrier to crossing the crystal.

| Crosses | Barrier (eV) | Set by hop |
| --- | --- | --- |
| along [1 0 0] | 1.613 | 17 |
| within the (0 1 1) planes | 2.684 | 37 |
| in all three directions | 2.793 | 27 |

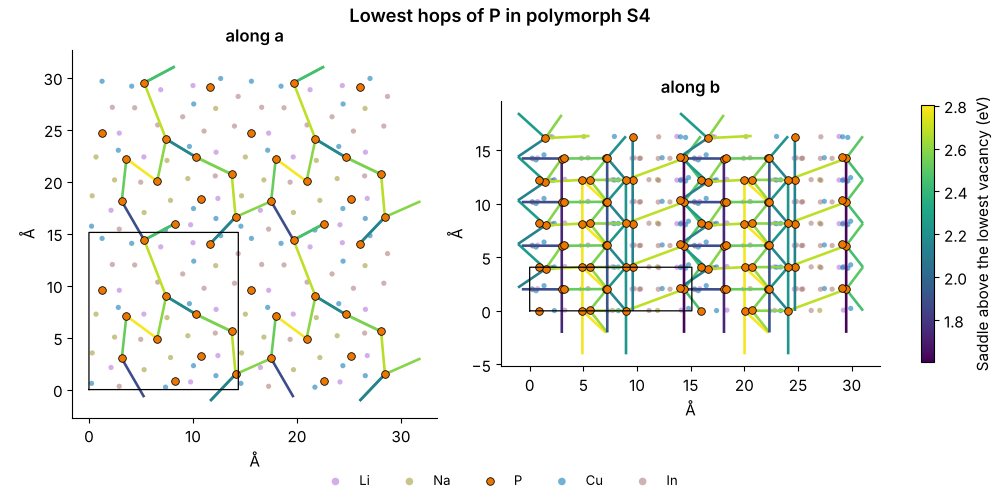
The P sites of polymorph S4 (outlined) and the hops between them whose saddles lie at most 2.79 eV above the lowest vacancy, drawn as straight lines and coloured by that height. They cross the crystal in all three directions. The black outline is the smallest cell (a, b, c = 4.06, 14.36, 15.11 Å; α, β, γ = 90°, 90°, 90°), whose axes needn't be the conventional cell's. Hops that overlap in projection may lie at different depths.

A vacancy's strain and charge reach its images, so the limiting hops were found again in 4×2×2 cells (768 sites, 16.3 Å wide). The largest of the changes in a hop's forward barrier, its backward barrier and its saddle's height above the band's lowest point is taken as the error, or 0.01 eV if it's less.

| Hop | The band's energies in the larger box (eV) | Forward and back there (eV) | In the first box (eV) |
| --- | --- | --- | --- |
| 17 | 0.000, 1.051, 1.526, 1.467, 1.077, 0.279, -0.003, 0.007, -0.001 | 1.526, 1.527 | 1.548, 1.548 |
| 27 | 0.000, 0.023, 0.149, 0.502, 1.307, 2.237, 2.621, 1.892, 0.687 | 2.621, 1.935 | 2.357, 1.624 |
| 37 | 0.000, 0.853, 1.852, 1.867, 2.678, 0.748, 0.772, -0.028, -0.072 | 2.678, 2.750 | 2.619, 2.684 |

A P vacancy crosses the crystal along [1 0 0] over 1.61 ± 0.02 eV, within the (0 1 1) planes over 2.68 ± 0.07 eV and in all three directions over 2.79 ± 0.31 eV. The error is the change in the limiting hop's own barrier in a larger box,
  though a way in more directions may need an earlier row's hop too, and share its error. It leaves out any change in that hop's height above the lowest vacancy, and the potential's own error. Of the 37 bands, 4 did not converge and are left out, so an easier way may exist.

With no vacancies put in, no diffusion of P through the framework was resolved in 40 ps at up to 1000 K.

### Diffusion of Li with vacancies

A perfect crystal this small has no vacancies, so 1 of its 64 Li ions was taken out, at random, and the cell was given a charge of -1. That stands for a doped sample whose dopants don't trap the vacancies. Each run had the lattice of the perfect crystal at its temperature, settled for 10 ps and was followed for 120 ps. D is a sixth of the slope of the mean squared displacement, between a tenth and four tenths of the run, with an error from resampling the ions. A hop is a move of over 1.8 Å in 2 ps. A run counts if under a tenth of the other atoms ended over 2 Å from where they began, and either D is over three times its error with ten ions beyond 2 Å, or over twice its error with five beyond 6 Å.

| Time (ps) | 430 K (Å²) | 570 K (Å²) | 720 K (Å²) | 860 K (Å²) | 1000 K (Å²) |
| --- | --- | --- | --- | --- | --- |
| 0.1 | 0.163 | 0.229 | 0.310 | 0.405 | 0.512 |
| 0.2 | 0.186 | 0.262 | 0.355 | 0.466 | 0.634 |
| 0.3 | 0.182 | 0.260 | 0.365 | 0.492 | 0.716 |
| 0.6 | 0.178 | 0.253 | 0.370 | 0.509 | 0.842 |
| 1.1 | 0.181 | 0.262 | 0.390 | 0.540 | 0.996 |
| 2.0 | 0.183 | 0.264 | 0.408 | 0.565 | 1.227 |
| 3.6 | 0.181 | 0.271 | 0.426 | 0.603 | 1.596 |
| 6.6 | 0.176 | 0.279 | 0.458 | 0.679 | 2.200 |
| 12.0 | 0.178 | 0.278 | 0.495 | 0.809 | 3.306 |
| 18.0 | 0.178 | 0.282 | 0.510 | 0.863 | 4.442 |
| 24.0 | 0.180 | 0.280 | 0.557 | 0.869 | 5.709 |
| 30.0 | 0.183 | 0.283 | 0.570 | 0.926 | 6.740 |
| 36.0 | 0.179 | 0.281 | 0.595 | 0.992 | 8.030 |
| 42.0 | 0.177 | 0.293 | 0.598 | 1.121 | 8.917 |
| 48.0 | 0.183 | 0.298 | 0.571 | 1.010 | 10.609 |

| T (K) | Hops | Ions beyond 2 Å | Beyond 6 Å | Other atoms moved (%) | D (cm²/s) |
| --- | --- | --- | --- | --- | --- |
| 430 | 0 | 0 | 0 | 0 | not resolved |
| 570 | 6 | 0 | 0 | 0 | not resolved |
| 720 | 15 | 2 | 0 | 1 | not resolved |
| 860 | 33 | 6 | 1 | 2 | not resolved |
| 1000 | 188 | 38 | 14 | 34 | not given |

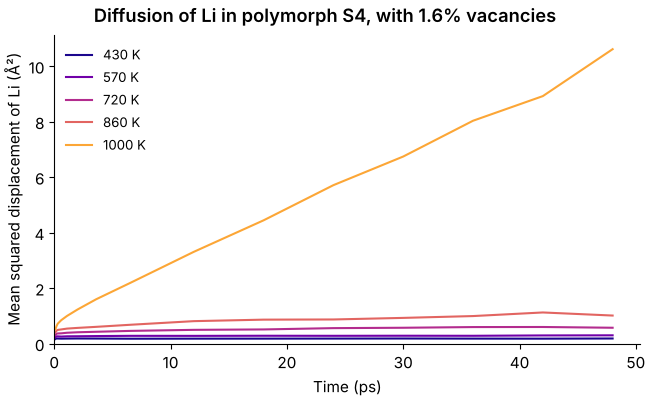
The mean squared displacement of Li in polymorph S4 with 1.6% of its sites empty.

With 1 vacancy on 64 Li sites (1.6%), no run gave a diffusion coefficient. At 430, 570, 720 and 860 K too little motion was seen in 120 ps. At 1000 K a tenth or more of the other atoms moved too. The number of vacancies was chosen and not calculated, and an undoped crystal would usually have far fewer and conduct less.

## Valence photoemission of Na4Li4In5Cu5P6, polymorph S4

An X-ray ejects a valence electron from close to a nucleus, where its orbital is much as in the free atom. So the spectrum is the density of filled states, with each element's s, p, d and f parts weighted by that atomic shell's cross-section: I(E) = Σ (σ/s) × D(E), with s the share that is explained below. The weights fall at different rates as the photons harden, so two photon energies tell the orbitals apart.

The states are from r²SCAN, at a cutoff of 500 eV, on the structure that r²SCAN+rVV10 relaxed, and are repeated in LAK, a meta-GGA of another design, for an error bar. Their energies are Kohn–Sham levels, which put localised bands at too small a binding energy. Spin–orbit splitting, satellites, lifetimes and the angle of emission are left out. Spectra are broadened to 0.6 eV at half height.

A cross-section is for a whole electron, while D(E) counts only the part of each state that lies inside the atoms' spheres. So each cross-section is divided by the share of the free atom's orbital that lies inside the same sphere. That is rough where the share is small, as for a cation's empty outer shells.

Nothing bound by more than 34 eV is shown.

Polymorph S4, in its structure S3, has the space group P1 and 48 atoms in its cell. Taken as metals: Na4Li4In5Cu5P6, In3Cu7, NaCu2P2.

For reference, Na2LiInP2, In3Cu7, Li3InP2, NaCu2P2 and InP are relaxed in the same way and put through the same calculation. They made up the lowest mixture of competing phases at 0 K in the learned potential of the structure search. DFT may favour another mixture, so a sample that split could hold other phases, with other spectra.

The cross-sections are calculated for free atoms in their ground configurations, in the Hartree–Fock–Slater model, without relativity. For each electron of a shell l they are σ = (4π²αω/3)[l R(l − 1)² + (l + 1) R(l + 1)²]/(2l + 1), with R the radial dipole integral to the continuum. Each orbital is given the cross-section of the element's outermost shell of that kind. Where the filled s or p shell beneath is in the valence too, states within 6 eV of that deep band's peak are given the deep shell's cross-section instead. A d or f part with no such shell in the valence is mostly the neighbours' tails, and gets no weight.

| Shell | Level in the free atom (eV) | Barns per electron at 1.5 keV | Barns per electron at 6 keV | Radius set for the sphere (Å) | Share inside it |
| --- | --- | --- | --- | --- | --- |
| Li 2s | -5.5 | 10.7 | 0.123 | 1.28 | 0.203 |
| Li 2p | -3.5 | 0.0302 | 0.0000921 | 1.28 | 0.132 |
| Na 3s | -5.1 | 85.5 | 2.13 | 1.45 | 0.228 |
| Na 3p | -3.0 | 5.25 | 0.0344 | 1.45 | 0.0663 |
| Na 2p | -36.3 | 423 | 2.74 | 1.45 | 0.999 |
| P 3s | -17.1 | 743 | 24.1 | 1.1 | 0.687 |
| P 3p | -8.4 | 162 | 1.45 | 1.1 | 0.496 |
| Cu 4s | -6.9 | 288 | 15.4 | 1.32 | 0.382 |
| Cu 4p | -3.4 | 62.2 | 1.28 | 1.32 | 0.0978 |
| Cu 3d | -10.2 | 784 | 3.57 | 1.32 | 0.975 |
| In 5s | -10.2 | 504 | 34.4 | 1.42 | 0.597 |
| In 5p | -4.7 | 265 | 11.4 | 1.42 | 0.294 |
| In 4d | -26.2 | 3090 | 38.9 | 1.42 | 0.992 |

### Na4Li4In5Cu5P6, polymorph S4, ordering S3

In r²SCAN, on a 9×3×3 mesh, the Fermi level is at 4.6737 eV. The settings and the last cycles are below, and then, as a sample of VASP's projections, those of the highest filled band at the first k-point. The atoms are 8 Li, 8 Na, 12 P, 10 Cu, 10 In, in that order.

```
ENCUT = 500
ISMEAR = 0
SIGMA = 0.1
METAGGA = R2SCAN
LORBIT = 1
RWIGS = 1.28 1.45 1.1 1.32 1.42

       N       E                     dE             d eps       ncg     rms          rms(c)
DAV:  10    -0.522913882943E+03    0.19958E-03   -0.85140E-04 26488   0.334E-01    0.123E-01
DAV:  11    -0.522913836564E+03    0.46379E-04   -0.40639E-04 23720   0.277E-01
   1 F= -.52291384E+03 E0= -.52290607E+03  d E =-.155279E-01

band   188 # energy    4.57163301 # occ.  1.85127368
ion      s     py     pz     px    dxy    dyz    dz2    dxz  x2-y2  fy3x2   fxyz   fyz2    fz3   fxz2   fzx2    fx3    tot
    1  0.000  0.000  0.000  0.000  0.000  0.000  0.000  0.000  0.000  0.000  0.000  0.000  0.000  0.000  0.000  0.000  0.000
    2  0.000  0.000  0.000  0.000  0.000  0.000  0.000  0.000  0.000  0.000  0.000  0.000  0.000  0.000  0.000  0.000  0.001
    3  0.000  0.000  0.000  0.003  0.001  0.000  0.000  0.002  0.000  0.000  0.000  0.000  0.000  0.000  0.000  0.000  0.006
    4  0.000  0.000  0.000  0.000  0.000  0.000  0.000  0.000  0.000  0.000  0.000  0.000  0.000  0.000  0.000  0.000  0.000
    5  0.000  0.000  0.000  0.003  0.004  0.000  0.000  0.001  0.000  0.000  0.000  0.000  0.000  0.000  0.000  0.000  0.009
    6  0.000  0.000  0.000  0.007  0.002  0.000  0.000  0.000  0.000  0.000  0.000  0.000  0.000  0.000  0.000  0.000  0.009
    7  0.000  0.000  0.000  0.000  0.000  0.000  0.000  0.000  0.000  0.000  0.000  0.000  0.000  0.000  0.000  0.000  0.000
    8  0.000  0.000  0.000  0.001  0.000  0.000  0.000  0.000  0.000  0.000  0.000  0.000  0.000  0.000  0.000  0.000  0.002
    9  0.000  0.000  0.000  0.000  0.000  0.000  0.000  0.000  0.000  0.000  0.000  0.000  0.000  0.000  0.000  0.000  0.000
   10  0.000  0.000  0.000  0.001  0.000  0.000  0.000  0.000  0.000  0.000  0.000  0.000  0.000  0.000  0.000  0.000  0.001
   11  0.000  0.000  0.000  0.000  0.000  0.000  0.000  0.000  0.000  0.000  0.000  0.000  0.000  0.000  0.000  0.000  0.000
   12  0.000  0.000  0.000  0.000  0.000  0.000  0.000  0.000  0.000  0.000  0.000  0.000  0.000  0.000  0.000  0.000  0.001
   13  0.000  0.000  0.000  0.001  0.000  0.000  0.000  0.000  0.000  0.000  0.000  0.000  0.000  0.000  0.000  0.000  0.002
   14  0.000  0.000  0.000  0.000  0.000  0.000  0.000  0.001  0.000  0.000  0.000  0.000  0.000  0.000  0.000  0.000  0.002
   15  0.000  0.000  0.000  0.000  0.000  0.000  0.000  0.000  0.000  0.000  0.000  0.000  0.000  0.000  0.000  0.000  0.000
   16  0.000  0.000  0.000  0.000  0.000  0.000  0.000  0.000  0.000  0.000  0.000  0.000  0.000  0.000  0.000  0.000  0.000
   17  0.000  0.000  0.000  0.014  0.000  0.000  0.000  0.000  0.000  0.000  0.000  0.000  0.000  0.000  0.000  0.000  0.014
   18  0.000  0.000  0.000  0.001  0.000  0.000  0.000  0.000  0.000  0.000  0.000  0.000  0.000  0.000  0.000  0.000  0.001
   19  0.000  0.000  0.000  0.000  0.000  0.000  0.000  0.000  0.000  0.000  0.000  0.000  0.000  0.000  0.000  0.000  0.000
   20  0.000  0.000  0.000  0.000  0.000  0.000  0.000  0.000  0.000  0.000  0.000  0.000  0.000  0.000  0.000  0.000  0.000
   21  0.000  0.000  0.000  0.001  0.000  0.000  0.000  0.000  0.000  0.000  0.000  0.000  0.000  0.000  0.000  0.000  0.001
   22  0.000  0.001  0.000  0.021  0.004  0.000  0.000  0.001  0.000  0.000  0.000  0.000  0.000  0.000  0.000  0.000  0.026
   23  0.000  0.000  0.000  0.120  0.001  0.000  0.000  0.001  0.000  0.000  0.000  0.000  0.000  0.000  0.000  0.000  0.122
   24  0.000  0.000  0.000  0.063  0.000  0.000  0.000  0.000  0.000  0.000  0.000  0.000  0.000  0.000  0.000  0.000  0.063
   25  0.000  0.000  0.000  0.005  0.000  0.000  0.000  0.000  0.000  0.000  0.000  0.000  0.000  0.000  0.000  0.000  0.006
   26  0.000  0.000  0.000  0.000  0.000  0.000  0.000  0.000  0.000  0.000  0.000  0.000  0.000  0.000  0.000  0.000  0.000
   27  0.000  0.000  0.000  0.000  0.000  0.000  0.000  0.000  0.000  0.000  0.000  0.000  0.000  0.000  0.000  0.000  0.000
   28  0.000  0.000  0.000  0.002  0.000  0.000  0.000  0.000  0.000  0.000  0.000  0.000  0.000  0.000  0.000  0.000  0.002
   29  0.000  0.000  0.000  0.025  0.010  0.000  0.000  0.000  0.000  0.000  0.000  0.000  0.000  0.000  0.000  0.000  0.035
   30  0.000  0.000  0.000  0.064  0.092  0.000  0.000  0.025  0.000  0.000  0.000  0.000  0.000  0.000  0.000  0.000  0.183
   31  0.000  0.000  0.000  0.000  0.000  0.000  0.000  0.000  0.000  0.000  0.000  0.000  0.000  0.000  0.000  0.000  0.001
   32  0.000  0.000  0.000  0.000  0.006  0.000  0.000  0.002  0.000  0.000  0.000  0.000  0.000  0.000  0.000  0.000  0.009
   33  0.000  0.000  0.000  0.001  0.002  0.000  0.000  0.000  0.002  0.000  0.000  0.000  0.000  0.000  0.000  0.000  0.006
   34  0.000  0.002  0.000  0.001  0.005  0.001  0.002  0.002  0.000  0.000  0.000  0.000  0.000  0.000  0.000  0.000  0.015
   35  0.001  0.000  0.000  0.006  0.002  0.000  0.000  0.009  0.002  0.000  0.000  0.000  0.000  0.000  0.000  0.000  0.021
   36  0.000  0.000  0.000  0.012  0.066  0.000  0.000  0.064  0.000  0.000  0.000  0.000  0.000  0.000  0.000  0.000  0.143
   37  0.000  0.000  0.000  0.000  0.000  0.000  0.000  0.000  0.000  0.000  0.000  0.000  0.000  0.000  0.000  0.000  0.000
   38  0.000  0.000  0.000  0.000  0.000  0.000  0.000  0.000  0.000  0.000  0.000  0.000  0.000  0.000  0.000  0.000  0.000
   39  0.000  0.000  0.000  0.004  0.001  0.000  0.000  0.001  0.000  0.000  0.000  0.000  0.000  0.000  0.000  0.000  0.007
   40  0.000  0.000  0.000  0.000  0.000  0.000  0.000  0.000  0.000  0.000  0.000  0.000  0.000  0.000  0.000  0.000  0.000
   41  0.000  0.000  0.000  0.000  0.000  0.000  0.000  0.000  0.000  0.000  0.000  0.000  0.000  0.000  0.000  0.000  0.000
   42  0.000  0.000  0.000  0.008  0.000  0.000  0.000  0.001  0.000  0.000  0.000  0.000  0.000  0.000  0.000  0.000  0.010
   43  0.000  0.000  0.000  0.002  0.000  0.000  0.000  0.000  0.000  0.000  0.000  0.000  0.000  0.000  0.000  0.000  0.003
   44  0.000  0.000  0.000  0.000  0.000  0.000  0.000  0.000  0.000  0.000  0.000  0.000  0.000  0.000  0.000  0.000  0.001
   45  0.000  0.000  0.000  0.000  0.001  0.000  0.000  0.001  0.000  0.000  0.000  0.000  0.000  0.000  0.000  0.000  0.003
   46  0.000  0.000  0.000  0.000  0.000  0.000  0.000  0.000  0.000  0.000  0.000  0.000  0.000  0.000  0.000  0.000  0.000
   47  0.000  0.000  0.000  0.000  0.000  0.000  0.000  0.000  0.000  0.000  0.000  0.000  0.000  0.000  0.000  0.000  0.000
   48  0.000  0.000  0.000  0.000  0.000  0.000  0.000  0.000  0.000  0.000  0.000  0.000  0.000  0.000  0.000  0.000  0.000
tot    0.003  0.006  0.001  0.367  0.200  0.002  0.003  0.113  0.005  0.000  0.001  0.000  0.000  0.002  0.000  0.001  0.706
```

In LAK, on a 9×3×3 mesh, the Fermi level is at 4.9591 eV. The settings and the last cycles are below, and then, as a sample of VASP's projections, those of the highest filled band at the first k-point. The atoms are 8 Li, 8 Na, 12 P, 10 Cu, 10 In, in that order.

```
ENCUT = 500
ISMEAR = 0
SIGMA = 0.1
METAGGA = LAK
LORBIT = 1
RWIGS = 1.28 1.45 1.1 1.32 1.42

       N       E                     dE             d eps       ncg     rms          rms(c)
DAV:  13     0.300270819218E+03   -0.11469E-03   -0.58758E-05 14392   0.122E-01    0.283E-02
DAV:  14     0.300270788111E+03   -0.31107E-04   -0.39442E-05 13744   0.130E-01
   1 F= 0.30027079E+03 E0= 0.30027814E+03  d E =-.147051E-01

band   188 # energy    4.83661601 # occ.  1.91665613
ion      s     py     pz     px    dxy    dyz    dz2    dxz  x2-y2  fy3x2   fxyz   fyz2    fz3   fxz2   fzx2    fx3    tot
    1  0.000  0.000  0.000  0.000  0.000  0.000  0.000  0.000  0.000  0.000  0.000  0.000  0.000  0.000  0.000  0.000  0.000
    2  0.000  0.000  0.000  0.000  0.000  0.000  0.000  0.000  0.000  0.000  0.000  0.000  0.000  0.000  0.000  0.000  0.001
    3  0.000  0.000  0.000  0.003  0.001  0.000  0.000  0.002  0.000  0.000  0.000  0.000  0.000  0.000  0.000  0.000  0.006
    4  0.000  0.000  0.000  0.000  0.000  0.000  0.000  0.000  0.000  0.000  0.000  0.000  0.000  0.000  0.000  0.000  0.000
    5  0.000  0.000  0.000  0.003  0.004  0.000  0.000  0.001  0.000  0.000  0.000  0.000  0.000  0.000  0.000  0.000  0.009
    6  0.000  0.000  0.000  0.007  0.002  0.000  0.000  0.000  0.000  0.000  0.000  0.000  0.000  0.000  0.000  0.000  0.009
    7  0.000  0.000  0.000  0.000  0.000  0.000  0.000  0.000  0.000  0.000  0.000  0.000  0.000  0.000  0.000  0.000  0.000
    8  0.000  0.000  0.000  0.001  0.000  0.000  0.000  0.000  0.000  0.000  0.000  0.000  0.000  0.000  0.000  0.000  0.001
    9  0.000  0.000  0.000  0.000  0.000  0.000  0.000  0.000  0.000  0.000  0.000  0.000  0.000  0.000  0.000  0.000  0.000
   10  0.000  0.000  0.000  0.000  0.000  0.000  0.000  0.000  0.000  0.000  0.000  0.000  0.000  0.000  0.000  0.000  0.001
   11  0.000  0.000  0.000  0.000  0.000  0.000  0.000  0.000  0.000  0.000  0.000  0.000  0.000  0.000  0.000  0.000  0.000
   12  0.000  0.000  0.000  0.000  0.000  0.000  0.000  0.000  0.000  0.000  0.000  0.000  0.000  0.000  0.000  0.000  0.001
   13  0.000  0.000  0.000  0.001  0.000  0.000  0.000  0.000  0.000  0.000  0.000  0.000  0.000  0.000  0.000  0.000  0.002
   14  0.000  0.000  0.000  0.000  0.000  0.000  0.000  0.001  0.000  0.000  0.000  0.000  0.000  0.000  0.000  0.000  0.002
   15  0.000  0.000  0.000  0.000  0.000  0.000  0.000  0.000  0.000  0.000  0.000  0.000  0.000  0.000  0.000  0.000  0.000
   16  0.000  0.000  0.000  0.000  0.000  0.000  0.000  0.000  0.000  0.000  0.000  0.000  0.000  0.000  0.000  0.000  0.000
   17  0.000  0.000  0.000  0.012  0.000  0.000  0.000  0.000  0.000  0.000  0.000  0.000  0.000  0.000  0.000  0.000  0.013
   18  0.000  0.000  0.000  0.001  0.000  0.000  0.000  0.000  0.000  0.000  0.000  0.000  0.000  0.000  0.000  0.000  0.001
   19  0.000  0.000  0.000  0.000  0.000  0.000  0.000  0.000  0.000  0.000  0.000  0.000  0.000  0.000  0.000  0.000  0.000
   20  0.000  0.000  0.000  0.000  0.000  0.000  0.000  0.000  0.000  0.000  0.000  0.000  0.000  0.000  0.000  0.000  0.000
   21  0.000  0.000  0.000  0.001  0.000  0.000  0.000  0.000  0.000  0.000  0.000  0.000  0.000  0.000  0.000  0.000  0.001
   22  0.000  0.001  0.000  0.018  0.004  0.000  0.000  0.001  0.000  0.000  0.000  0.000  0.000  0.000  0.000  0.000  0.024
   23  0.000  0.000  0.000  0.116  0.001  0.000  0.000  0.001  0.000  0.000  0.000  0.000  0.000  0.000  0.000  0.000  0.118
   24  0.000  0.000  0.000  0.059  0.000  0.000  0.000  0.000  0.000  0.000  0.000  0.000  0.000  0.000  0.000  0.000  0.059
   25  0.000  0.000  0.000  0.004  0.000  0.000  0.000  0.000  0.000  0.000  0.000  0.000  0.000  0.000  0.000  0.000  0.005
   26  0.000  0.000  0.000  0.000  0.000  0.000  0.000  0.000  0.000  0.000  0.000  0.000  0.000  0.000  0.000  0.000  0.000
   27  0.000  0.000  0.000  0.000  0.000  0.000  0.000  0.000  0.000  0.000  0.000  0.000  0.000  0.000  0.000  0.000  0.000
   28  0.000  0.000  0.000  0.001  0.000  0.000  0.000  0.000  0.000  0.000  0.000  0.000  0.000  0.000  0.000  0.000  0.002
   29  0.000  0.000  0.000  0.023  0.009  0.000  0.000  0.000  0.001  0.000  0.000  0.000  0.000  0.000  0.000  0.000  0.033
   30  0.000  0.000  0.000  0.063  0.099  0.001  0.000  0.027  0.001  0.000  0.000  0.000  0.000  0.000  0.000  0.000  0.193
   31  0.000  0.000  0.000  0.000  0.000  0.000  0.000  0.000  0.000  0.000  0.000  0.000  0.000  0.000  0.000  0.000  0.001
   32  0.000  0.000  0.000  0.000  0.006  0.000  0.000  0.002  0.000  0.000  0.000  0.000  0.000  0.000  0.000  0.000  0.009
   33  0.000  0.000  0.000  0.001  0.002  0.000  0.000  0.000  0.002  0.000  0.000  0.000  0.000  0.000  0.000  0.000  0.005
   34  0.000  0.002  0.000  0.001  0.005  0.001  0.002  0.003  0.000  0.000  0.000  0.000  0.000  0.000  0.000  0.000  0.016
   35  0.000  0.000  0.000  0.005  0.002  0.000  0.000  0.009  0.002  0.000  0.000  0.000  0.000  0.000  0.000  0.000  0.021
   36  0.000  0.000  0.000  0.012  0.072  0.000  0.000  0.071  0.000  0.000  0.000  0.000  0.000  0.000  0.000  0.000  0.155
   37  0.000  0.000  0.000  0.000  0.000  0.000  0.000  0.000  0.000  0.000  0.000  0.000  0.000  0.000  0.000  0.000  0.000
   38  0.000  0.000  0.000  0.000  0.000  0.000  0.000  0.000  0.000  0.000  0.000  0.000  0.000  0.000  0.000  0.000  0.000
   39  0.001  0.000  0.000  0.004  0.001  0.000  0.000  0.001  0.000  0.000  0.000  0.000  0.000  0.000  0.000  0.000  0.007
   40  0.000  0.000  0.000  0.000  0.000  0.000  0.000  0.000  0.000  0.000  0.000  0.000  0.000  0.000  0.000  0.000  0.000
   41  0.000  0.000  0.000  0.000  0.000  0.000  0.000  0.000  0.000  0.000  0.000  0.000  0.000  0.000  0.000  0.000  0.000
   42  0.000  0.000  0.000  0.008  0.000  0.000  0.000  0.001  0.000  0.000  0.000  0.000  0.000  0.000  0.000  0.000  0.009
   43  0.000  0.000  0.000  0.002  0.000  0.000  0.000  0.000  0.000  0.000  0.000  0.000  0.000  0.000  0.000  0.000  0.003
   44  0.000  0.000  0.000  0.000  0.000  0.000  0.000  0.000  0.000  0.000  0.000  0.000  0.000  0.000  0.000  0.000  0.001
   45  0.000  0.000  0.000  0.000  0.001  0.000  0.000  0.001  0.000  0.000  0.000  0.000  0.000  0.000  0.000  0.000  0.002
   46  0.000  0.000  0.000  0.000  0.000  0.000  0.000  0.000  0.000  0.000  0.000  0.000  0.000  0.000  0.000  0.000  0.000
   47  0.000  0.000  0.000  0.000  0.000  0.000  0.000  0.000  0.000  0.000  0.000  0.000  0.000  0.000  0.000  0.000  0.000
   48  0.000  0.000  0.000  0.000  0.000  0.000  0.000  0.000  0.000  0.000  0.000  0.000  0.000  0.000  0.000  0.000  0.000
tot    0.003  0.007  0.002  0.348  0.212  0.003  0.003  0.121  0.007  0.000  0.001  0.000  0.000  0.002  0.000  0.001  0.711
```

The filled states of r²SCAN, per eV and atom, summed from VASP's projections with a Gaussian of standard deviation 0.15 eV, and the two spectra in barns per eV and atom, are below. Rows with next to no filled states are left out.

| Binding energy (eV) | Li s | Li p | Na s | Na p | P s | P p | Cu s | Cu p | Cu d | In s | In p | In d | At 1.5 keV | At 6 keV |
| --- | --- | --- | --- | --- | --- | --- | --- | --- | --- | --- | --- | --- | --- | --- |
| -0.2 | 0.000 | 0.000 | 0.000 | 0.000 | 0.000 | 0.001 | 0.000 | 0.000 | 0.001 | 0.000 | 0.001 | 0.000 | 6.33 | 0.142 |
| 0.0 | 0.000 | 0.000 | 0.000 | 0.000 | 0.000 | 0.004 | 0.000 | 0.002 | 0.005 | 0.001 | 0.003 | 0.000 | 17.3 | 0.373 |
| 0.2 | 0.000 | 0.001 | 0.000 | 0.000 | 0.001 | 0.012 | 0.001 | 0.005 | 0.016 | 0.003 | 0.007 | 0.001 | 35.2 | 0.739 |
| 0.4 | 0.000 | 0.002 | 0.001 | 0.001 | 0.001 | 0.020 | 0.002 | 0.009 | 0.028 | 0.005 | 0.013 | 0.002 | 57.4 | 1.14 |
| 0.6 | 0.001 | 0.003 | 0.001 | 0.001 | 0.001 | 0.030 | 0.002 | 0.011 | 0.041 | 0.005 | 0.016 | 0.002 | 82.7 | 1.52 |
| 0.8 | 0.001 | 0.005 | 0.001 | 0.002 | 0.002 | 0.049 | 0.003 | 0.013 | 0.063 | 0.005 | 0.017 | 0.003 | 114 | 1.93 |
| 1.0 | 0.002 | 0.007 | 0.001 | 0.003 | 0.002 | 0.070 | 0.004 | 0.018 | 0.097 | 0.007 | 0.023 | 0.004 | 148 | 2.39 |
| 1.2 | 0.002 | 0.008 | 0.002 | 0.003 | 0.003 | 0.081 | 0.005 | 0.020 | 0.114 | 0.008 | 0.028 | 0.004 | 172 | 2.74 |
| 1.4 | 0.002 | 0.008 | 0.002 | 0.004 | 0.002 | 0.080 | 0.006 | 0.020 | 0.118 | 0.008 | 0.027 | 0.004 | 181 | 2.83 |
| 1.6 | 0.002 | 0.008 | 0.002 | 0.004 | 0.002 | 0.076 | 0.006 | 0.018 | 0.117 | 0.007 | 0.023 | 0.004 | 186 | 2.82 |
| 1.8 | 0.002 | 0.008 | 0.002 | 0.005 | 0.003 | 0.083 | 0.007 | 0.017 | 0.127 | 0.007 | 0.023 | 0.004 | 200 | 2.91 |
| 2.0 | 0.003 | 0.009 | 0.003 | 0.005 | 0.003 | 0.086 | 0.008 | 0.019 | 0.160 | 0.008 | 0.025 | 0.004 | 229 | 3.16 |
| 2.2 | 0.004 | 0.010 | 0.003 | 0.005 | 0.004 | 0.086 | 0.009 | 0.020 | 0.206 | 0.008 | 0.028 | 0.004 | 277 | 3.51 |
| 2.4 | 0.004 | 0.009 | 0.003 | 0.006 | 0.004 | 0.085 | 0.009 | 0.019 | 0.277 | 0.009 | 0.029 | 0.005 | 353 | 3.92 |
| 2.6 | 0.004 | 0.009 | 0.003 | 0.005 | 0.005 | 0.072 | 0.010 | 0.016 | 0.436 | 0.008 | 0.026 | 0.004 | 478 | 4.46 |
| 2.8 | 0.003 | 0.008 | 0.003 | 0.005 | 0.004 | 0.060 | 0.012 | 0.013 | 0.687 | 0.009 | 0.024 | 0.004 | 654 | 5.22 |
| 3.0 | 0.003 | 0.008 | 0.004 | 0.005 | 0.004 | 0.051 | 0.012 | 0.010 | 0.988 | 0.010 | 0.023 | 0.004 | 839 | 6.04 |
| 3.2 | 0.003 | 0.007 | 0.004 | 0.004 | 0.004 | 0.047 | 0.011 | 0.008 | 1.232 | 0.010 | 0.024 | 0.004 | 945 | 6.46 |
| 3.4 | 0.003 | 0.006 | 0.004 | 0.004 | 0.003 | 0.046 | 0.008 | 0.009 | 1.093 | 0.009 | 0.025 | 0.004 | 910 | 6.22 |
| 3.6 | 0.003 | 0.006 | 0.004 | 0.004 | 0.002 | 0.056 | 0.006 | 0.012 | 0.849 | 0.009 | 0.025 | 0.004 | 796 | 5.7 |
| 3.8 | 0.005 | 0.008 | 0.005 | 0.005 | 0.003 | 0.083 | 0.005 | 0.016 | 0.737 | 0.010 | 0.029 | 0.004 | 681 | 5.27 |
| 4.0 | 0.005 | 0.008 | 0.006 | 0.004 | 0.003 | 0.090 | 0.006 | 0.019 | 0.608 | 0.010 | 0.031 | 0.004 | 569 | 4.76 |
| 4.2 | 0.005 | 0.006 | 0.005 | 0.003 | 0.002 | 0.085 | 0.007 | 0.018 | 0.435 | 0.007 | 0.026 | 0.003 | 445 | 4.02 |
| 4.4 | 0.005 | 0.005 | 0.004 | 0.002 | 0.002 | 0.077 | 0.008 | 0.014 | 0.296 | 0.005 | 0.020 | 0.002 | 330 | 3.26 |
| 4.6 | 0.004 | 0.005 | 0.003 | 0.002 | 0.002 | 0.062 | 0.010 | 0.011 | 0.207 | 0.007 | 0.014 | 0.002 | 245 | 2.78 |
| 4.8 | 0.004 | 0.004 | 0.002 | 0.001 | 0.003 | 0.051 | 0.012 | 0.009 | 0.141 | 0.010 | 0.010 | 0.001 | 194 | 2.73 |
| 5.0 | 0.004 | 0.004 | 0.002 | 0.001 | 0.004 | 0.056 | 0.018 | 0.010 | 0.122 | 0.017 | 0.009 | 0.002 | 173 | 3.07 |
| 5.2 | 0.004 | 0.004 | 0.003 | 0.002 | 0.005 | 0.060 | 0.025 | 0.011 | 0.108 | 0.025 | 0.009 | 0.002 | 163 | 3.53 |
| 5.4 | 0.004 | 0.004 | 0.002 | 0.002 | 0.005 | 0.053 | 0.026 | 0.009 | 0.075 | 0.029 | 0.008 | 0.002 | 148 | 3.8 |
| 5.6 | 0.003 | 0.004 | 0.002 | 0.002 | 0.006 | 0.045 | 0.025 | 0.007 | 0.048 | 0.032 | 0.007 | 0.002 | 131 | 3.92 |
| 5.8 | 0.003 | 0.003 | 0.002 | 0.001 | 0.007 | 0.042 | 0.024 | 0.007 | 0.039 | 0.037 | 0.007 | 0.002 | 119 | 4.02 |
| 6.0 | 0.002 | 0.003 | 0.001 | 0.001 | 0.007 | 0.037 | 0.023 | 0.007 | 0.033 | 0.040 | 0.007 | 0.001 | 110 | 4.03 |
| 6.2 | 0.002 | 0.002 | 0.001 | 0.001 | 0.007 | 0.027 | 0.018 | 0.006 | 0.022 | 0.043 | 0.007 | 0.001 | 95.9 | 3.83 |
| 6.4 | 0.001 | 0.001 | 0.001 | 0.001 | 0.006 | 0.021 | 0.013 | 0.004 | 0.013 | 0.040 | 0.005 | 0.001 | 80.6 | 3.48 |
| 6.6 | 0.001 | 0.001 | 0.001 | 0.001 | 0.005 | 0.017 | 0.010 | 0.002 | 0.008 | 0.037 | 0.004 | 0.001 | 69.2 | 3.19 |
| 6.8 | 0.001 | 0.001 | 0.001 | 0.001 | 0.004 | 0.014 | 0.009 | 0.002 | 0.007 | 0.039 | 0.004 | 0.001 | 63.9 | 3.1 |
| 7.0 | 0.001 | 0.001 | 0.001 | 0.001 | 0.004 | 0.011 | 0.008 | 0.003 | 0.006 | 0.044 | 0.003 | 0.001 | 60.7 | 3.04 |
| 7.2 | 0.001 | 0.001 | 0.000 | 0.001 | 0.004 | 0.008 | 0.006 | 0.003 | 0.005 | 0.039 | 0.003 | 0.001 | 54.5 | 2.79 |
| 7.4 | 0.000 | 0.001 | 0.000 | 0.000 | 0.003 | 0.005 | 0.006 | 0.002 | 0.003 | 0.031 | 0.002 | 0.001 | 46.2 | 2.41 |
| 7.6 | 0.000 | 0.000 | 0.000 | 0.000 | 0.003 | 0.004 | 0.005 | 0.002 | 0.002 | 0.028 | 0.002 | 0.001 | 38.9 | 2.05 |
| 7.8 | 0.000 | 0.000 | 0.000 | 0.000 | 0.003 | 0.002 | 0.005 | 0.002 | 0.002 | 0.022 | 0.002 | 0.000 | 32.6 | 1.73 |
| 8.0 | 0.000 | 0.000 | 0.001 | 0.000 | 0.003 | 0.002 | 0.005 | 0.001 | 0.001 | 0.018 | 0.002 | 0.000 | 26.7 | 1.41 |
| 8.2 | 0.000 | 0.000 | 0.000 | 0.000 | 0.003 | 0.001 | 0.004 | 0.001 | 0.001 | 0.012 | 0.001 | 0.000 | 21.6 | 1.14 |
| 8.4 | 0.000 | 0.000 | 0.000 | 0.000 | 0.003 | 0.001 | 0.003 | 0.001 | 0.001 | 0.011 | 0.001 | 0.000 | 17.9 | 0.932 |
| 8.6 | 0.000 | 0.000 | 0.000 | 0.000 | 0.003 | 0.001 | 0.003 | 0.001 | 0.001 | 0.010 | 0.001 | 0.000 | 13.6 | 0.702 |
| 8.8 | 0.000 | 0.000 | 0.000 | 0.000 | 0.001 | 0.000 | 0.001 | 0.000 | 0.000 | 0.003 | 0.000 | 0.000 | 7.45 | 0.386 |
| 9.8 | 0.000 | 0.000 | 0.000 | 0.000 | 0.007 | 0.000 | 0.000 | 0.000 | 0.000 | 0.000 | 0.000 | 0.000 | 20.8 | 0.633 |
| 10.0 | 0.000 | 0.001 | 0.000 | 0.000 | 0.034 | 0.000 | 0.000 | 0.000 | 0.000 | 0.001 | 0.002 | 0.002 | 48.7 | 1.49 |
| 10.2 | 0.001 | 0.001 | 0.000 | 0.001 | 0.066 | 0.000 | 0.000 | 0.001 | 0.001 | 0.002 | 0.003 | 0.004 | 80.5 | 2.48 |
| 10.4 | 0.001 | 0.002 | 0.001 | 0.001 | 0.079 | 0.000 | 0.001 | 0.002 | 0.001 | 0.003 | 0.003 | 0.004 | 106 | 3.3 |
| 10.6 | 0.001 | 0.002 | 0.001 | 0.001 | 0.093 | 0.000 | 0.003 | 0.004 | 0.003 | 0.004 | 0.003 | 0.004 | 129 | 4.02 |
| 10.8 | 0.001 | 0.003 | 0.001 | 0.001 | 0.114 | 0.001 | 0.005 | 0.005 | 0.005 | 0.006 | 0.003 | 0.005 | 150 | 4.68 |
| 11.0 | 0.001 | 0.002 | 0.001 | 0.001 | 0.115 | 0.001 | 0.005 | 0.005 | 0.004 | 0.007 | 0.004 | 0.007 | 164 | 5.14 |
| 11.2 | 0.001 | 0.002 | 0.001 | 0.001 | 0.118 | 0.001 | 0.006 | 0.006 | 0.005 | 0.009 | 0.003 | 0.006 | 173 | 5.48 |
| 11.4 | 0.002 | 0.002 | 0.001 | 0.001 | 0.132 | 0.001 | 0.008 | 0.008 | 0.007 | 0.012 | 0.003 | 0.006 | 176 | 5.63 |
| 11.6 | 0.002 | 0.002 | 0.001 | 0.001 | 0.117 | 0.001 | 0.010 | 0.007 | 0.006 | 0.011 | 0.003 | 0.006 | 162 | 5.25 |
| 11.8 | 0.002 | 0.001 | 0.001 | 0.001 | 0.086 | 0.001 | 0.010 | 0.004 | 0.004 | 0.010 | 0.002 | 0.005 | 134 | 4.38 |
| 12.0 | 0.001 | 0.001 | 0.001 | 0.000 | 0.063 | 0.000 | 0.010 | 0.003 | 0.002 | 0.008 | 0.002 | 0.004 | 101 | 3.37 |
| 12.2 | 0.001 | 0.001 | 0.000 | 0.000 | 0.045 | 0.000 | 0.010 | 0.002 | 0.002 | 0.005 | 0.001 | 0.002 | 70 | 2.37 |
| 12.4 | 0.001 | 0.000 | 0.000 | 0.000 | 0.024 | 0.000 | 0.007 | 0.001 | 0.001 | 0.002 | 0.000 | 0.001 | 41.2 | 1.42 |
| 12.6 | 0.000 | 0.000 | 0.000 | 0.000 | 0.008 | 0.000 | 0.003 | 0.000 | 0.000 | 0.000 | 0.000 | 0.000 | 18.8 | 0.655 |
| 12.8 | 0.000 | 0.000 | 0.000 | 0.000 | 0.001 | 0.000 | 0.000 | 0.000 | 0.000 | 0.000 | 0.000 | 0.000 | 6.02 | 0.213 |
| 14.6 | 0.000 | 0.000 | 0.000 | 0.000 | 0.000 | 0.000 | 0.000 | 0.000 | 0.000 | 0.000 | 0.000 | 0.002 | 247 | 3.11 |
| 14.8 | 0.000 | 0.000 | 0.000 | 0.000 | 0.000 | 0.000 | 0.000 | 0.000 | 0.000 | 0.000 | 0.000 | 0.087 | 1130 | 14.2 |
| 15.0 | 0.000 | 0.000 | 0.000 | 0.000 | 0.000 | 0.000 | 0.000 | 0.000 | 0.000 | 0.000 | 0.000 | 0.761 | 3210 | 40.5 |
| 15.2 | 0.000 | 0.000 | 0.000 | 0.000 | 0.002 | 0.001 | 0.001 | 0.001 | 0.001 | 0.001 | 0.000 | 2.149 | 5990 | 75.6 |
| 15.4 | 0.000 | 0.000 | 0.000 | 0.000 | 0.005 | 0.002 | 0.001 | 0.001 | 0.001 | 0.001 | 0.000 | 3.087 | 7600 | 96 |
| 15.6 | 0.000 | 0.000 | 0.000 | 0.000 | 0.009 | 0.002 | 0.001 | 0.001 | 0.001 | 0.001 | 0.001 | 2.524 | 6700 | 84.6 |
| 15.8 | 0.000 | 0.000 | 0.000 | 0.000 | 0.006 | 0.001 | 0.000 | 0.000 | 0.000 | 0.000 | 0.000 | 1.155 | 4080 | 51.6 |
| 16.0 | 0.000 | 0.000 | 0.000 | 0.000 | 0.002 | 0.000 | 0.000 | 0.000 | 0.000 | 0.000 | 0.000 | 0.236 | 1680 | 21.3 |
| 16.2 | 0.000 | 0.000 | 0.000 | 0.000 | 0.000 | 0.000 | 0.000 | 0.000 | 0.000 | 0.000 | 0.000 | 0.014 | 452 | 5.72 |
| 25.0 | 0.000 | 0.000 | 0.000 | 0.029 | 0.000 | 0.000 | 0.000 | 0.000 | 0.000 | 0.000 | 0.000 | 0.000 | 95 | 0.614 |
| 25.2 | 0.000 | 0.000 | 0.000 | 0.430 | 0.000 | 0.000 | 0.000 | 0.000 | 0.000 | 0.000 | 0.000 | 0.000 | 294 | 1.9 |
| 25.4 | 0.000 | 0.000 | 0.000 | 1.661 | 0.000 | 0.000 | 0.000 | 0.000 | 0.000 | 0.000 | 0.000 | 0.000 | 536 | 3.47 |
| 25.6 | 0.000 | 0.000 | 0.000 | 1.939 | 0.000 | 0.000 | 0.000 | 0.000 | 0.000 | 0.000 | 0.000 | 0.000 | 581 | 3.76 |
| 25.8 | 0.000 | 0.000 | 0.000 | 0.773 | 0.000 | 0.000 | 0.000 | 0.000 | 0.000 | 0.000 | 0.000 | 0.000 | 379 | 2.45 |
| 26.0 | 0.000 | 0.000 | 0.000 | 0.106 | 0.000 | 0.000 | 0.000 | 0.000 | 0.000 | 0.000 | 0.000 | 0.000 | 149 | 0.965 |
| 26.2 | 0.000 | 0.000 | 0.000 | 0.004 | 0.000 | 0.000 | 0.000 | 0.000 | 0.000 | 0.000 | 0.000 | 0.000 | 35.4 | 0.229 |

The peaks at 1.5 keV are below. A peak's place in LAK is the energy that has the same share of the electrons above it.

| Phase | Binding energy (eV) | In LAK (eV) | Height (b/eV per atom) | Made of |
| --- | --- | --- | --- | --- |
| S3 | 3.2 ± 0.1 | 3.1 | 945 | Cu d 92% |
| S3 | 11.3 ± 0.3 | 11.6 | 176 | P s 75%, In d 10% |
| S3 | 15.4 ± 0.3 | 15.7 | 7600 | In d 100% |
| S3 | 25.5 ± 0.4 | 25.9 | 595 | Na p 100% |

### Na2LiInP2, a competing phase

In r²SCAN, on a 5×3×3 mesh, the highest filled level is at 3.1126 eV. The settings and the last cycles are below, and then, as a sample of VASP's projections, those of the highest filled band at the first k-point. The atoms are 4 Li, 8 Na, 8 P, 4 In, in that order.

```
ENCUT = 500
ISMEAR = 0
SIGMA = 0.03
METAGGA = R2SCAN
LORBIT = 1
RWIGS = 1.28 1.45 1.1 1.42

       N       E                     dE             d eps       ncg     rms          rms(c)
DAV:   9    -0.222156953048E+03   -0.15586E-03   -0.49169E-05  2200   0.107E-01    0.710E-02
DAV:  10    -0.222156959460E+03   -0.64119E-05   -0.17693E-05  1992   0.103E-01
   1 F= -.22215696E+03 E0= -.22215696E+03  d E =-.652788E-16

band    80 # energy    3.11261393 # occ.  2.00000000
ion      s     py     pz     px    dxy    dyz    dz2    dxz  x2-y2  fy3x2   fxyz   fyz2    fz3   fxz2   fzx2    fx3    tot
    1  0.000  0.000  0.002  0.000  0.002  0.000  0.000  0.000  0.000  0.000  0.000  0.000  0.000  0.000  0.000  0.000  0.005
    2  0.000  0.000  0.002  0.000  0.002  0.000  0.000  0.000  0.000  0.000  0.000  0.000  0.000  0.000  0.000  0.000  0.005
    3  0.000  0.000  0.002  0.000  0.002  0.000  0.000  0.000  0.000  0.000  0.000  0.000  0.000  0.000  0.000  0.000  0.005
    4  0.000  0.000  0.002  0.000  0.002  0.000  0.000  0.000  0.000  0.000  0.000  0.000  0.000  0.000  0.000  0.000  0.005
    5  0.000  0.000  0.001  0.000  0.000  0.001  0.000  0.000  0.000  0.000  0.000  0.000  0.000  0.000  0.000  0.000  0.003
    6  0.000  0.000  0.002  0.000  0.000  0.001  0.000  0.000  0.000  0.000  0.000  0.000  0.000  0.000  0.000  0.000  0.003
    7  0.000  0.000  0.002  0.000  0.000  0.001  0.000  0.000  0.000  0.000  0.000  0.000  0.000  0.000  0.000  0.000  0.003
    8  0.000  0.000  0.001  0.000  0.000  0.001  0.000  0.000  0.000  0.000  0.000  0.000  0.000  0.000  0.000  0.000  0.003
    9  0.000  0.000  0.001  0.000  0.000  0.001  0.000  0.000  0.000  0.000  0.000  0.000  0.000  0.000  0.000  0.000  0.003
   10  0.000  0.000  0.001  0.000  0.000  0.001  0.000  0.000  0.000  0.000  0.000  0.000  0.000  0.000  0.000  0.000  0.003
   11  0.000  0.000  0.002  0.000  0.000  0.001  0.000  0.000  0.000  0.000  0.000  0.000  0.000  0.000  0.000  0.000  0.003
   12  0.000  0.000  0.002  0.000  0.000  0.001  0.000  0.000  0.000  0.000  0.000  0.000  0.000  0.000  0.000  0.000  0.003
   13  0.000  0.000  0.054  0.000  0.000  0.000  0.000  0.000  0.000  0.000  0.000  0.000  0.000  0.000  0.000  0.000  0.054
   14  0.000  0.000  0.054  0.000  0.000  0.000  0.000  0.000  0.000  0.000  0.000  0.000  0.000  0.000  0.000  0.000  0.054
   15  0.000  0.000  0.054  0.000  0.000  0.000  0.000  0.000  0.000  0.000  0.000  0.000  0.000  0.000  0.000  0.000  0.054
   16  0.000  0.000  0.054  0.000  0.000  0.000  0.000  0.000  0.000  0.000  0.000  0.000  0.000  0.000  0.000  0.000  0.054
   17  0.000  0.000  0.047  0.000  0.000  0.000  0.000  0.000  0.000  0.000  0.000  0.000  0.000  0.000  0.000  0.000  0.047
   18  0.000  0.000  0.047  0.000  0.000  0.000  0.000  0.000  0.000  0.000  0.000  0.000  0.000  0.000  0.000  0.000  0.047
   19  0.000  0.000  0.047  0.000  0.000  0.000  0.000  0.000  0.000  0.000  0.000  0.000  0.000  0.000  0.000  0.000  0.047
   20  0.000  0.000  0.047  0.000  0.000  0.000  0.000  0.000  0.000  0.000  0.000  0.000  0.000  0.000  0.000  0.000  0.047
   21  0.000  0.000  0.002  0.000  0.008  0.000  0.000  0.000  0.000  0.000  0.000  0.000  0.001  0.000  0.000  0.000  0.010
   22  0.000  0.000  0.002  0.000  0.008  0.000  0.000  0.000  0.000  0.000  0.000  0.000  0.001  0.000  0.000  0.000  0.010
   23  0.000  0.000  0.002  0.000  0.008  0.000  0.000  0.000  0.000  0.000  0.000  0.000  0.001  0.000  0.000  0.000  0.010
   24  0.000  0.000  0.002  0.000  0.008  0.000  0.000  0.000  0.000  0.000  0.000  0.000  0.001  0.000  0.000  0.000  0.010
tot    0.000  0.001  0.433  0.000  0.041  0.008  0.000  0.000  0.000  0.000  0.000  0.000  0.006  0.000  0.000  0.000  0.490
```

In LAK, on a 5×3×3 mesh, the highest filled level is at 3.1356 eV. The settings and the last cycles are below, and then, as a sample of VASP's projections, those of the highest filled band at the first k-point. The atoms are 4 Li, 8 Na, 8 P, 4 In, in that order.

```
ENCUT = 500
ISMEAR = 0
SIGMA = 0.03
METAGGA = LAK
LORBIT = 1
RWIGS = 1.28 1.45 1.1 1.42

       N       E                     dE             d eps       ncg     rms          rms(c)
DAV:   8     0.481642140915E+02    0.56821E-04   -0.25876E-05  2016   0.136E-01    0.101E-02
DAV:   9     0.481642328558E+02    0.18764E-04   -0.16444E-05  1992   0.117E-01
   1 F= 0.48164233E+02 E0= 0.48164233E+02  d E =-.149436E-22

band    80 # energy    3.13556006 # occ.  2.00000000
ion      s     py     pz     px    dxy    dyz    dz2    dxz  x2-y2  fy3x2   fxyz   fyz2    fz3   fxz2   fzx2    fx3    tot
    1  0.000  0.000  0.002  0.000  0.002  0.000  0.000  0.000  0.000  0.000  0.000  0.000  0.000  0.000  0.000  0.000  0.005
    2  0.000  0.000  0.002  0.000  0.002  0.000  0.000  0.000  0.000  0.000  0.000  0.000  0.000  0.000  0.000  0.000  0.005
    3  0.000  0.000  0.002  0.000  0.002  0.000  0.000  0.000  0.000  0.000  0.000  0.000  0.000  0.000  0.000  0.000  0.005
    4  0.000  0.000  0.002  0.000  0.002  0.000  0.000  0.000  0.000  0.000  0.000  0.000  0.000  0.000  0.000  0.000  0.005
    5  0.000  0.000  0.001  0.000  0.000  0.001  0.000  0.000  0.000  0.000  0.000  0.000  0.000  0.000  0.000  0.000  0.003
    6  0.000  0.000  0.002  0.000  0.000  0.001  0.000  0.000  0.000  0.000  0.000  0.000  0.000  0.000  0.000  0.000  0.003
    7  0.000  0.000  0.002  0.000  0.000  0.001  0.000  0.000  0.000  0.000  0.000  0.000  0.000  0.000  0.000  0.000  0.003
    8  0.000  0.000  0.001  0.000  0.000  0.001  0.000  0.000  0.000  0.000  0.000  0.000  0.000  0.000  0.000  0.000  0.003
    9  0.000  0.000  0.001  0.000  0.000  0.001  0.000  0.000  0.000  0.000  0.000  0.000  0.000  0.000  0.000  0.000  0.003
   10  0.000  0.000  0.001  0.000  0.000  0.001  0.000  0.000  0.000  0.000  0.000  0.000  0.000  0.000  0.000  0.000  0.003
   11  0.000  0.000  0.002  0.000  0.000  0.001  0.000  0.000  0.000  0.000  0.000  0.000  0.000  0.000  0.000  0.000  0.003
   12  0.000  0.000  0.002  0.000  0.000  0.001  0.000  0.000  0.000  0.000  0.000  0.000  0.000  0.000  0.000  0.000  0.003
   13  0.000  0.000  0.053  0.000  0.000  0.000  0.000  0.000  0.000  0.000  0.000  0.000  0.000  0.000  0.000  0.000  0.054
   14  0.000  0.000  0.053  0.000  0.000  0.000  0.000  0.000  0.000  0.000  0.000  0.000  0.000  0.000  0.000  0.000  0.054
   15  0.000  0.000  0.053  0.000  0.000  0.000  0.000  0.000  0.000  0.000  0.000  0.000  0.000  0.000  0.000  0.000  0.054
   16  0.000  0.000  0.053  0.000  0.000  0.000  0.000  0.000  0.000  0.000  0.000  0.000  0.000  0.000  0.000  0.000  0.054
   17  0.000  0.000  0.046  0.000  0.000  0.000  0.000  0.000  0.000  0.000  0.000  0.000  0.000  0.000  0.000  0.000  0.046
   18  0.000  0.000  0.046  0.000  0.000  0.000  0.000  0.000  0.000  0.000  0.000  0.000  0.000  0.000  0.000  0.000  0.046
   19  0.000  0.000  0.046  0.000  0.000  0.000  0.000  0.000  0.000  0.000  0.000  0.000  0.000  0.000  0.000  0.000  0.046
   20  0.000  0.000  0.046  0.000  0.000  0.000  0.000  0.000  0.000  0.000  0.000  0.000  0.000  0.000  0.000  0.000  0.046
   21  0.000  0.000  0.002  0.000  0.008  0.000  0.000  0.000  0.000  0.000  0.000  0.000  0.001  0.000  0.000  0.000  0.011
   22  0.000  0.000  0.002  0.000  0.008  0.000  0.000  0.000  0.000  0.000  0.000  0.000  0.001  0.000  0.000  0.000  0.011
   23  0.000  0.000  0.002  0.000  0.008  0.000  0.000  0.000  0.000  0.000  0.000  0.000  0.001  0.000  0.000  0.000  0.011
   24  0.000  0.000  0.002  0.000  0.008  0.000  0.000  0.000  0.000  0.000  0.000  0.000  0.001  0.000  0.000  0.000  0.011
tot    0.000  0.001  0.427  0.000  0.042  0.008  0.000  0.000  0.000  0.000  0.000  0.000  0.006  0.000  0.000  0.000  0.484
```

The filled states of r²SCAN, per eV and atom, summed from VASP's projections with a Gaussian of standard deviation 0.15 eV, and the two spectra in barns per eV and atom, are below. Rows with next to no filled states are left out.

| Binding energy (eV) | Li s | Li p | Na s | Na p | Na d | P s | P p | In s | In p | In d | At 1.5 keV | At 6 keV |
| --- | --- | --- | --- | --- | --- | --- | --- | --- | --- | --- | --- | --- |
| -0.2 | 0.000 | 0.000 | 0.000 | 0.000 | 0.000 | 0.000 | 0.004 | 0.000 | 0.000 | 0.000 | 9.36 | 0.119 |
| 0.0 | 0.000 | 0.001 | 0.000 | 0.001 | 0.001 | 0.000 | 0.033 | 0.000 | 0.001 | 0.002 | 26.6 | 0.346 |
| 0.2 | 0.000 | 0.004 | 0.000 | 0.003 | 0.002 | 0.000 | 0.094 | 0.000 | 0.004 | 0.006 | 51.2 | 0.687 |
| 0.4 | 0.000 | 0.007 | 0.001 | 0.005 | 0.003 | 0.001 | 0.134 | 0.000 | 0.007 | 0.008 | 74.2 | 1.04 |
| 0.6 | 0.001 | 0.010 | 0.003 | 0.006 | 0.004 | 0.002 | 0.159 | 0.001 | 0.011 | 0.008 | 91.8 | 1.36 |
| 0.8 | 0.002 | 0.015 | 0.004 | 0.009 | 0.005 | 0.002 | 0.191 | 0.001 | 0.015 | 0.009 | 106 | 1.67 |
| 1.0 | 0.002 | 0.017 | 0.006 | 0.010 | 0.005 | 0.003 | 0.192 | 0.002 | 0.019 | 0.008 | 119 | 1.99 |
| 1.2 | 0.004 | 0.021 | 0.010 | 0.013 | 0.006 | 0.005 | 0.223 | 0.003 | 0.026 | 0.010 | 129 | 2.29 |
| 1.4 | 0.005 | 0.020 | 0.011 | 0.012 | 0.005 | 0.005 | 0.206 | 0.003 | 0.029 | 0.009 | 130 | 2.45 |
| 1.6 | 0.005 | 0.015 | 0.010 | 0.011 | 0.004 | 0.004 | 0.171 | 0.002 | 0.031 | 0.008 | 127 | 2.53 |
| 1.8 | 0.007 | 0.013 | 0.013 | 0.012 | 0.004 | 0.004 | 0.171 | 0.002 | 0.038 | 0.009 | 124 | 2.61 |
| 2.0 | 0.008 | 0.011 | 0.011 | 0.011 | 0.004 | 0.004 | 0.161 | 0.003 | 0.042 | 0.008 | 115 | 2.54 |
| 2.2 | 0.008 | 0.008 | 0.007 | 0.009 | 0.002 | 0.003 | 0.116 | 0.002 | 0.035 | 0.005 | 96.8 | 2.25 |
| 2.4 | 0.006 | 0.005 | 0.005 | 0.006 | 0.002 | 0.003 | 0.077 | 0.002 | 0.028 | 0.003 | 81.6 | 2.04 |
| 2.6 | 0.007 | 0.006 | 0.005 | 0.007 | 0.002 | 0.004 | 0.085 | 0.003 | 0.037 | 0.003 | 78.5 | 2.09 |
| 2.8 | 0.010 | 0.006 | 0.008 | 0.007 | 0.002 | 0.007 | 0.088 | 0.003 | 0.037 | 0.002 | 80.1 | 2.2 |
| 3.0 | 0.011 | 0.006 | 0.010 | 0.007 | 0.001 | 0.007 | 0.086 | 0.003 | 0.037 | 0.002 | 77.1 | 2.15 |
| 3.2 | 0.008 | 0.006 | 0.011 | 0.005 | 0.001 | 0.004 | 0.074 | 0.002 | 0.035 | 0.001 | 67 | 1.89 |
| 3.4 | 0.005 | 0.005 | 0.010 | 0.004 | 0.001 | 0.002 | 0.056 | 0.001 | 0.029 | 0.001 | 50.3 | 1.43 |
| 3.6 | 0.003 | 0.002 | 0.006 | 0.002 | 0.000 | 0.001 | 0.029 | 0.000 | 0.016 | 0.000 | 30.6 | 0.889 |
| 3.8 | 0.001 | 0.000 | 0.001 | 0.000 | 0.000 | 0.000 | 0.006 | 0.000 | 0.003 | 0.000 | 16.6 | 0.542 |
| 4.0 | 0.000 | 0.000 | 0.000 | 0.000 | 0.000 | 0.002 | 0.002 | 0.004 | 0.000 | 0.000 | 17.7 | 0.753 |
| 4.2 | 0.001 | 0.000 | 0.001 | 0.001 | 0.001 | 0.009 | 0.011 | 0.017 | 0.001 | 0.001 | 35.4 | 1.61 |
| 4.4 | 0.001 | 0.001 | 0.002 | 0.002 | 0.001 | 0.019 | 0.024 | 0.037 | 0.002 | 0.001 | 60 | 2.75 |
| 4.6 | 0.001 | 0.002 | 0.003 | 0.003 | 0.001 | 0.024 | 0.030 | 0.047 | 0.003 | 0.001 | 80.6 | 3.72 |
| 4.8 | 0.000 | 0.002 | 0.004 | 0.003 | 0.001 | 0.029 | 0.033 | 0.053 | 0.004 | 0.001 | 95.6 | 4.48 |
| 5.0 | 0.000 | 0.002 | 0.003 | 0.003 | 0.001 | 0.029 | 0.036 | 0.068 | 0.003 | 0.002 | 106 | 5.11 |
| 5.2 | 0.000 | 0.002 | 0.003 | 0.003 | 0.001 | 0.023 | 0.039 | 0.084 | 0.003 | 0.002 | 103 | 5.2 |
| 5.4 | 0.000 | 0.002 | 0.002 | 0.002 | 0.001 | 0.011 | 0.031 | 0.074 | 0.003 | 0.001 | 80.1 | 4.18 |
| 5.6 | 0.000 | 0.001 | 0.001 | 0.001 | 0.000 | 0.003 | 0.012 | 0.030 | 0.001 | 0.000 | 44.3 | 2.38 |
| 5.8 | 0.000 | 0.000 | 0.000 | 0.000 | 0.000 | 0.000 | 0.001 | 0.004 | 0.000 | 0.000 | 16 | 0.877 |
| 8.8 | 0.000 | 0.000 | 0.000 | 0.000 | 0.000 | 0.005 | 0.000 | 0.000 | 0.000 | 0.000 | 56.4 | 1.67 |
| 9.0 | 0.001 | 0.002 | 0.000 | 0.001 | 0.000 | 0.079 | 0.000 | 0.000 | 0.005 | 0.006 | 176 | 5.25 |
| 9.2 | 0.003 | 0.006 | 0.002 | 0.003 | 0.002 | 0.309 | 0.001 | 0.001 | 0.020 | 0.022 | 328 | 9.78 |
| 9.4 | 0.003 | 0.006 | 0.003 | 0.004 | 0.002 | 0.367 | 0.001 | 0.003 | 0.024 | 0.026 | 378 | 11.3 |
| 9.6 | 0.001 | 0.003 | 0.002 | 0.002 | 0.001 | 0.191 | 0.001 | 0.007 | 0.012 | 0.013 | 296 | 9.06 |
| 9.8 | 0.001 | 0.002 | 0.001 | 0.001 | 0.000 | 0.116 | 0.001 | 0.014 | 0.006 | 0.007 | 190 | 6.01 |
| 10.0 | 0.001 | 0.001 | 0.000 | 0.001 | 0.000 | 0.071 | 0.001 | 0.012 | 0.004 | 0.004 | 122 | 4.05 |
| 10.2 | 0.001 | 0.001 | 0.000 | 0.001 | 0.000 | 0.046 | 0.001 | 0.012 | 0.002 | 0.002 | 95.8 | 3.41 |
| 10.4 | 0.001 | 0.001 | 0.001 | 0.001 | 0.000 | 0.068 | 0.002 | 0.022 | 0.002 | 0.002 | 104 | 3.88 |
| 10.6 | 0.002 | 0.002 | 0.001 | 0.001 | 0.000 | 0.093 | 0.002 | 0.033 | 0.002 | 0.002 | 115 | 4.42 |
| 10.8 | 0.003 | 0.001 | 0.001 | 0.001 | 0.000 | 0.079 | 0.002 | 0.029 | 0.001 | 0.002 | 102 | 3.97 |
| 11.0 | 0.002 | 0.000 | 0.001 | 0.000 | 0.000 | 0.045 | 0.001 | 0.017 | 0.000 | 0.001 | 66.2 | 2.6 |
| 11.2 | 0.000 | 0.000 | 0.000 | 0.000 | 0.000 | 0.011 | 0.000 | 0.004 | 0.000 | 0.000 | 29.9 | 1.18 |
| 11.4 | 0.000 | 0.000 | 0.000 | 0.000 | 0.000 | 0.001 | 0.000 | 0.000 | 0.000 | 0.000 | 8.76 | 0.348 |
| 14.2 | 0.000 | 0.000 | 0.000 | 0.000 | 0.000 | 0.000 | 0.000 | 0.000 | 0.000 | 0.026 | 923 | 11.6 |
| 14.4 | 0.000 | 0.000 | 0.000 | 0.000 | 0.000 | 0.000 | 0.000 | 0.000 | 0.000 | 0.510 | 3120 | 39.4 |
| 14.6 | 0.000 | 0.000 | 0.000 | 0.000 | 0.000 | 0.004 | 0.002 | 0.000 | 0.000 | 2.448 | 6150 | 77.6 |
| 14.8 | 0.000 | 0.000 | 0.000 | 0.000 | 0.000 | 0.016 | 0.005 | 0.000 | 0.001 | 3.362 | 7130 | 90.1 |
| 15.0 | 0.000 | 0.000 | 0.000 | 0.000 | 0.000 | 0.012 | 0.003 | 0.000 | 0.001 | 1.451 | 4880 | 61.7 |
| 15.2 | 0.000 | 0.000 | 0.000 | 0.000 | 0.000 | 0.002 | 0.000 | 0.000 | 0.000 | 0.171 | 1960 | 24.9 |
| 15.4 | 0.000 | 0.000 | 0.000 | 0.000 | 0.000 | 0.000 | 0.000 | 0.000 | 0.000 | 0.004 | 461 | 5.83 |
| 24.2 | 0.000 | 0.000 | 0.000 | 0.002 | 0.000 | 0.000 | 0.000 | 0.000 | 0.000 | 0.000 | 67.8 | 0.439 |
| 24.4 | 0.000 | 0.000 | 0.000 | 0.150 | 0.000 | 0.000 | 0.000 | 0.000 | 0.000 | 0.000 | 310 | 2 |
| 24.6 | 0.000 | 0.000 | 0.000 | 1.678 | 0.000 | 0.000 | 0.000 | 0.000 | 0.000 | 0.000 | 806 | 5.22 |
| 24.8 | 0.000 | 0.000 | 0.000 | 4.241 | 0.000 | 0.000 | 0.000 | 0.000 | 0.000 | 0.000 | 1210 | 7.84 |
| 25.0 | 0.000 | 0.000 | 0.000 | 3.166 | 0.000 | 0.000 | 0.000 | 0.000 | 0.000 | 0.000 | 1060 | 6.86 |
| 25.2 | 0.000 | 0.000 | 0.000 | 0.625 | 0.000 | 0.000 | 0.000 | 0.000 | 0.000 | 0.000 | 539 | 3.49 |
| 25.4 | 0.000 | 0.000 | 0.000 | 0.025 | 0.000 | 0.000 | 0.000 | 0.000 | 0.000 | 0.000 | 157 | 1.02 |

The peaks at 1.5 keV are below. A peak's place in LAK is the energy that has the same share of the electrons above it.

| Phase | Binding energy (eV) | In LAK (eV) | Height (b/eV per atom) | Made of |
| --- | --- | --- | --- | --- |
| Na2LiInP2 | 1.3 ± 0.1 | 1.2 | 131 | P p 51%, In d 22%, In p 19% |
| Na2LiInP2 | 5.1 ± 0.2 | 4.9 | 107 | In s 56%, P s 24%, P p 11% |
| Na2LiInP2 | 9.4 ± 0.1 | 9.5 | 378 | P s 79%, In d 16% |
| Na2LiInP2 | 10.6 ± 0.1 | 10.7 | 115 | P s 73%, In s 20% |
| Na2LiInP2 | 14.8 ± 0.1 | 14.9 | 7130 | In d 100% |
| Na2LiInP2 | 24.9 ± 0.2 | 25.1 | 1210 | Na p 100% |

### In3Cu7, a competing phase

In r²SCAN, on a 6×5×4 mesh, the Fermi level is at 6.4684 eV. The settings and the last cycles are below, and then, as a sample of VASP's projections, those of the highest filled band at the first k-point. The atoms are 28 Cu, 12 In, in that order.

```
ENCUT = 500
ISMEAR = 0
SIGMA = 0.1
METAGGA = R2SCAN
LORBIT = 1
RWIGS = 1.32 1.42

       N       E                     dE             d eps       ncg     rms          rms(c)
DAV:   9    -0.576667135459E+03   -0.88041E-04   -0.90334E-04 51792   0.247E-01    0.697E-02
DAV:  10    -0.576667156931E+03   -0.21472E-04   -0.21316E-04 34496   0.131E-01
   1 F= -.57666716E+03 E0= -.57664536E+03  d E =-.435921E-01

band   234 # energy    6.40042053 # occ.  1.66343999
ion      s     py     pz     px    dxy    dyz    dz2    dxz  x2-y2  fy3x2   fxyz   fyz2    fz3   fxz2   fzx2    fx3    tot
    1  0.000  0.010  0.006  0.003  0.000  0.000  0.000  0.000  0.000  0.000  0.000  0.000  0.000  0.000  0.000  0.000  0.020
    2  0.000  0.000  0.018  0.006  0.000  0.000  0.000  0.000  0.000  0.000  0.000  0.000  0.000  0.000  0.000  0.000  0.024
    3  0.000  0.002  0.006  0.008  0.000  0.000  0.000  0.003  0.002  0.000  0.000  0.000  0.000  0.000  0.000  0.000  0.022
    4  0.000  0.002  0.006  0.008  0.000  0.000  0.000  0.003  0.002  0.000  0.000  0.000  0.000  0.000  0.000  0.000  0.022
    5  0.001  0.000  0.000  0.002  0.001  0.000  0.000  0.000  0.000  0.000  0.000  0.000  0.000  0.000  0.000  0.000  0.006
    6  0.001  0.000  0.000  0.002  0.001  0.000  0.000  0.000  0.000  0.000  0.000  0.000  0.000  0.000  0.000  0.000  0.006
    7  0.001  0.000  0.000  0.000  0.010  0.002  0.000  0.000  0.000  0.000  0.000  0.000  0.000  0.000  0.000  0.000  0.014
    8  0.001  0.000  0.000  0.000  0.010  0.002  0.000  0.000  0.000  0.000  0.000  0.000  0.000  0.000  0.000  0.000  0.014
    9  0.005  0.000  0.005  0.005  0.007  0.003  0.002  0.000  0.000  0.000  0.000  0.000  0.000  0.000  0.000  0.000  0.027
   10  0.005  0.000  0.005  0.005  0.007  0.003  0.002  0.000  0.000  0.000  0.000  0.000  0.000  0.000  0.000  0.000  0.027
   11  0.001  0.001  0.007  0.002  0.007  0.001  0.000  0.002  0.000  0.000  0.000  0.000  0.000  0.000  0.000  0.000  0.022
   12  0.001  0.001  0.007  0.002  0.007  0.001  0.000  0.002  0.000  0.000  0.000  0.000  0.000  0.000  0.000  0.000  0.022
   13  0.001  0.001  0.005  0.005  0.002  0.000  0.000  0.001  0.000  0.000  0.000  0.000  0.000  0.000  0.000  0.000  0.015
   14  0.001  0.001  0.005  0.005  0.002  0.000  0.000  0.001  0.000  0.000  0.000  0.000  0.000  0.000  0.000  0.000  0.015
   15  0.000  0.000  0.006  0.011  0.001  0.003  0.002  0.002  0.000  0.000  0.000  0.000  0.000  0.000  0.000  0.000  0.026
   16  0.000  0.000  0.006  0.011  0.001  0.003  0.002  0.002  0.000  0.000  0.000  0.000  0.000  0.000  0.000  0.000  0.026
   17  0.001  0.001  0.001  0.000  0.001  0.000  0.001  0.000  0.001  0.000  0.000  0.000  0.000  0.000  0.000  0.000  0.006
   18  0.001  0.001  0.001  0.000  0.001  0.000  0.001  0.000  0.001  0.000  0.000  0.000  0.000  0.000  0.000  0.000  0.006
   19  0.008  0.004  0.000  0.000  0.000  0.000  0.001  0.024  0.001  0.000  0.000  0.000  0.000  0.000  0.000  0.000  0.038
   20  0.008  0.004  0.000  0.000  0.000  0.000  0.001  0.024  0.001  0.000  0.000  0.000  0.000  0.000  0.000  0.000  0.038
   21  0.001  0.002  0.011  0.005  0.000  0.004  0.000  0.001  0.001  0.000  0.000  0.000  0.000  0.000  0.000  0.000  0.026
   22  0.001  0.002  0.011  0.005  0.000  0.004  0.000  0.001  0.001  0.000  0.000  0.000  0.000  0.000  0.000  0.000  0.026
   23  0.001  0.000  0.000  0.000  0.000  0.001  0.002  0.003  0.000  0.000  0.000  0.000  0.000  0.000  0.000  0.000  0.007
   24  0.001  0.000  0.000  0.000  0.000  0.001  0.002  0.003  0.000  0.000  0.000  0.000  0.000  0.000  0.000  0.000  0.007
   25  0.000  0.000  0.005  0.001  0.002  0.002  0.002  0.001  0.002  0.000  0.000  0.000  0.000  0.000  0.000  0.000  0.016
   26  0.000  0.000  0.005  0.001  0.002  0.002  0.002  0.001  0.002  0.000  0.000  0.000  0.000  0.000  0.000  0.000  0.016
   27  0.012  0.002  0.001  0.000  0.001  0.000  0.001  0.021  0.004  0.000  0.000  0.000  0.000  0.000  0.000  0.000  0.042
   28  0.012  0.002  0.001  0.000  0.001  0.000  0.001  0.021  0.004  0.000  0.000  0.000  0.000  0.000  0.000  0.000  0.042
   29  0.000  0.002  0.000  0.001  0.001  0.000  0.000  0.000  0.000  0.000  0.000  0.000  0.000  0.000  0.000  0.000  0.005
   30  0.000  0.002  0.000  0.001  0.001  0.000  0.000  0.000  0.000  0.000  0.000  0.000  0.000  0.000  0.000  0.000  0.005
   31  0.010  0.001  0.007  0.009  0.000  0.000  0.000  0.002  0.000  0.000  0.000  0.000  0.000  0.000  0.000  0.000  0.030
   32  0.010  0.001  0.007  0.009  0.000  0.000  0.000  0.002  0.000  0.000  0.000  0.000  0.000  0.000  0.000  0.000  0.030
   33  0.000  0.000  0.001  0.001  0.001  0.001  0.000  0.000  0.000  0.000  0.000  0.000  0.000  0.000  0.000  0.000  0.006
   34  0.000  0.000  0.001  0.001  0.001  0.001  0.000  0.000  0.000  0.000  0.000  0.000  0.000  0.000  0.000  0.000  0.006
   35  0.000  0.000  0.009  0.002  0.000  0.000  0.000  0.000  0.000  0.000  0.000  0.000  0.000  0.000  0.000  0.000  0.013
   36  0.000  0.000  0.009  0.002  0.000  0.000  0.000  0.000  0.000  0.000  0.000  0.000  0.000  0.000  0.000  0.000  0.013
   37  0.000  0.000  0.004  0.000  0.001  0.000  0.000  0.001  0.000  0.000  0.000  0.000  0.000  0.000  0.000  0.000  0.007
   38  0.000  0.000  0.004  0.000  0.001  0.000  0.000  0.001  0.000  0.000  0.000  0.000  0.000  0.000  0.000  0.000  0.007
   39  0.001  0.006  0.000  0.000  0.000  0.000  0.000  0.000  0.000  0.000  0.000  0.000  0.000  0.000  0.000  0.000  0.008
   40  0.001  0.006  0.000  0.000  0.000  0.000  0.000  0.000  0.000  0.000  0.000  0.000  0.000  0.000  0.000  0.000  0.008
tot    0.087  0.055  0.164  0.115  0.072  0.039  0.025  0.124  0.023  0.001  0.002  0.000  0.001  0.003  0.001  0.000  0.713
```

In LAK, on a 6×5×4 mesh, the Fermi level is at 6.8829 eV. The settings and the last cycles are below, and then, as a sample of VASP's projections, those of the highest filled band at the first k-point. The atoms are 28 Cu, 12 In, in that order.

```
ENCUT = 500
ISMEAR = 0
SIGMA = 0.1
METAGGA = LAK
LORBIT = 1
RWIGS = 1.32 1.42

       N       E                     dE             d eps       ncg     rms          rms(c)
DAV:  12     0.665349984743E+03   -0.41028E-03   -0.50327E-05 21944   0.145E-01    0.240E-02
DAV:  13     0.665350014948E+03    0.30204E-04   -0.38595E-05 21104   0.114E-01
   1 F= 0.66535001E+03 E0= 0.66537130E+03  d E =-.425615E-01

band   234 # energy    6.79894808 # occ.  1.76466907
ion      s     py     pz     px    dxy    dyz    dz2    dxz  x2-y2  fy3x2   fxyz   fyz2    fz3   fxz2   fzx2    fx3    tot
    1  0.000  0.010  0.005  0.003  0.000  0.000  0.000  0.000  0.000  0.000  0.000  0.000  0.000  0.000  0.000  0.000  0.018
    2  0.000  0.000  0.017  0.006  0.000  0.000  0.000  0.000  0.000  0.000  0.000  0.000  0.000  0.000  0.000  0.000  0.024
    3  0.001  0.002  0.006  0.008  0.000  0.000  0.000  0.003  0.002  0.000  0.000  0.000  0.000  0.000  0.000  0.000  0.022
    4  0.001  0.002  0.006  0.008  0.000  0.000  0.000  0.003  0.002  0.000  0.000  0.000  0.000  0.000  0.000  0.000  0.022
    5  0.001  0.000  0.000  0.002  0.001  0.000  0.000  0.000  0.000  0.000  0.000  0.000  0.000  0.000  0.000  0.000  0.006
    6  0.001  0.000  0.000  0.002  0.001  0.000  0.000  0.000  0.000  0.000  0.000  0.000  0.000  0.000  0.000  0.000  0.006
    7  0.001  0.000  0.000  0.000  0.011  0.002  0.000  0.000  0.000  0.000  0.000  0.000  0.000  0.000  0.000  0.000  0.015
    8  0.001  0.000  0.000  0.000  0.011  0.002  0.000  0.000  0.000  0.000  0.000  0.000  0.000  0.000  0.000  0.000  0.015
    9  0.004  0.000  0.006  0.005  0.008  0.003  0.002  0.000  0.000  0.000  0.000  0.000  0.000  0.000  0.000  0.000  0.028
   10  0.004  0.000  0.006  0.005  0.008  0.003  0.002  0.000  0.000  0.000  0.000  0.000  0.000  0.000  0.000  0.000  0.028
   11  0.001  0.001  0.007  0.002  0.007  0.001  0.000  0.003  0.000  0.000  0.000  0.000  0.000  0.000  0.000  0.000  0.022
   12  0.001  0.001  0.007  0.002  0.007  0.001  0.000  0.003  0.000  0.000  0.000  0.000  0.000  0.000  0.000  0.000  0.022
   13  0.001  0.001  0.005  0.004  0.002  0.000  0.000  0.001  0.000  0.000  0.000  0.000  0.000  0.000  0.000  0.000  0.015
   14  0.001  0.001  0.005  0.004  0.002  0.000  0.000  0.001  0.000  0.000  0.000  0.000  0.000  0.000  0.000  0.000  0.015
   15  0.000  0.000  0.006  0.011  0.001  0.003  0.003  0.002  0.000  0.000  0.000  0.000  0.000  0.000  0.000  0.000  0.026
   16  0.000  0.000  0.006  0.011  0.001  0.003  0.003  0.002  0.000  0.000  0.000  0.000  0.000  0.000  0.000  0.000  0.026
   17  0.001  0.002  0.001  0.000  0.001  0.000  0.001  0.000  0.001  0.000  0.000  0.000  0.000  0.000  0.000  0.000  0.006
   18  0.001  0.002  0.001  0.000  0.001  0.000  0.001  0.000  0.001  0.000  0.000  0.000  0.000  0.000  0.000  0.000  0.006
   19  0.007  0.004  0.000  0.000  0.001  0.000  0.001  0.025  0.001  0.000  0.000  0.000  0.000  0.000  0.000  0.000  0.039
   20  0.007  0.004  0.000  0.000  0.001  0.000  0.001  0.025  0.001  0.000  0.000  0.000  0.000  0.000  0.000  0.000  0.039
   21  0.001  0.002  0.010  0.005  0.000  0.005  0.001  0.001  0.001  0.000  0.000  0.000  0.000  0.000  0.000  0.000  0.026
   22  0.001  0.002  0.010  0.005  0.000  0.005  0.001  0.001  0.001  0.000  0.000  0.000  0.000  0.000  0.000  0.000  0.026
   23  0.001  0.000  0.000  0.000  0.000  0.001  0.001  0.004  0.000  0.000  0.000  0.000  0.000  0.000  0.000  0.000  0.008
   24  0.001  0.000  0.000  0.000  0.000  0.001  0.001  0.004  0.000  0.000  0.000  0.000  0.000  0.000  0.000  0.000  0.008
   25  0.000  0.000  0.005  0.001  0.003  0.002  0.002  0.001  0.002  0.000  0.000  0.000  0.000  0.000  0.000  0.000  0.016
   26  0.000  0.000  0.005  0.001  0.003  0.002  0.002  0.001  0.002  0.000  0.000  0.000  0.000  0.000  0.000  0.000  0.016
   27  0.012  0.002  0.001  0.000  0.001  0.000  0.001  0.022  0.004  0.000  0.000  0.000  0.000  0.000  0.000  0.000  0.042
   28  0.012  0.002  0.001  0.000  0.001  0.000  0.001  0.022  0.004  0.000  0.000  0.000  0.000  0.000  0.000  0.000  0.042
   29  0.000  0.002  0.000  0.001  0.001  0.000  0.000  0.000  0.000  0.000  0.000  0.000  0.000  0.000  0.000  0.000  0.005
   30  0.000  0.002  0.000  0.001  0.001  0.000  0.000  0.000  0.000  0.000  0.000  0.000  0.000  0.000  0.000  0.000  0.005
   31  0.009  0.001  0.006  0.008  0.000  0.000  0.000  0.003  0.001  0.000  0.000  0.000  0.000  0.000  0.000  0.000  0.028
   32  0.009  0.001  0.006  0.008  0.000  0.000  0.000  0.003  0.001  0.000  0.000  0.000  0.000  0.000  0.000  0.000  0.028
   33  0.000  0.000  0.001  0.001  0.001  0.002  0.000  0.000  0.000  0.000  0.000  0.000  0.000  0.000  0.000  0.000  0.005
   34  0.000  0.000  0.001  0.001  0.001  0.002  0.000  0.000  0.000  0.000  0.000  0.000  0.000  0.000  0.000  0.000  0.005
   35  0.000  0.000  0.009  0.002  0.000  0.000  0.000  0.000  0.000  0.000  0.000  0.000  0.000  0.000  0.000  0.000  0.012
   36  0.000  0.000  0.009  0.002  0.000  0.000  0.000  0.000  0.000  0.000  0.000  0.000  0.000  0.000  0.000  0.000  0.012
   37  0.000  0.000  0.003  0.000  0.001  0.000  0.000  0.001  0.000  0.000  0.000  0.000  0.000  0.000  0.000  0.000  0.006
   38  0.000  0.000  0.003  0.000  0.001  0.000  0.000  0.001  0.000  0.000  0.000  0.000  0.000  0.000  0.000  0.000  0.006
   39  0.001  0.006  0.000  0.000  0.000  0.000  0.000  0.000  0.000  0.000  0.000  0.000  0.000  0.000  0.000  0.000  0.008
   40  0.001  0.006  0.000  0.000  0.000  0.000  0.000  0.000  0.000  0.000  0.000  0.000  0.000  0.000  0.000  0.000  0.008
tot    0.086  0.056  0.155  0.111  0.076  0.041  0.025  0.130  0.023  0.001  0.002  0.001  0.001  0.002  0.001  0.000  0.712
```

The filled states of r²SCAN, per eV and atom, summed from VASP's projections with a Gaussian of standard deviation 0.15 eV, and the two spectra in barns per eV and atom, are below. Rows with next to no filled states are left out.

| Binding energy (eV) | Cu s | Cu p | Cu d | In s | In p | In d | At 1.5 keV | At 6 keV |
| --- | --- | --- | --- | --- | --- | --- | --- | --- |
| -0.4 | 0.000 | 0.000 | 0.001 | 0.000 | 0.000 | 0.000 | 9.47 | 0.201 |
| -0.2 | 0.002 | 0.005 | 0.008 | 0.001 | 0.003 | 0.001 | 34.3 | 0.719 |
| 0.0 | 0.007 | 0.022 | 0.041 | 0.004 | 0.013 | 0.002 | 81 | 1.68 |
| 0.2 | 0.013 | 0.042 | 0.084 | 0.008 | 0.027 | 0.004 | 135 | 2.75 |
| 0.4 | 0.015 | 0.051 | 0.110 | 0.010 | 0.033 | 0.005 | 179 | 3.54 |
| 0.6 | 0.017 | 0.056 | 0.133 | 0.010 | 0.036 | 0.005 | 211 | 4.01 |
| 0.8 | 0.019 | 0.058 | 0.160 | 0.011 | 0.037 | 0.005 | 238 | 4.3 |
| 1.0 | 0.021 | 0.056 | 0.192 | 0.012 | 0.036 | 0.005 | 264 | 4.48 |
| 1.2 | 0.022 | 0.052 | 0.231 | 0.012 | 0.034 | 0.005 | 289 | 4.54 |
| 1.4 | 0.023 | 0.045 | 0.266 | 0.012 | 0.029 | 0.004 | 319 | 4.51 |
| 1.6 | 0.023 | 0.038 | 0.319 | 0.012 | 0.024 | 0.004 | 376 | 4.53 |
| 1.8 | 0.023 | 0.032 | 0.436 | 0.012 | 0.019 | 0.004 | 514 | 4.85 |
| 2.0 | 0.020 | 0.027 | 0.740 | 0.010 | 0.015 | 0.004 | 814 | 5.89 |
| 2.2 | 0.017 | 0.025 | 1.499 | 0.008 | 0.013 | 0.004 | 1300 | 7.89 |
| 2.4 | 0.015 | 0.027 | 2.294 | 0.006 | 0.013 | 0.007 | 1870 | 10.4 |
| 2.6 | 0.014 | 0.032 | 3.003 | 0.007 | 0.015 | 0.011 | 2350 | 12.6 |
| 2.8 | 0.012 | 0.034 | 3.438 | 0.006 | 0.017 | 0.013 | 2500 | 13.4 |
| 3.0 | 0.009 | 0.035 | 2.747 | 0.004 | 0.018 | 0.012 | 2290 | 12.4 |
| 3.2 | 0.009 | 0.045 | 2.105 | 0.003 | 0.025 | 0.010 | 2000 | 11.4 |
| 3.4 | 0.011 | 0.058 | 2.126 | 0.004 | 0.035 | 0.010 | 1930 | 11.5 |
| 3.6 | 0.013 | 0.072 | 2.357 | 0.004 | 0.045 | 0.012 | 2020 | 12.4 |
| 3.8 | 0.016 | 0.080 | 2.628 | 0.005 | 0.054 | 0.013 | 2060 | 13.1 |
| 4.0 | 0.022 | 0.068 | 2.282 | 0.005 | 0.056 | 0.013 | 1840 | 12.4 |
| 4.2 | 0.034 | 0.051 | 1.498 | 0.005 | 0.053 | 0.011 | 1440 | 10.9 |
| 4.4 | 0.052 | 0.044 | 1.069 | 0.006 | 0.051 | 0.011 | 1070 | 9.5 |
| 4.6 | 0.063 | 0.040 | 0.773 | 0.009 | 0.045 | 0.009 | 793 | 8.51 |
| 4.8 | 0.068 | 0.037 | 0.513 | 0.013 | 0.039 | 0.007 | 582 | 7.63 |
| 5.0 | 0.064 | 0.033 | 0.328 | 0.016 | 0.035 | 0.005 | 421 | 6.76 |
| 5.2 | 0.058 | 0.029 | 0.205 | 0.018 | 0.029 | 0.004 | 311 | 6.08 |
| 5.4 | 0.057 | 0.027 | 0.153 | 0.021 | 0.026 | 0.003 | 249 | 5.76 |
| 5.6 | 0.059 | 0.027 | 0.121 | 0.026 | 0.025 | 0.003 | 213 | 5.63 |
| 5.8 | 0.055 | 0.025 | 0.091 | 0.029 | 0.023 | 0.003 | 182 | 5.36 |
| 6.0 | 0.045 | 0.021 | 0.063 | 0.030 | 0.017 | 0.002 | 152 | 4.93 |
| 6.2 | 0.038 | 0.019 | 0.046 | 0.032 | 0.013 | 0.002 | 131 | 4.64 |
| 6.4 | 0.032 | 0.019 | 0.038 | 0.041 | 0.010 | 0.002 | 123 | 4.69 |
| 6.6 | 0.031 | 0.021 | 0.035 | 0.052 | 0.009 | 0.002 | 122 | 4.96 |
| 6.8 | 0.032 | 0.022 | 0.030 | 0.054 | 0.009 | 0.002 | 122 | 5.19 |
| 7.0 | 0.036 | 0.021 | 0.025 | 0.054 | 0.010 | 0.002 | 118 | 5.21 |
| 7.2 | 0.035 | 0.019 | 0.019 | 0.051 | 0.010 | 0.002 | 108 | 4.91 |
| 7.4 | 0.031 | 0.016 | 0.013 | 0.041 | 0.008 | 0.002 | 95.3 | 4.44 |
| 7.6 | 0.030 | 0.014 | 0.009 | 0.037 | 0.007 | 0.001 | 86.4 | 4.14 |
| 7.8 | 0.033 | 0.014 | 0.008 | 0.040 | 0.007 | 0.001 | 83.5 | 4.1 |
| 8.0 | 0.033 | 0.014 | 0.007 | 0.042 | 0.007 | 0.001 | 80.7 | 4.05 |
| 8.2 | 0.029 | 0.012 | 0.005 | 0.037 | 0.006 | 0.001 | 75.1 | 3.84 |
| 8.4 | 0.030 | 0.010 | 0.004 | 0.034 | 0.005 | 0.001 | 69.4 | 3.61 |
| 8.6 | 0.030 | 0.009 | 0.003 | 0.034 | 0.005 | 0.001 | 64.8 | 3.43 |
| 8.8 | 0.027 | 0.008 | 0.002 | 0.030 | 0.004 | 0.001 | 61.1 | 3.28 |
| 9.0 | 0.030 | 0.007 | 0.002 | 0.032 | 0.004 | 0.001 | 58.7 | 3.2 |
| 9.2 | 0.029 | 0.007 | 0.001 | 0.031 | 0.003 | 0.001 | 55 | 3.04 |
| 9.4 | 0.024 | 0.005 | 0.001 | 0.025 | 0.002 | 0.000 | 49.8 | 2.78 |
| 9.6 | 0.026 | 0.004 | 0.001 | 0.025 | 0.002 | 0.000 | 46 | 2.61 |
| 9.8 | 0.026 | 0.003 | 0.000 | 0.025 | 0.002 | 0.000 | 42.7 | 2.45 |
| 10.0 | 0.022 | 0.002 | 0.000 | 0.020 | 0.001 | 0.000 | 37.7 | 2.18 |
| 10.2 | 0.020 | 0.002 | 0.000 | 0.017 | 0.001 | 0.000 | 32.3 | 1.89 |
| 10.4 | 0.018 | 0.001 | 0.000 | 0.016 | 0.001 | 0.000 | 26.8 | 1.58 |
| 10.6 | 0.014 | 0.001 | 0.000 | 0.012 | 0.000 | 0.000 | 20 | 1.19 |
| 10.8 | 0.008 | 0.000 | 0.000 | 0.007 | 0.000 | 0.000 | 12.2 | 0.727 |
| 11.0 | 0.002 | 0.000 | 0.000 | 0.002 | 0.000 | 0.000 | 5.43 | 0.326 |
| 14.6 | 0.000 | 0.000 | 0.000 | 0.000 | 0.000 | 0.021 | 1230 | 15.5 |
| 14.8 | 0.000 | 0.000 | 0.001 | 0.000 | 0.000 | 0.568 | 4660 | 58.8 |
| 15.0 | 0.003 | 0.004 | 0.004 | 0.000 | 0.000 | 3.636 | 10200 | 129 |
| 15.2 | 0.010 | 0.009 | 0.008 | 0.000 | 0.000 | 6.345 | 13100 | 166 |
| 15.4 | 0.008 | 0.005 | 0.004 | 0.000 | 0.000 | 3.350 | 9880 | 125 |
| 15.6 | 0.001 | 0.001 | 0.001 | 0.000 | 0.000 | 0.495 | 4360 | 55 |
| 15.8 | 0.000 | 0.000 | 0.000 | 0.000 | 0.000 | 0.017 | 1120 | 14.1 |

The peaks at 1.5 keV are below. A peak's place in LAK is the energy that has the same share of the electrons above it.

| Phase | Binding energy (eV) | In LAK (eV) | Height (b/eV per atom) | Made of |
| --- | --- | --- | --- | --- |
| In3Cu7 | 2.8 ± <0.1 | 2.8 | 2500 | Cu d 97% |
| In3Cu7 | 15.2 ± 0.3 | 15.5 | 13100 | In d 100% |

### Li3InP2, a competing phase

In r²SCAN, on a 5×5×5 mesh, the highest filled level is at 3.2344 eV. The settings and the last cycles are below, and then, as a sample of VASP's projections, those of the highest filled band at the first k-point. The atoms are 6 Li, 4 P, 2 In, in that order.

```
ENCUT = 500
ISMEAR = 0
SIGMA = 0.03
METAGGA = R2SCAN
LORBIT = 1
RWIGS = 1.28 1.1 1.42

       N       E                     dE             d eps       ncg     rms          rms(c)
DAV:   7    -0.114518847662E+03    0.90193E-04   -0.83238E-06  1416   0.532E-02    0.931E-03
DAV:   8    -0.114518857387E+03   -0.97256E-05   -0.38217E-06  1400   0.809E-02
   1 F= -.11451886E+03 E0= -.11451886E+03  d E =-.851357E-22

band    32 # energy    3.23442152 # occ.  2.00000000
ion      s     py     pz     px    dxy    dyz    dz2    dxz  x2-y2  fy3x2   fxyz   fyz2    fz3   fxz2   fzx2    fx3    tot
    1  0.000  0.000  0.004  0.000  0.005  0.000  0.000  0.000  0.000  0.000  0.000  0.000  0.000  0.000  0.000  0.000  0.010
    2  0.000  0.000  0.004  0.000  0.005  0.000  0.000  0.000  0.000  0.000  0.000  0.000  0.000  0.000  0.000  0.000  0.010
    3  0.000  0.000  0.003  0.000  0.005  0.000  0.000  0.000  0.000  0.000  0.000  0.000  0.000  0.000  0.000  0.000  0.009
    4  0.000  0.000  0.003  0.000  0.005  0.000  0.000  0.000  0.000  0.000  0.000  0.000  0.000  0.000  0.000  0.000  0.009
    5  0.000  0.000  0.003  0.000  0.005  0.000  0.000  0.000  0.000  0.000  0.000  0.000  0.000  0.000  0.000  0.000  0.009
    6  0.000  0.000  0.003  0.000  0.005  0.000  0.000  0.000  0.000  0.000  0.000  0.000  0.000  0.000  0.000  0.000  0.009
    7  0.000  0.000  0.104  0.000  0.000  0.000  0.000  0.000  0.000  0.000  0.000  0.000  0.000  0.000  0.000  0.000  0.105
    8  0.000  0.000  0.104  0.000  0.000  0.000  0.000  0.000  0.000  0.000  0.000  0.000  0.000  0.000  0.000  0.000  0.105
    9  0.000  0.000  0.104  0.000  0.000  0.000  0.000  0.000  0.000  0.000  0.000  0.000  0.000  0.000  0.000  0.000  0.105
   10  0.000  0.000  0.104  0.000  0.000  0.000  0.000  0.000  0.000  0.000  0.000  0.000  0.000  0.000  0.000  0.000  0.105
   11  0.000  0.000  0.005  0.000  0.015  0.000  0.000  0.000  0.000  0.000  0.000  0.000  0.002  0.000  0.000  0.000  0.022
   12  0.000  0.000  0.005  0.000  0.015  0.000  0.000  0.000  0.000  0.000  0.000  0.000  0.002  0.000  0.000  0.000  0.022
tot    0.002  0.001  0.448  0.001  0.060  0.000  0.000  0.000  0.000  0.000  0.000  0.000  0.007  0.000  0.000  0.000  0.519
```

In LAK, on a 5×5×5 mesh, the highest filled level is at 3.2700 eV. The settings and the last cycles are below, and then, as a sample of VASP's projections, those of the highest filled band at the first k-point. The atoms are 6 Li, 4 P, 2 In, in that order.

```
ENCUT = 500
ISMEAR = 0
SIGMA = 0.03
METAGGA = LAK
LORBIT = 1
RWIGS = 1.28 1.1 1.42

       N       E                     dE             d eps       ncg     rms          rms(c)
DAV:   8     0.954727526661E+01   -0.15715E-04   -0.37732E-06  1416   0.515E-02    0.522E-03
DAV:   9     0.954727255970E+01   -0.27069E-05   -0.21075E-06  1344   0.659E-02
   1 F= 0.95472726E+01 E0= 0.95472726E+01  d E =-.409173E-12

band    32 # energy    3.26998142 # occ.  2.00000000
ion      s     py     pz     px    dxy    dyz    dz2    dxz  x2-y2  fy3x2   fxyz   fyz2    fz3   fxz2   fzx2    fx3    tot
    1  0.000  0.000  0.004  0.000  0.005  0.000  0.000  0.000  0.000  0.000  0.000  0.000  0.000  0.000  0.000  0.000  0.010
    2  0.000  0.000  0.004  0.000  0.005  0.000  0.000  0.000  0.000  0.000  0.000  0.000  0.000  0.000  0.000  0.000  0.010
    3  0.000  0.000  0.003  0.000  0.005  0.000  0.000  0.000  0.000  0.000  0.000  0.000  0.001  0.000  0.000  0.000  0.009
    4  0.000  0.000  0.003  0.000  0.005  0.000  0.000  0.000  0.000  0.000  0.000  0.000  0.000  0.000  0.000  0.000  0.009
    5  0.000  0.000  0.003  0.000  0.005  0.000  0.000  0.000  0.000  0.000  0.000  0.000  0.000  0.000  0.000  0.000  0.009
    6  0.000  0.000  0.003  0.000  0.005  0.000  0.000  0.000  0.000  0.000  0.000  0.000  0.001  0.000  0.000  0.000  0.009
    7  0.000  0.000  0.102  0.000  0.000  0.000  0.000  0.000  0.000  0.000  0.000  0.000  0.000  0.000  0.000  0.000  0.103
    8  0.000  0.000  0.102  0.000  0.000  0.000  0.000  0.000  0.000  0.000  0.000  0.000  0.000  0.000  0.000  0.000  0.103
    9  0.000  0.000  0.102  0.000  0.000  0.000  0.000  0.000  0.000  0.000  0.000  0.000  0.000  0.000  0.000  0.000  0.103
   10  0.000  0.000  0.102  0.000  0.000  0.000  0.000  0.000  0.000  0.000  0.000  0.000  0.000  0.000  0.000  0.000  0.103
   11  0.000  0.000  0.005  0.000  0.015  0.000  0.000  0.000  0.000  0.000  0.000  0.000  0.002  0.000  0.000  0.000  0.023
   12  0.000  0.000  0.005  0.000  0.015  0.000  0.000  0.000  0.000  0.000  0.000  0.000  0.002  0.000  0.000  0.000  0.023
tot    0.002  0.001  0.442  0.001  0.060  0.000  0.000  0.000  0.000  0.000  0.000  0.000  0.007  0.000  0.000  0.000  0.513
```

The filled states of r²SCAN, per eV and atom, summed from VASP's projections with a Gaussian of standard deviation 0.15 eV, and the two spectra in barns per eV and atom, are below. Rows with next to no filled states are left out.

| Binding energy (eV) | Li s | Li p | Li d | P s | P p | In s | In p | In d | At 1.5 keV | At 6 keV |
| --- | --- | --- | --- | --- | --- | --- | --- | --- | --- | --- |
| -0.2 | 0.000 | 0.000 | 0.000 | 0.000 | 0.002 | 0.000 | 0.000 | 0.000 | 5 | 0.0645 |
| 0.0 | 0.000 | 0.001 | 0.001 | 0.000 | 0.017 | 0.000 | 0.001 | 0.001 | 15.2 | 0.201 |
| 0.2 | 0.000 | 0.005 | 0.003 | 0.000 | 0.052 | 0.000 | 0.003 | 0.003 | 33.6 | 0.454 |
| 0.4 | 0.001 | 0.014 | 0.006 | 0.001 | 0.102 | 0.000 | 0.006 | 0.006 | 57.2 | 0.794 |
| 0.6 | 0.003 | 0.026 | 0.009 | 0.001 | 0.155 | 0.001 | 0.009 | 0.008 | 80 | 1.14 |
| 0.8 | 0.005 | 0.036 | 0.009 | 0.002 | 0.180 | 0.001 | 0.011 | 0.009 | 97.2 | 1.43 |
| 1.0 | 0.008 | 0.045 | 0.010 | 0.003 | 0.204 | 0.002 | 0.014 | 0.010 | 107 | 1.66 |
| 1.2 | 0.010 | 0.043 | 0.008 | 0.003 | 0.185 | 0.002 | 0.017 | 0.009 | 112 | 1.87 |
| 1.4 | 0.014 | 0.042 | 0.007 | 0.004 | 0.191 | 0.003 | 0.024 | 0.009 | 117 | 2.09 |
| 1.6 | 0.016 | 0.041 | 0.007 | 0.004 | 0.185 | 0.003 | 0.030 | 0.009 | 119 | 2.27 |
| 1.8 | 0.018 | 0.040 | 0.006 | 0.004 | 0.176 | 0.002 | 0.033 | 0.008 | 117 | 2.34 |
| 2.0 | 0.022 | 0.035 | 0.005 | 0.003 | 0.163 | 0.002 | 0.034 | 0.007 | 113 | 2.39 |
| 2.2 | 0.021 | 0.032 | 0.004 | 0.003 | 0.154 | 0.003 | 0.041 | 0.006 | 108 | 2.43 |
| 2.4 | 0.019 | 0.025 | 0.003 | 0.003 | 0.127 | 0.003 | 0.038 | 0.005 | 100 | 2.4 |
| 2.6 | 0.019 | 0.022 | 0.003 | 0.004 | 0.110 | 0.004 | 0.036 | 0.004 | 94.5 | 2.39 |
| 2.8 | 0.020 | 0.021 | 0.003 | 0.006 | 0.108 | 0.007 | 0.039 | 0.004 | 91.6 | 2.43 |
| 3.0 | 0.021 | 0.021 | 0.002 | 0.006 | 0.104 | 0.005 | 0.041 | 0.003 | 85.5 | 2.32 |
| 3.2 | 0.019 | 0.017 | 0.002 | 0.004 | 0.084 | 0.002 | 0.035 | 0.002 | 72.5 | 1.96 |
| 3.4 | 0.020 | 0.014 | 0.001 | 0.003 | 0.074 | 0.001 | 0.030 | 0.001 | 53.7 | 1.45 |
| 3.6 | 0.010 | 0.007 | 0.000 | 0.002 | 0.034 | 0.001 | 0.013 | 0.001 | 31.9 | 0.867 |
| 3.8 | 0.002 | 0.001 | 0.000 | 0.000 | 0.007 | 0.000 | 0.003 | 0.000 | 16.8 | 0.529 |
| 4.0 | 0.001 | 0.001 | 0.000 | 0.002 | 0.004 | 0.004 | 0.001 | 0.000 | 18.6 | 0.792 |
| 4.2 | 0.003 | 0.003 | 0.001 | 0.008 | 0.016 | 0.020 | 0.002 | 0.000 | 36.4 | 1.67 |
| 4.4 | 0.005 | 0.005 | 0.002 | 0.016 | 0.030 | 0.038 | 0.005 | 0.001 | 57.2 | 2.63 |
| 4.6 | 0.005 | 0.006 | 0.002 | 0.019 | 0.035 | 0.045 | 0.006 | 0.001 | 65.3 | 3.02 |
| 4.8 | 0.003 | 0.004 | 0.001 | 0.013 | 0.024 | 0.033 | 0.004 | 0.001 | 59.2 | 2.77 |
| 5.0 | 0.002 | 0.003 | 0.001 | 0.009 | 0.017 | 0.026 | 0.003 | 0.001 | 54.8 | 2.63 |
| 5.2 | 0.003 | 0.004 | 0.001 | 0.012 | 0.023 | 0.041 | 0.003 | 0.001 | 63.4 | 3.15 |
| 5.4 | 0.003 | 0.006 | 0.001 | 0.014 | 0.031 | 0.061 | 0.004 | 0.001 | 76.2 | 3.9 |
| 5.6 | 0.003 | 0.007 | 0.002 | 0.013 | 0.035 | 0.073 | 0.004 | 0.001 | 75.8 | 3.97 |
| 5.8 | 0.001 | 0.004 | 0.001 | 0.007 | 0.021 | 0.047 | 0.002 | 0.001 | 55.8 | 2.98 |
| 6.0 | 0.000 | 0.001 | 0.000 | 0.002 | 0.008 | 0.019 | 0.000 | 0.000 | 29.1 | 1.59 |
| 6.2 | 0.000 | 0.000 | 0.000 | 0.000 | 0.001 | 0.004 | 0.000 | 0.000 | 10.6 | 0.591 |
| 9.0 | 0.000 | 0.000 | 0.000 | 0.006 | 0.000 | 0.000 | 0.000 | 0.000 | 68.4 | 2.03 |
| 9.2 | 0.001 | 0.006 | 0.001 | 0.101 | 0.000 | 0.000 | 0.006 | 0.007 | 203 | 6.03 |
| 9.4 | 0.007 | 0.019 | 0.004 | 0.361 | 0.001 | 0.002 | 0.022 | 0.027 | 350 | 10.4 |
| 9.6 | 0.009 | 0.016 | 0.004 | 0.337 | 0.001 | 0.005 | 0.020 | 0.025 | 368 | 11.1 |
| 9.8 | 0.005 | 0.007 | 0.002 | 0.147 | 0.001 | 0.011 | 0.008 | 0.010 | 272 | 8.43 |
| 10.0 | 0.004 | 0.006 | 0.001 | 0.121 | 0.002 | 0.019 | 0.005 | 0.007 | 187 | 6.1 |
| 10.2 | 0.003 | 0.005 | 0.001 | 0.093 | 0.001 | 0.018 | 0.003 | 0.005 | 147 | 5.05 |
| 10.4 | 0.004 | 0.004 | 0.001 | 0.084 | 0.001 | 0.021 | 0.002 | 0.003 | 133 | 4.8 |
| 10.6 | 0.006 | 0.004 | 0.001 | 0.104 | 0.002 | 0.029 | 0.002 | 0.003 | 127 | 4.7 |
| 10.8 | 0.006 | 0.003 | 0.000 | 0.082 | 0.001 | 0.024 | 0.001 | 0.002 | 104 | 3.91 |
| 11.0 | 0.004 | 0.001 | 0.000 | 0.042 | 0.001 | 0.013 | 0.000 | 0.001 | 65 | 2.47 |
| 11.2 | 0.001 | 0.000 | 0.000 | 0.013 | 0.000 | 0.004 | 0.000 | 0.000 | 29.4 | 1.13 |
| 11.4 | 0.000 | 0.000 | 0.000 | 0.001 | 0.000 | 0.000 | 0.000 | 0.000 | 9.22 | 0.356 |
| 14.2 | 0.000 | 0.000 | 0.000 | 0.000 | 0.000 | 0.000 | 0.000 | 0.004 | 565 | 7.13 |
| 14.4 | 0.000 | 0.000 | 0.000 | 0.000 | 0.000 | 0.000 | 0.000 | 0.195 | 2400 | 30.3 |
| 14.6 | 0.000 | 0.001 | 0.000 | 0.004 | 0.002 | 0.000 | 0.000 | 1.890 | 5680 | 71.8 |
| 14.8 | 0.000 | 0.001 | 0.000 | 0.017 | 0.006 | 0.000 | 0.001 | 3.863 | 7530 | 95.2 |
| 15.0 | 0.000 | 0.000 | 0.000 | 0.015 | 0.004 | 0.000 | 0.001 | 1.821 | 5620 | 71 |
| 15.2 | 0.000 | 0.000 | 0.000 | 0.002 | 0.000 | 0.000 | 0.000 | 0.196 | 2360 | 29.8 |
| 15.4 | 0.000 | 0.000 | 0.000 | 0.000 | 0.000 | 0.000 | 0.000 | 0.004 | 555 | 7.03 |

The peaks at 1.5 keV are below. A peak's place in LAK is the energy that has the same share of the electrons above it.

| Phase | Binding energy (eV) | In LAK (eV) | Height (b/eV per atom) | Made of |
| --- | --- | --- | --- | --- |
| Li3InP2 | 1.6 ± 0.1 | 1.5 | 119 | P p 50%, In d 22%, In p 22% |
| Li3InP2 | 4.6 ± 0.2 | 4.4 | 65.3 | In s 48%, P s 26%, P p 14% |
| Li3InP2 | 5.5 ± 0.2 | 5.3 | 78.6 | In s 63%, P s 17%, P p 12% |
| Li3InP2 | 9.5 ± 0.1 | 9.6 | 380 | P s 79%, In d 16% |
| Li3InP2 | 14.8 ± 0.1 | 14.9 | 7530 | In d 100% |

### NaCu2P2, a competing phase

In r²SCAN, on a 10×10×8 mesh, the Fermi level is at 6.2523 eV. The settings and the last cycles are below, and then, as a sample of VASP's projections, those of the highest filled band at the first k-point. The atoms are 1 Na, 2 P, 2 Cu, in that order.

```
ENCUT = 500
ISMEAR = 0
SIGMA = 0.1
METAGGA = R2SCAN
LORBIT = 1
RWIGS = 1.45 1.1 1.32

       N       E                     dE             d eps       ncg     rms          rms(c)
DAV:   8    -0.451414140326E+02   -0.20892E-04   -0.23412E-06  6968   0.212E-02    0.134E-02
DAV:   9    -0.451414097941E+02    0.42385E-05   -0.22691E-06  6597   0.316E-02
   1 F= -.45141410E+02 E0= -.45139150E+02  d E =-.451970E-02

band    20 # energy    5.61003677 # occ.  2.00000000
ion      s     py     pz     px    dxy    dyz    dz2    dxz  x2-y2  fy3x2   fxyz   fyz2    fz3   fxz2   fzx2    fx3    tot
    1  0.000  0.009  0.000  0.009  0.000  0.000  0.000  0.000  0.000  0.002  0.000  0.000  0.000  0.000  0.000  0.002  0.024
    2  0.000  0.066  0.000  0.066  0.000  0.004  0.000  0.004  0.000  0.000  0.000  0.000  0.000  0.000  0.000  0.000  0.140
    3  0.000  0.066  0.000  0.066  0.000  0.004  0.000  0.004  0.000  0.000  0.000  0.000  0.000  0.000  0.000  0.000  0.140
    4  0.000  0.003  0.000  0.003  0.000  0.094  0.000  0.094  0.000  0.000  0.000  0.000  0.000  0.000  0.000  0.000  0.196
    5  0.000  0.003  0.000  0.003  0.000  0.094  0.000  0.094  0.000  0.000  0.000  0.000  0.000  0.000  0.000  0.000  0.196
tot    0.000  0.146  0.000  0.146  0.000  0.197  0.000  0.197  0.000  0.003  0.000  0.001  0.000  0.001  0.000  0.003  0.695
```

In LAK, on a 10×10×8 mesh, the Fermi level is at 6.4717 eV. The settings and the last cycles are below, and then, as a sample of VASP's projections, those of the highest filled band at the first k-point. The atoms are 1 Na, 2 P, 2 Cu, in that order.

```
ENCUT = 500
ISMEAR = 0
SIGMA = 0.1
METAGGA = LAK
LORBIT = 1
RWIGS = 1.45 1.1 1.32

       N       E                     dE             d eps       ncg     rms          rms(c)
DAV:   8     0.127290994480E+02    0.76524E-05   -0.53040E-06  8866   0.234E-02    0.512E-03
DAV:   9     0.127290992192E+02   -0.22877E-06   -0.85788E-07  6609   0.157E-02
   1 F= 0.12729099E+02 E0= 0.12731511E+02  d E =-.482415E-02

band    20 # energy    5.84181810 # occ.  2.00000000
ion      s     py     pz     px    dxy    dyz    dz2    dxz  x2-y2  fy3x2   fxyz   fyz2    fz3   fxz2   fzx2    fx3    tot
    1  0.000  0.009  0.000  0.009  0.000  0.000  0.000  0.000  0.000  0.002  0.000  0.000  0.000  0.000  0.000  0.002  0.022
    2  0.000  0.062  0.000  0.062  0.000  0.004  0.000  0.004  0.000  0.000  0.000  0.000  0.000  0.000  0.000  0.000  0.134
    3  0.000  0.062  0.000  0.062  0.000  0.004  0.000  0.004  0.000  0.000  0.000  0.000  0.000  0.000  0.000  0.000  0.134
    4  0.000  0.003  0.000  0.003  0.000  0.100  0.000  0.100  0.000  0.000  0.000  0.000  0.000  0.000  0.000  0.000  0.208
    5  0.000  0.003  0.000  0.003  0.000  0.100  0.000  0.100  0.000  0.000  0.000  0.000  0.000  0.000  0.000  0.000  0.208
tot    0.000  0.139  0.000  0.139  0.000  0.209  0.000  0.209  0.000  0.003  0.000  0.001  0.000  0.001  0.000  0.003  0.705
```

The filled states of r²SCAN, per eV and atom, summed from VASP's projections with a Gaussian of standard deviation 0.15 eV, and the two spectra in barns per eV and atom, are below. Rows with next to no filled states are left out.

| Binding energy (eV) | Na s | Na p | Na d | P s | P p | P d | Cu s | Cu p | Cu d | At 1.5 keV | At 6 keV |
| --- | --- | --- | --- | --- | --- | --- | --- | --- | --- | --- | --- |
| -0.4 | 0.000 | 0.000 | 0.000 | 0.000 | 0.000 | 0.000 | 0.000 | 0.000 | 0.000 | 4.92 | 0.0513 |
| -0.2 | 0.000 | 0.000 | 0.000 | 0.000 | 0.005 | 0.000 | 0.000 | 0.002 | 0.006 | 17.5 | 0.181 |
| 0.0 | 0.000 | 0.001 | 0.001 | 0.001 | 0.022 | 0.001 | 0.002 | 0.007 | 0.028 | 42.1 | 0.433 |
| 0.2 | 0.000 | 0.001 | 0.001 | 0.002 | 0.044 | 0.002 | 0.004 | 0.015 | 0.059 | 74.6 | 0.767 |
| 0.4 | 0.000 | 0.002 | 0.002 | 0.004 | 0.055 | 0.003 | 0.006 | 0.019 | 0.084 | 109 | 1.12 |
| 0.6 | 0.001 | 0.002 | 0.002 | 0.006 | 0.070 | 0.004 | 0.009 | 0.023 | 0.119 | 140 | 1.41 |
| 0.8 | 0.001 | 0.002 | 0.003 | 0.006 | 0.075 | 0.004 | 0.009 | 0.025 | 0.140 | 165 | 1.61 |
| 1.0 | 0.001 | 0.002 | 0.003 | 0.005 | 0.073 | 0.004 | 0.009 | 0.024 | 0.155 | 192 | 1.81 |
| 1.2 | 0.001 | 0.002 | 0.005 | 0.007 | 0.089 | 0.005 | 0.012 | 0.030 | 0.212 | 229 | 2.09 |
| 1.4 | 0.001 | 0.003 | 0.005 | 0.007 | 0.091 | 0.005 | 0.014 | 0.032 | 0.245 | 267 | 2.37 |
| 1.6 | 0.001 | 0.004 | 0.005 | 0.006 | 0.091 | 0.006 | 0.015 | 0.033 | 0.295 | 300 | 2.56 |
| 1.8 | 0.001 | 0.004 | 0.004 | 0.007 | 0.076 | 0.005 | 0.016 | 0.028 | 0.325 | 331 | 2.68 |
| 2.0 | 0.001 | 0.005 | 0.003 | 0.007 | 0.065 | 0.005 | 0.014 | 0.025 | 0.373 | 369 | 2.79 |
| 2.2 | 0.001 | 0.006 | 0.002 | 0.009 | 0.060 | 0.005 | 0.011 | 0.025 | 0.458 | 416 | 2.94 |
| 2.4 | 0.002 | 0.006 | 0.002 | 0.013 | 0.051 | 0.006 | 0.009 | 0.023 | 0.528 | 452 | 3.04 |
| 2.6 | 0.002 | 0.005 | 0.002 | 0.016 | 0.038 | 0.005 | 0.005 | 0.022 | 0.524 | 472 | 3.01 |
| 2.8 | 0.001 | 0.004 | 0.001 | 0.010 | 0.024 | 0.004 | 0.003 | 0.017 | 0.465 | 569 | 3.26 |
| 3.0 | 0.002 | 0.003 | 0.001 | 0.003 | 0.018 | 0.005 | 0.002 | 0.017 | 0.818 | 894 | 4.62 |
| 3.2 | 0.003 | 0.003 | 0.001 | 0.003 | 0.024 | 0.011 | 0.005 | 0.022 | 1.901 | 1370 | 6.84 |
| 3.4 | 0.003 | 0.005 | 0.002 | 0.003 | 0.034 | 0.016 | 0.008 | 0.026 | 2.378 | 1670 | 8.31 |
| 3.6 | 0.005 | 0.008 | 0.003 | 0.005 | 0.044 | 0.015 | 0.007 | 0.034 | 2.027 | 1630 | 8.21 |
| 3.8 | 0.007 | 0.008 | 0.002 | 0.007 | 0.044 | 0.014 | 0.004 | 0.038 | 1.684 | 1390 | 7.19 |
| 4.0 | 0.004 | 0.004 | 0.002 | 0.006 | 0.060 | 0.011 | 0.004 | 0.031 | 1.291 | 1130 | 6.02 |
| 4.2 | 0.001 | 0.003 | 0.002 | 0.003 | 0.104 | 0.010 | 0.009 | 0.034 | 1.017 | 891 | 5.05 |
| 4.4 | 0.001 | 0.003 | 0.003 | 0.001 | 0.134 | 0.007 | 0.016 | 0.039 | 0.734 | 685 | 4.28 |
| 4.6 | 0.002 | 0.004 | 0.003 | 0.001 | 0.134 | 0.005 | 0.020 | 0.035 | 0.479 | 518 | 3.61 |
| 4.8 | 0.002 | 0.006 | 0.003 | 0.002 | 0.134 | 0.003 | 0.018 | 0.030 | 0.371 | 414 | 3.13 |
| 5.0 | 0.001 | 0.007 | 0.002 | 0.003 | 0.140 | 0.002 | 0.018 | 0.026 | 0.372 | 355 | 2.87 |
| 5.2 | 0.002 | 0.006 | 0.002 | 0.003 | 0.114 | 0.002 | 0.020 | 0.020 | 0.264 | 309 | 2.75 |
| 5.4 | 0.005 | 0.005 | 0.001 | 0.005 | 0.146 | 0.002 | 0.024 | 0.029 | 0.223 | 277 | 2.79 |
| 5.6 | 0.007 | 0.005 | 0.001 | 0.005 | 0.173 | 0.002 | 0.026 | 0.035 | 0.212 | 250 | 2.85 |
| 5.8 | 0.007 | 0.004 | 0.001 | 0.005 | 0.121 | 0.002 | 0.033 | 0.023 | 0.140 | 209 | 2.77 |
| 6.0 | 0.006 | 0.003 | 0.001 | 0.005 | 0.090 | 0.002 | 0.038 | 0.015 | 0.096 | 172 | 2.71 |
| 6.2 | 0.006 | 0.003 | 0.001 | 0.005 | 0.100 | 0.001 | 0.042 | 0.016 | 0.093 | 155 | 2.8 |
| 6.4 | 0.005 | 0.004 | 0.001 | 0.005 | 0.104 | 0.001 | 0.049 | 0.016 | 0.073 | 147 | 3 |
| 6.6 | 0.005 | 0.004 | 0.001 | 0.005 | 0.108 | 0.001 | 0.060 | 0.015 | 0.055 | 138 | 3.16 |
| 6.8 | 0.005 | 0.004 | 0.001 | 0.005 | 0.105 | 0.001 | 0.063 | 0.012 | 0.043 | 121 | 3.02 |
| 7.0 | 0.004 | 0.002 | 0.001 | 0.004 | 0.082 | 0.001 | 0.049 | 0.008 | 0.027 | 91.3 | 2.39 |
| 7.2 | 0.001 | 0.001 | 0.001 | 0.002 | 0.045 | 0.001 | 0.025 | 0.003 | 0.013 | 55.3 | 1.47 |
| 7.4 | 0.000 | 0.000 | 0.000 | 0.001 | 0.016 | 0.000 | 0.008 | 0.001 | 0.005 | 25.7 | 0.684 |
| 7.6 | 0.000 | 0.000 | 0.000 | 0.000 | 0.003 | 0.000 | 0.002 | 0.000 | 0.001 | 8.79 | 0.232 |
| 9.6 | 0.000 | 0.000 | 0.000 | 0.001 | 0.000 | 0.000 | 0.000 | 0.000 | 0.000 | 17.4 | 0.494 |
| 9.8 | 0.000 | 0.000 | 0.000 | 0.022 | 0.002 | 0.000 | 0.000 | 0.004 | 0.005 | 59 | 1.69 |
| 10.0 | 0.000 | 0.000 | 0.000 | 0.098 | 0.008 | 0.000 | 0.003 | 0.016 | 0.018 | 125 | 3.61 |
| 10.2 | 0.000 | 0.000 | 0.001 | 0.151 | 0.013 | 0.000 | 0.010 | 0.025 | 0.026 | 179 | 5.25 |
| 10.4 | 0.000 | 0.000 | 0.001 | 0.146 | 0.014 | 0.000 | 0.018 | 0.023 | 0.022 | 193 | 5.82 |
| 10.6 | 0.000 | 0.000 | 0.001 | 0.129 | 0.013 | 0.000 | 0.023 | 0.018 | 0.017 | 175 | 5.4 |
| 10.8 | 0.000 | 0.001 | 0.001 | 0.094 | 0.010 | 0.000 | 0.021 | 0.012 | 0.011 | 140 | 4.43 |
| 11.0 | 0.000 | 0.001 | 0.000 | 0.066 | 0.007 | 0.000 | 0.019 | 0.007 | 0.006 | 103 | 3.35 |
| 11.2 | 0.000 | 0.001 | 0.000 | 0.046 | 0.005 | 0.000 | 0.015 | 0.004 | 0.004 | 74.4 | 2.48 |
| 11.4 | 0.000 | 0.001 | 0.000 | 0.034 | 0.004 | 0.000 | 0.014 | 0.003 | 0.002 | 54.2 | 1.86 |
| 11.6 | 0.000 | 0.001 | 0.000 | 0.025 | 0.003 | 0.000 | 0.011 | 0.002 | 0.001 | 39.1 | 1.37 |
| 11.8 | 0.000 | 0.000 | 0.000 | 0.017 | 0.002 | 0.000 | 0.008 | 0.001 | 0.001 | 26.2 | 0.938 |
| 12.0 | 0.000 | 0.000 | 0.000 | 0.009 | 0.001 | 0.000 | 0.005 | 0.000 | 0.000 | 15 | 0.545 |
| 12.2 | 0.000 | 0.000 | 0.000 | 0.002 | 0.000 | 0.000 | 0.001 | 0.000 | 0.000 | 6.87 | 0.251 |
| 12.6 | 0.000 | 0.000 | 0.000 | 0.001 | 0.000 | 0.000 | 0.000 | 0.000 | 0.000 | 21.1 | 0.661 |
| 12.8 | 0.000 | 0.000 | 0.000 | 0.028 | 0.001 | 0.000 | 0.000 | 0.002 | 0.001 | 75.8 | 2.37 |
| 13.0 | 0.000 | 0.001 | 0.001 | 0.145 | 0.006 | 0.001 | 0.003 | 0.008 | 0.006 | 172 | 5.4 |
| 13.2 | 0.001 | 0.004 | 0.001 | 0.273 | 0.011 | 0.002 | 0.010 | 0.015 | 0.011 | 252 | 7.99 |
| 13.4 | 0.002 | 0.004 | 0.001 | 0.246 | 0.010 | 0.002 | 0.015 | 0.012 | 0.008 | 253 | 8.09 |
| 13.6 | 0.002 | 0.002 | 0.000 | 0.143 | 0.005 | 0.001 | 0.015 | 0.006 | 0.004 | 189 | 6.13 |
| 13.8 | 0.002 | 0.001 | 0.000 | 0.084 | 0.002 | 0.001 | 0.013 | 0.002 | 0.001 | 119 | 3.94 |
| 14.0 | 0.001 | 0.000 | 0.000 | 0.049 | 0.001 | 0.000 | 0.009 | 0.001 | 0.001 | 67.8 | 2.29 |
| 14.2 | 0.001 | 0.000 | 0.000 | 0.020 | 0.000 | 0.000 | 0.004 | 0.000 | 0.000 | 33.1 | 1.14 |
| 14.4 | 0.000 | 0.000 | 0.000 | 0.003 | 0.000 | 0.000 | 0.001 | 0.000 | 0.000 | 12.1 | 0.419 |
| 24.6 | 0.000 | 0.013 | 0.000 | 0.000 | 0.000 | 0.000 | 0.000 | 0.000 | 0.000 | 116 | 0.754 |
| 24.8 | 0.000 | 0.438 | 0.000 | 0.000 | 0.000 | 0.000 | 0.000 | 0.000 | 0.000 | 397 | 2.57 |
| 25.0 | 0.000 | 2.544 | 0.000 | 0.000 | 0.000 | 0.000 | 0.000 | 0.000 | 0.000 | 731 | 4.73 |
| 25.2 | 0.000 | 2.504 | 0.000 | 0.000 | 0.000 | 0.000 | 0.000 | 0.000 | 0.000 | 726 | 4.7 |
| 25.4 | 0.000 | 0.417 | 0.000 | 0.000 | 0.000 | 0.000 | 0.000 | 0.000 | 0.000 | 390 | 2.53 |
| 25.6 | 0.000 | 0.012 | 0.000 | 0.000 | 0.000 | 0.000 | 0.000 | 0.000 | 0.000 | 113 | 0.733 |

The peaks at 1.5 keV are below. A peak's place in LAK is the energy that has the same share of the electrons above it.

| Phase | Binding energy (eV) | In LAK (eV) | Height (b/eV per atom) | Made of |
| --- | --- | --- | --- | --- |
| NaCu2P2 | 3.5 ± 0.1 | 3.4 | 1690 | Cu d 97% |
| NaCu2P2 | 10.4 ± 0.1 | 10.5 | 193 | P s 76% |
| NaCu2P2 | 13.3 ± 0.2 | 13.5 | 263 | P s 90% |
| NaCu2P2 | 25.1 ± 0.4 | 25.5 | 787 | Na p 100% |

### InP, a competing phase

In r²SCAN, on a 8×8×8 mesh, the highest filled level is at 3.9726 eV. The settings and the last cycles are below, and then, as a sample of VASP's projections, those of the highest filled band at the first k-point. The atoms are 1 P, 1 In, in that order.

```
ENCUT = 500
ISMEAR = 0
SIGMA = 0.03
METAGGA = R2SCAN
LORBIT = 1
RWIGS = 1.1 1.42

       N       E                     dE             d eps       ncg     rms          rms(c)
DAV:   7    -0.323216825296E+02   -0.39584E-05   -0.24599E-06  1056   0.192E-02    0.579E-03
DAV:   8    -0.323216827183E+02   -0.18879E-06   -0.39626E-07   944   0.197E-02
   1 F= -.32321683E+02 E0= -.32321683E+02  d E =-.237941E-18

band     9 # energy    3.97255372 # occ.  2.00000000
ion      s     py     pz     px    dxy    dyz    dz2    dxz  x2-y2  fy3x2   fxyz   fyz2    fz3   fxz2   fzx2    fx3    tot
    1  0.000  0.191  0.045  0.191  0.000  0.001  0.000  0.001  0.000  0.000  0.000  0.000  0.000  0.000  0.000  0.000  0.429
    2  0.000  0.026  0.006  0.026  0.007  0.029  0.000  0.029  0.000  0.002  0.000  0.001  0.001  0.001  0.000  0.002  0.130
tot    0.000  0.217  0.052  0.217  0.007  0.030  0.000  0.030  0.000  0.002  0.000  0.001  0.001  0.001  0.000  0.002  0.560
```

In LAK, on a 8×8×8 mesh, the highest filled level is at 4.0851 eV. The settings and the last cycles are below, and then, as a sample of VASP's projections, those of the highest filled band at the first k-point. The atoms are 1 P, 1 In, in that order.

```
ENCUT = 500
ISMEAR = 0
SIGMA = 0.03
METAGGA = LAK
LORBIT = 1
RWIGS = 1.1 1.42

       N       E                     dE             d eps       ncg     rms          rms(c)
DAV:   8     0.241924496373E+02    0.17072E-04   -0.72873E-06  1352   0.858E-02    0.734E-03
DAV:   9     0.241924513768E+02    0.17395E-05   -0.92364E-07   824   0.433E-02
   1 F= 0.24192451E+02 E0= 0.24192451E+02  d E =-.152054E-22

band     9 # energy    4.08511527 # occ.  2.00000000
ion      s     py     pz     px    dxy    dyz    dz2    dxz  x2-y2  fy3x2   fxyz   fyz2    fz3   fxz2   fzx2    fx3    tot
    1  0.000  0.141  0.139  0.141  0.001  0.001  0.000  0.001  0.000  0.000  0.000  0.000  0.000  0.000  0.000  0.000  0.423
    2  0.000  0.019  0.019  0.019  0.021  0.022  0.000  0.022  0.000  0.002  0.000  0.001  0.002  0.001  0.000  0.002  0.130
tot    0.000  0.160  0.158  0.160  0.022  0.023  0.000  0.023  0.000  0.002  0.000  0.001  0.002  0.001  0.000  0.002  0.553
```

The filled states of r²SCAN, per eV and atom, summed from VASP's projections with a Gaussian of standard deviation 0.15 eV, and the two spectra in barns per eV and atom, are below. Rows with next to no filled states are left out.

| Binding energy (eV) | P s | P p | P d | In s | In p | In d | In f | At 1.5 keV | At 6 keV |
| --- | --- | --- | --- | --- | --- | --- | --- | --- | --- |
| -0.2 | 0.000 | 0.004 | 0.000 | 0.000 | 0.001 | 0.001 | 0.000 | 12.3 | 0.205 |
| 0.0 | 0.000 | 0.030 | 0.000 | 0.000 | 0.005 | 0.004 | 0.000 | 31.5 | 0.539 |
| 0.2 | 0.000 | 0.067 | 0.000 | 0.000 | 0.013 | 0.009 | 0.001 | 56.1 | 0.998 |
| 0.4 | 0.000 | 0.080 | 0.001 | 0.000 | 0.019 | 0.010 | 0.001 | 82.8 | 1.56 |
| 0.6 | 0.000 | 0.117 | 0.001 | 0.000 | 0.032 | 0.014 | 0.002 | 119 | 2.4 |
| 0.8 | 0.001 | 0.164 | 0.002 | 0.002 | 0.052 | 0.017 | 0.003 | 170 | 3.62 |
| 1.0 | 0.002 | 0.265 | 0.003 | 0.004 | 0.091 | 0.027 | 0.004 | 217 | 4.83 |
| 1.2 | 0.003 | 0.234 | 0.002 | 0.005 | 0.086 | 0.022 | 0.004 | 243 | 5.67 |
| 1.4 | 0.009 | 0.255 | 0.003 | 0.014 | 0.099 | 0.023 | 0.004 | 261 | 6.41 |
| 1.6 | 0.009 | 0.268 | 0.003 | 0.015 | 0.111 | 0.023 | 0.004 | 275 | 6.99 |
| 1.8 | 0.006 | 0.272 | 0.003 | 0.015 | 0.121 | 0.021 | 0.004 | 275 | 7.15 |
| 2.0 | 0.004 | 0.268 | 0.003 | 0.011 | 0.127 | 0.019 | 0.004 | 257 | 6.78 |
| 2.2 | 0.002 | 0.218 | 0.002 | 0.005 | 0.109 | 0.013 | 0.003 | 228 | 6.17 |
| 2.4 | 0.006 | 0.164 | 0.002 | 0.013 | 0.083 | 0.010 | 0.002 | 216 | 6.12 |
| 2.6 | 0.012 | 0.224 | 0.003 | 0.026 | 0.116 | 0.015 | 0.002 | 225 | 6.61 |
| 2.8 | 0.012 | 0.189 | 0.002 | 0.027 | 0.098 | 0.013 | 0.002 | 217 | 6.55 |
| 3.0 | 0.015 | 0.136 | 0.002 | 0.028 | 0.070 | 0.011 | 0.001 | 189 | 5.79 |
| 3.2 | 0.009 | 0.139 | 0.001 | 0.019 | 0.077 | 0.009 | 0.001 | 150 | 4.64 |
| 3.4 | 0.008 | 0.070 | 0.001 | 0.015 | 0.038 | 0.005 | 0.000 | 101 | 3.2 |
| 3.6 | 0.005 | 0.016 | 0.000 | 0.009 | 0.007 | 0.002 | 0.000 | 64.6 | 2.25 |
| 3.8 | 0.011 | 0.020 | 0.000 | 0.024 | 0.006 | 0.003 | 0.000 | 62.8 | 2.44 |
| 4.0 | 0.020 | 0.037 | 0.001 | 0.043 | 0.011 | 0.006 | 0.000 | 76.2 | 3.08 |
| 4.2 | 0.014 | 0.028 | 0.001 | 0.033 | 0.008 | 0.004 | 0.000 | 82 | 3.4 |
| 4.4 | 0.016 | 0.031 | 0.001 | 0.045 | 0.008 | 0.005 | 0.000 | 86.4 | 3.69 |
| 4.6 | 0.017 | 0.036 | 0.001 | 0.049 | 0.011 | 0.005 | 0.000 | 96.5 | 4.26 |
| 4.8 | 0.014 | 0.035 | 0.001 | 0.053 | 0.009 | 0.004 | 0.000 | 121 | 5.59 |
| 5.0 | 0.025 | 0.067 | 0.002 | 0.115 | 0.016 | 0.007 | 0.001 | 167 | 8.08 |
| 5.2 | 0.023 | 0.077 | 0.002 | 0.138 | 0.017 | 0.006 | 0.001 | 227 | 11.5 |
| 5.4 | 0.023 | 0.124 | 0.004 | 0.247 | 0.023 | 0.006 | 0.002 | 287 | 15.2 |
| 5.6 | 0.020 | 0.160 | 0.005 | 0.337 | 0.025 | 0.006 | 0.003 | 285 | 15.4 |
| 5.8 | 0.007 | 0.070 | 0.002 | 0.149 | 0.010 | 0.002 | 0.001 | 188 | 10.3 |
| 6.0 | 0.001 | 0.009 | 0.000 | 0.019 | 0.001 | 0.000 | 0.000 | 75.5 | 4.17 |
| 6.2 | 0.000 | 0.000 | 0.000 | 0.001 | 0.000 | 0.000 | 0.000 | 18 | 1 |
| 9.0 | 0.001 | 0.000 | 0.000 | 0.000 | 0.000 | 0.000 | 0.000 | 31.9 | 0.88 |
| 9.2 | 0.026 | 0.000 | 0.000 | 0.000 | 0.003 | 0.004 | 0.000 | 125 | 3.48 |
| 9.4 | 0.172 | 0.000 | 0.000 | 0.005 | 0.018 | 0.028 | 0.001 | 300 | 8.39 |
| 9.6 | 0.333 | 0.001 | 0.000 | 0.017 | 0.034 | 0.054 | 0.002 | 467 | 13.3 |
| 9.8 | 0.328 | 0.002 | 0.000 | 0.031 | 0.030 | 0.052 | 0.002 | 534 | 15.5 |
| 10.0 | 0.297 | 0.003 | 0.000 | 0.042 | 0.025 | 0.046 | 0.002 | 510 | 15.2 |
| 10.2 | 0.271 | 0.003 | 0.000 | 0.049 | 0.020 | 0.041 | 0.002 | 433 | 13.2 |
| 10.4 | 0.162 | 0.002 | 0.000 | 0.035 | 0.011 | 0.023 | 0.001 | 332 | 10.4 |
| 10.6 | 0.135 | 0.002 | 0.000 | 0.035 | 0.008 | 0.017 | 0.001 | 255 | 8.28 |
| 10.8 | 0.131 | 0.002 | 0.000 | 0.038 | 0.007 | 0.015 | 0.001 | 204 | 6.84 |
| 11.0 | 0.077 | 0.001 | 0.000 | 0.025 | 0.003 | 0.008 | 0.001 | 158 | 5.45 |
| 11.2 | 0.074 | 0.001 | 0.000 | 0.027 | 0.002 | 0.006 | 0.001 | 124 | 4.41 |
| 11.4 | 0.064 | 0.001 | 0.000 | 0.024 | 0.002 | 0.004 | 0.001 | 96.4 | 3.54 |
| 11.6 | 0.038 | 0.000 | 0.000 | 0.015 | 0.001 | 0.002 | 0.000 | 65.9 | 2.48 |
| 11.8 | 0.024 | 0.000 | 0.000 | 0.010 | 0.000 | 0.001 | 0.000 | 37.4 | 1.44 |
| 12.0 | 0.005 | 0.000 | 0.000 | 0.002 | 0.000 | 0.000 | 0.000 | 16.1 | 0.633 |
| 12.2 | 0.000 | 0.000 | 0.000 | 0.000 | 0.000 | 0.000 | 0.000 | 4.64 | 0.184 |
| 14.0 | 0.000 | 0.000 | 0.000 | 0.000 | 0.000 | 0.025 | 0.000 | 2040 | 25.8 |
| 14.2 | 0.000 | 0.001 | 0.000 | 0.000 | 0.000 | 0.896 | 0.000 | 7820 | 98.6 |
| 14.4 | 0.003 | 0.009 | 0.003 | 0.000 | 0.000 | 6.331 | 0.000 | 17000 | 214 |
| 14.6 | 0.033 | 0.023 | 0.006 | 0.001 | 0.002 | 10.181 | 0.000 | 21400 | 270 |
| 14.8 | 0.077 | 0.012 | 0.003 | 0.002 | 0.004 | 5.221 | 0.000 | 16100 | 203 |
| 15.0 | 0.033 | 0.001 | 0.000 | 0.001 | 0.002 | 1.145 | 0.000 | 7380 | 93.9 |
| 15.2 | 0.003 | 0.000 | 0.000 | 0.000 | 0.000 | 0.073 | 0.000 | 2100 | 26.8 |
| 15.4 | 0.000 | 0.000 | 0.000 | 0.000 | 0.000 | 0.001 | 0.000 | 366 | 4.68 |

The peaks at 1.5 keV are below. A peak's place in LAK is the energy that has the same share of the electrons above it.

| Phase | Binding energy (eV) | In LAK (eV) | Height (b/eV per atom) | Made of |
| --- | --- | --- | --- | --- |
| InP | 1.7 ± 0.1 | 1.6 | 277 | In p 37%, P p 31%, In d 24% |
| InP | 5.5 ± 0.2 | 5.3 | 299 | In s 68%, P p 13% |
| InP | 9.8 ± 0.1 | 9.9 | 534 | P s 62%, In d 28% |
| InP | 14.6 ± 0.1 | 14.7 | 21400 | In d 100% |

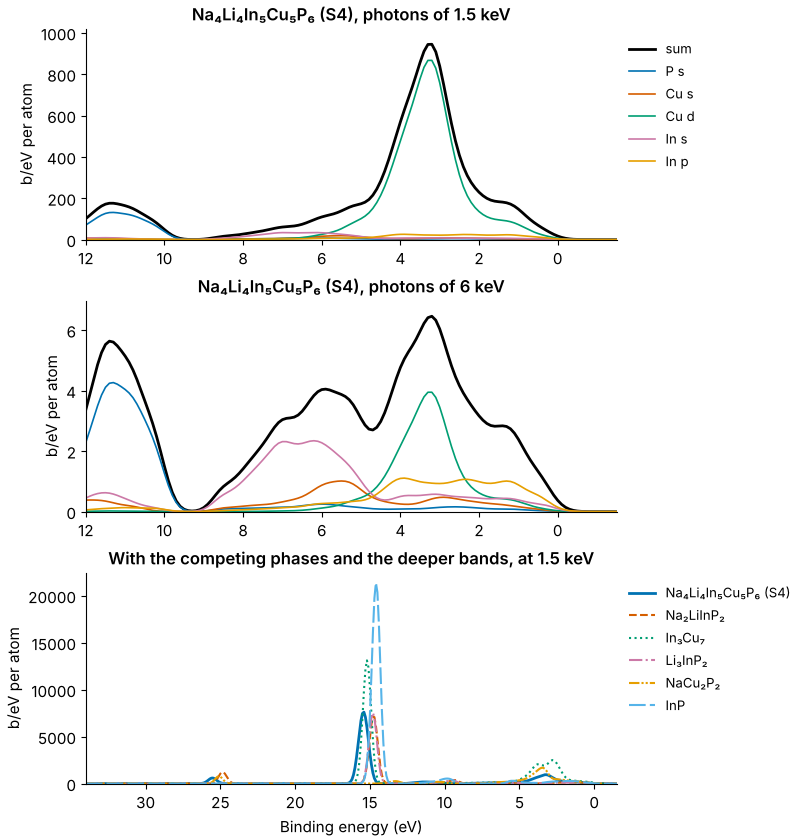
The valence photoemission of Na4Li4In5Cu5P6 (S4) in r²SCAN without spin–orbit coupling, by orbital at two photon energies, and beside its competing phases. Each crystal's energies are counted from its own valence top, or Fermi level if it has no gap, and lines are drawn 0.6 eV wide. The first two panels are scaled to the upper band, so a deeper peak may run off them.

### Wall times

Each is the whole time from the start to the converged result. Like runs can differ several times over from one machine to another.

```
VASP, r²SCAN, valence states, Na4Li4In5Cu5P6 (S3), 48 atoms, 500 eV, 9×3×3 k-points: 65.7 min on 16 virtual CPU cores (AMD EPYC)
VASP, LAK, valence states, Na4Li4In5Cu5P6 (S3), 48 atoms, 500 eV, 9×3×3 k-points: 41.9 min on 16 virtual CPU cores (AMD EPYC)
VASP, r²SCAN, valence states, Na2LiInP2, 24 atoms, 500 eV, 5×3×3 k-points: 3.2 min on 16 virtual CPU cores (Intel(R) Xeon(R) Processor)
VASP, LAK, valence states, Na2LiInP2, 24 atoms, 500 eV, 5×3×3 k-points: 2.2 min on 16 virtual CPU cores (AMD EPYC)
VASP, r²SCAN, valence states, In3Cu7, 40 atoms, 500 eV, 6×5×4 k-points: 62.7 min on 16 virtual CPU cores (Intel(R) Xeon(R) Processor)
VASP, LAK, valence states, In3Cu7, 40 atoms, 500 eV, 6×5×4 k-points: 44.1 min on 16 virtual CPU cores (AMD EPYC)
VASP, r²SCAN, valence states, Li3InP2, 12 atoms, 500 eV, 5×5×5 k-points: 1.1 min on 16 virtual CPU cores (AMD EPYC)
VASP, LAK, valence states, Li3InP2, 12 atoms, 500 eV, 5×5×5 k-points: 1.6 min on 16 virtual CPU cores (AMD EPYC)
VASP, r²SCAN, valence states, NaCu2P2, 5 atoms, 500 eV, 10×10×8 k-points: 2.9 min on 16 virtual CPU cores (AMD EPYC)
VASP, LAK, valence states, NaCu2P2, 5 atoms, 500 eV, 10×10×8 k-points: 1.4 min on 16 virtual CPU cores (AMD EPYC)
VASP, r²SCAN, valence states, InP, 2 atoms, 500 eV, 8×8×8 k-points: 0.17 min on 16 virtual CPU cores (AMD EPYC)
VASP, LAK, valence states, InP, 2 atoms, 500 eV, 8×8×8 k-points: 0.23 min on 16 virtual CPU cores (AMD EPYC)
```

## Surface energies, cleavage and equilibrium shape of Na₄Li₄In₅Cu₅P₆, polymorph S4

### Set-up

The slabs are cut from polymorph S4, in its state S3, as DFT relaxed it. Miller indices refer to the conventional P1 cell with a = 4.046, b = 14.422 and c = 15.103 Å, α = 90.2°, β = 90.1° and γ = 90.6°.

A face's energy γ is what it costs to make a unit of its area, found from a slab with two faces: γ = (E_slab − N e_crystal)/2A, where the slab has N atoms and A is the area of one side. It sets which faces a crystal shows, where it cleaves, and how much small particles or thin films pay for their surface.

The many faces and cuts are ranked first in PET-MAD, an open machine-learned potential trained on r²SCAN, with the D3 dispersion correction added. The faces tried are the lattice's densest planes and those whose planes of atoms lie furthest apart. Each is cut between every two planes of atoms, through a plane whose atoms can be shared between the two sides, and along the path that breaks the weakest bonds, which needn't be flat. Every slab has the crystal's own composition. The lowest cuts are relaxed with their middle held, first in their own symmetry and then after a random shake of 0.1 Å.

### The ranking in PET-MAD

| Face | Spacing of lattice planes (Å) | Widest empty space between planes of atoms (Å) | Faces of its kind, with their opposites |
| --- | --- | --- | --- |
| (001) | 15.10 | 1.36 | 2 |
| (010) | 14.42 | 1.27 | 2 |
| (0 1 −1) | 10.45 | 0.92 | 2 |
| (011) | 10.41 | 1.03 | 2 |
| (0 1 −2) | 6.70 | 0.66 | 2 |
| (012) | 6.68 | 0.46 | 2 |
| (0 2 −1) | 6.51 | 0.53 | 2 |
| (021) | 6.50 | 0.53 | 2 |
| (0 1 −3) | 4.76 | 0.46 | 2 |
| (013) | 4.75 | 0.29 | 2 |
| (100) | 4.05 | 1.54 | 2 |

For the cuts that were relaxed the program returned the following, with energies in J/m². Each relaxation has at most 90 steps, and a shake is kept only if it gains over 0.02 J/m² and 4%. A result is rejected if an atom moves over 3 Å, atoms come too close, the slab swells by 2.4 Å or its surface energy falls below −0.03 J/m², which may also drop a real reconstruction. Broken bonds are counted for one surface cell, whose area is given. A bond's cutoff is put in the widest gap among that pair's distances in the crystal, between 1.15 and 1.4 times the shortest, which gives 3.17 Å for Cu–Cu, 3.20 Å for Cu–In, 2.86 Å for Cu–P, 3.47 Å for In–In, 3.28 Å for In–P, 3.12 Å for Li–P and 3.59 Å for Na–P.

| Face | Atoms | Area (Å²) | Like sides | Broken bonds | Largest move (Å) | As cut | Relaxed | Shaken |
| --- | --- | --- | --- | --- | --- | --- | --- | --- |
| (0 1 −1) | 48 | 84.4 | no | 2 Cu–P, 1 Cu–Cu, 4 Li–P, 1 In–In, 4 Na–P | 1.04 | 0.864 | 0.755 | 0.755 |
| (021) | 192 | 271.2 | no | 11 Li–P, 8 Cu–In, 6 In–In, 16 Na–P, 4 Cu–P, 2 Cu–Cu | 1.89 | 0.988 | 0.780 | 0.780 |
| (011) | 96 | 169.3 | no | 13 Na–P, 4 Cu–P, 2 Li–P, 2 In–P, 2 In–In | 2.83 | 0.974 | 0.781 | 0.781 |
| (001) | 48 | 58.4 | no | 2 Cu–In, 6 In–In, 2 In–P | 1.99 | 0.967 | 0.783 | 0.783 |
| (001) | 96 | 116.7 | no | 5 Cu–In, 8 In–In, 3 In–P | 1.74 | 0.973 | 0.784 | 0.784 |
| (001) | 96 | 116.7 | no | 5 Cu–In, 8 In–In, 3 In–P | 2.07 | 0.978 | 0.790 | 0.790 |
| (001) | 48 | 58.4 | no | 3 Cu–In, 1 In–P, 2 In–In | 1.64 | 0.988 | 0.803 | 0.803 |
| (012) | 96 | 131.9 | no | 7 Li–P, 8 Na–P, 2 Cu–P, 3 In–P, 1 In–In | 2.98 | 0.986 | 0.812 | 0.812 |
| (0 1 −1) | 96 | 168.7 | no | 10 Li–P, 4 Cu–P, 2 Cu–Cu, 2 In–In, 8 Na–P | 2.03 | 0.961 | 0.813 | 0.813 |
| (0 1 −1) | 96 | 168.7 | no | 10 Li–P, 4 Cu–P, 2 Cu–Cu, 2 In–In, 8 Na–P | 1.41 | 0.956 | 0.824 | 0.824 |
| (011) | 48 | 84.6 | no | 3 Cu–In, 1 Cu–P, 6 Na–P, 1 Li–P, 1 In–P, 1 In–In | 1.30 | 0.970 | 0.825 | 0.825 |
| (010) | 48 | 61.1 | no | 1 In–In, 3 Li–P, 1 Cu–P, 6 Na–P | 1.14 | 1.003 | 0.829 | 0.829 |
| (021) | 192 | 271.2 | no | 11 Li–P, 8 Cu–In, 6 In–In, 16 Na–P, 4 Cu–P, 2 Cu–Cu | 1.74 | 0.986 | 0.832 | 0.832 |
| (0 1 −1) | 96 | 168.7 | no | 5 Cu–P, 2 Cu–Cu, 8 Li–P, 2 In–In, 8 Na–P | 1.40 | 0.969 | 0.841 | 0.842 |
| (021) | 96 | 135.6 | no | 6 Li–P, 4 Cu–In, 3 In–In, 8 Na–P, 2 Cu–P, 1 Cu–Cu | 0.76 | 0.962 | 0.844 | 0.844 |
| (021) | 96 | 135.6 | no | 3 Cu–In, 2 In–P, 3 In–In, 6 Li–P, 8 Na–P, 2 Cu–P, 1 Cu–Cu | 0.90 | 1.001 | 0.848 | 0.848 |
| (011) | 96 | 169.3 | no | 13 Na–P, 4 Cu–P, 2 Li–P, 2 In–P, 2 In–In | 0.83 | 0.983 | 0.852 | 0.852 |
| (012) | 96 | 131.9 | no | 11 Na–P, 2 Cu–P, 3 In–P, 5 Li–P, 1 In–In | 0.71 | 0.976 | 0.864 | 0.864 |
| (011) | 96 | 169.3 | no | 13 Na–P, 6 Cu–In, 2 Cu–P, 2 Li–P, 2 In–P, 2 In–In | 1.36 | 1.020 | 0.866 | 0.837 |
| (012) | 192 | 263.8 | no | 15 Li–P, 20 Na–P, 4 Cu–P, 6 In–P, 2 In–In | 1.85 | 0.991 | 0.871 | 0.859 |
| (010) | 48 | 61.1 | no | 1 In–P, 1 In–In, 1 Li–P, 5 Na–P, 2 Cu–P, 1 Cu–In, 3 Cu–Cu | 0.81 | 1.054 | 0.871 | 0.871 |
| (012) | 192 | 263.8 | no | 15 Li–P, 20 Na–P, 4 Cu–P, 6 In–P, 2 In–In | 1.81 | 0.988 | 0.875 | 0.875 |
| (0 1 −1) | 48 | 84.4 | no | 7 Na–P, 2 In–P, 4 In–In, 3 Cu–In, 1 Cu–Cu, 1 Li–P | 0.89 | 1.012 | 0.876 | 0.876 |
| (010) | 96 | 122.2 | no | 8 Na–P, 2 In–P, 7 Li–P, 2 In–In, 2 Cu–P | 0.80 | 1.042 | 0.881 | 0.879 |
| (013) | 96 | 185.6 | no | 9 Cu–In, 5 In–In, 4 In–P, 13 Na–P, 4 Cu–Cu, 4 Cu–P, 4 Li–P | 2.01 | 1.043 | 0.882 | 0.882 |
| (013) | 192 | 371.2 | no | 19 Cu–In, 6 In–In, 7 In–P, 26 Na–P, 8 Cu–Cu, 8 Cu–P, 8 Li–P | 2.12 | 1.049 | 0.883 | 0.884 |
| (0 1 −2) | 192 | 263.2 | no | 23 Na–P, 6 Cu–In, 6 Cu–P, 2 In–In, 6 In–P, 6 Cu–Cu, 4 Li–P | 2.64 | 1.112 | 0.932 | 0.893 |
| (013) | 192 | 371.2 | no | 19 Cu–In, 6 In–In, 7 In–P, 26 Na–P, 8 Cu–Cu, 8 Cu–P, 8 Li–P | 2.00 | 1.048 | 0.897 | 0.897 |
| (013) | 96 | 185.6 | no | 13 Na–P, 3 In–P, 4 Cu–Cu, 4 Cu–P, 10 Cu–In, 4 Li–P, 1 In–In | 0.58 | 1.053 | 0.912 | 0.912 |
| (0 1 −2) | 96 | 131.6 | no | 3 Cu–In, 3 Cu–P, 11 Na–P, 1 In–In, 3 In–P, 3 Cu–Cu, 2 Li–P | 1.09 | 1.077 | 0.914 | 0.914 |
| (0 2 −1) | 192 | 270.6 | no | 7 Li–P, 12 Cu–P, 4 In–P, 24 Na–P, 6 Cu–Cu, 9 Cu–In, 8 In–In | 1.97 | 1.162 | 0.916 | 0.916 |
| (010) | 48 | 61.1 | no | 2 In–In, 1 In–P, 3 Na–P, 2 Cu–P, 3 Li–P | 0.74 | 1.061 | 0.917 | 0.917 |
| (0 1 −2) | 192 | 263.2 | no | 23 Na–P, 6 Cu–In, 6 Cu–P, 2 In–In, 6 In–P, 6 Cu–Cu, 4 Li–P | 1.13 | 1.114 | 0.928 | 0.928 |
| (0 2 −1) | 192 | 270.6 | no | 7 Li–P, 12 Cu–P, 4 In–P, 24 Na–P, 6 Cu–Cu, 9 Cu–In, 8 In–In | 2.18 | 1.153 | 0.930 (cut to 40 steps, as more were rejected) | rejected |
| (100) | 144 | 217.8 | no | 7 Cu–In, 7 Cu–P, 3 Cu–Cu, 4 In–P, 15 Na–P, 8 Li–P, 4 In–In | 2.05 | 1.165 | 0.931 | 0.931 |
| (011) | 48 | 84.6 | no | 2 Cu–In, 5 In–In, 2 In–P, 2 Li–P, 7 Na–P, 1 Cu–P | 1.51 | 1.117 | 0.934 | 0.934 |
| (100) | 144 | 217.8 | no | 8 Li–P, 15 Na–P, 8 Cu–P, 3 Cu–Cu, 6 Cu–In, 4 In–P, 4 In–In | 1.98 | 1.167 | 0.935 | 0.935 |
| (0 1 −1) | 48 | 84.4 | no | 8 Na–P, 2 In–P, 4 In–In, 3 Cu–In, 1 Cu–Cu, 1 Li–P | 1.55 | 1.121 | 0.937 | 0.937 |
| (0 1 −2) | 96 | 131.6 | no | 12 Na–P, 3 Cu–In, 3 Cu–P, 1 In–In, 3 In–P, 3 Cu–Cu, 2 Li–P | 1.14 | 1.151 | 0.946 | 0.945 |
| (0 2 −1) | 96 | 135.3 | no | 5 Cu–P, 5 Cu–In, 11 Na–P, 2 In–P, 4 In–In, 4 Li–P, 3 Cu–Cu | 0.99 | 1.134 | 0.948 | 0.948 |
| (0 1 −2) | 96 | 131.6 | no | 4 In–P, 10 In–In, 1 Li–P, 7 Na–P, 1 Cu–Cu, 5 Cu–In | 1.66 | 1.091 | 0.964 | 0.964 |
| (0 2 −1) | 96 | 135.3 | no | 3 In–P, 3 Cu–In, 2 In–In, 8 Li–P, 3 Cu–Cu, 2 Cu–P, 6 Na–P | 1.09 | 1.139 | 0.986 | 0.986 |
| (0 1 −2) | 96 | 131.6 | no | 4 In–P, 10 In–In, 1 Li–P, 8 Na–P, 1 Cu–Cu, 5 Cu–In | 1.66 | 1.162 | 1.002 | 1.002 |
| (0 1 −3) | 192 | 370.5 | no | 12 Li–P, 35 Na–P, 8 In–P, 2 In–In, 20 Cu–In, 6 Cu–P, 4 Cu–Cu | 1.59 | 1.205 | 1.020 | 1.020 |
| (0 1 −3) | 192 | 370.5 | no | 12 Li–P, 35 Na–P, 8 In–P, 2 In–In, 20 Cu–In, 6 Cu–P, 4 Cu–Cu | 1.60 | 1.204 | 1.020 | 1.020 |
| (011) | 48 | 84.6 | no | 5 Cu–In, 3 In–P, 8 In–In, 1 Cu–Cu, 6 Na–P | 2.86 | 1.212 | 1.021 (cut to 40 steps, as more were rejected) | rejected |
| (010) | 48 | 61.1 | no | 3 Cu–In, 1 Cu–Cu, 1 In–P, 2 In–In, 8 Na–P, 1 Li–P | 1.13 | 1.233 | 1.054 | 1.054 |

A face's best cut is its lowest, though a tie within 5% goes to one with like sides, and then to the one with fewest atoms. The whole ranking took 20 minutes on a machine with 16 CPU cores.

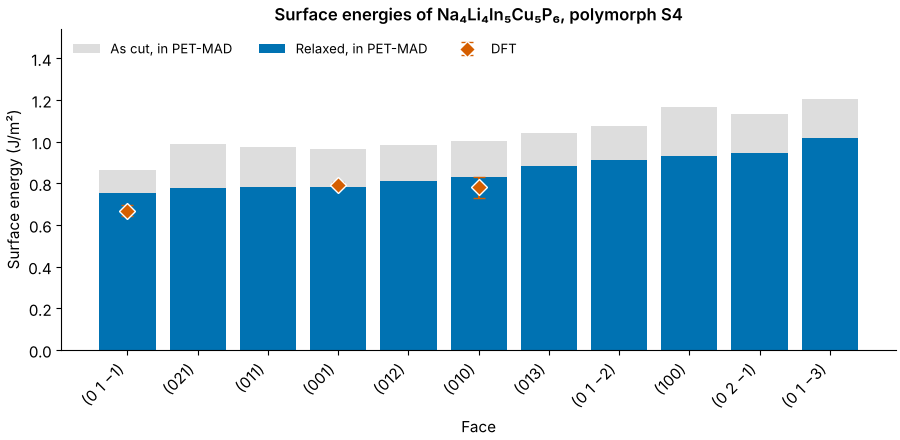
The energy of each face's best cut, before and after relaxing in PET-MAD, and in DFT for the faces that were run there, with their numerical errors where those are larger than the markers.

### The equilibrium shape

By Wulff's construction, the shape of least surface energy for its volume has each face at a distance from the centre in proportion to its γ. A face whose plane lies outside the others' doesn't appear. Where a slab's sides differ, both get their mean energy.

| Face | γ (J/m²) | Share of the area |
| --- | --- | --- |
| (0 1 −1) | 0.755 | 21% |
| (021) | 0.780 | 11% |
| (011) | 0.781 | 10% |
| (001) | 0.783 | 15% |
| (012) | 0.812 | 5% |
| (010) | 0.829 | 8% |
| (013) | 0.882 | none |
| (0 1 −2) | 0.914 | none |
| (100) | 0.931 | 30% |
| (0 2 −1) | 0.948 | none |
| (0 1 −3) | 1.020 | none |

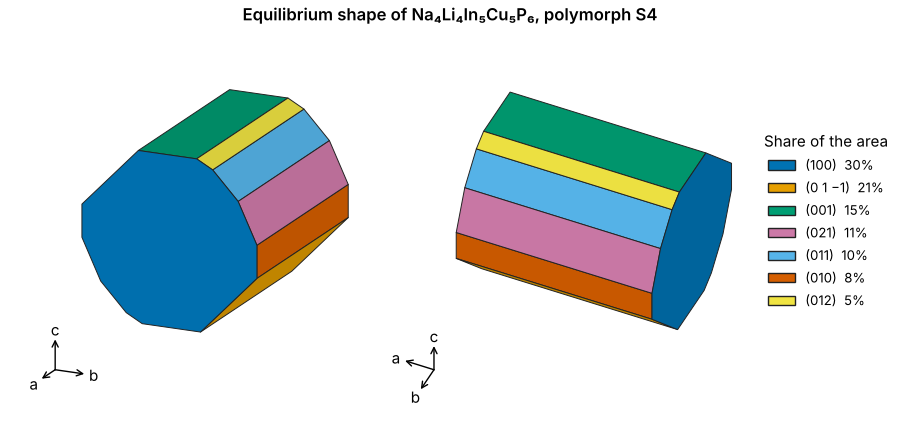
The equilibrium shape by Wulff's construction from PET-MAD's surface energies, seen from two directions. Faces that symmetry makes equal share a colour with their opposites, and the arrows are the cell's edges.

The mean over the area is Σ share × γ = 0.825 J/m², and the faces' spread about it is 9% of that. With the distances in units of γ, the shape has an area of 13.54 and a volume of 3.726, so its shape factor A/V^(2/3) is 5.63, against (36π)^(1/3) = 4.84 for a sphere. The crystal has 18.36 Å³ an atom, so a particle whose volume is that of a cube of side L has a surface energy per atom of 51.52 meV/Å² × 5.63 × 18.36 Å³/L, which is 107 meV for 5 nm, 27 meV for 20 nm and 5 meV for 100 nm.

### Slabs in DFT

The faces (0 1 −1), (010) and (001) are calculated in r²SCAN+rVV10, in VASP with a 600 eV cutoff. As it is calculated here, without spin or U, the crystal is a metal, so its levels are smeared by a Gaussian of 0.1 eV, and the energies used are energy(sigma->0). Each run starts from PET-MAD's slab. After each DFT point, the next geometry is the least of PET-MAD's energy with its slope corrected to DFT's forces, within 0.2 Å.

#### The (0 1 −1) face

The slab has 48 atoms in 1 repeat of the crystal, and as cut is 10.2 Å thick between its outermost atoms, with 14.8 Å of vacuum. Its surface cell is 4.046 by 20.851 Å at 89.5°, with an area of 84.37 Å², and its k-mesh is 8×2×1. The cut breaks 2 Cu–P bonds, 1 Cu–Cu bond, 4 Li–P bonds, 1 In–In bond and 4 Na–P bonds in each surface cell. For speed the projectors are applied in real space, here and in the crystal's run. Its two sides differ, so a dipole correction is applied, and the energy is the mean of the two. The 19 atoms nearest the middle are held.

The crystal itself is calculated first, in a cell with the same surface vectors and a 8×2×3 mesh, so that errors of the mesh cancel. VASP printed:

```
  FREE ENERGIE OF THE ION-ELECTRON SYSTEM (eV)
  ---------------------------------------------------
  free  energy   TOTEN  =      -511.47567413 eV

  energy  without entropy=     -511.45335988  energy(sigma->0) =     -511.46451701

 POSITION                                       TOTAL-FORCE (eV/Angst)
 -----------------------------------------------------------------------------------
      1.85169     -7.97870      8.92249        -0.006994     -0.015752     -0.005755
      3.99123      7.93080      2.98356         0.015363     -0.019144      0.006790
      3.99297      7.16082      8.84990         0.007620     -0.002251      0.032737
      4.00634      1.97817      1.74547         0.000913      0.025365      0.008692
      1.98005      3.65245      9.53115         0.007787     -0.006896      0.007613
     -0.02211      0.00733      9.70173         0.012220     -0.001789      0.012687
     -0.05585     -3.08871      6.51394         0.001868      0.016773     -0.013023
      0.14546     14.67814      0.46016         0.019236      0.021524      0.013302
      4.01594      5.56081      1.22511        -0.000165      0.003801     -0.007575
      1.98824      8.17438      0.70763        -0.003584     -0.019064      0.008975
      1.89867     -4.73243      8.86717         0.007182     -0.000119     -0.000803
      3.99548      5.86233      5.44382        -0.003583      0.014964     -0.010936
      3.99088      0.61230      6.28290        -0.001483     -0.014098     -0.013136
      1.97620      3.26089      6.49617        -0.009865      0.012339     -0.009030
      1.97419      0.71679      3.60203        -0.004436     -0.001633      0.006774
      4.13925     14.68380      3.60175         0.001762      0.001269      0.003774
      3.87453     10.07027      1.72048         0.004282      0.022424      0.121274
      1.97377      6.57083      3.12548        -0.000869     -0.001076     -0.023869
      4.00598      2.82436      4.30983        -0.001066      0.003862      0.006252
      1.99398      3.29832      0.64037         0.004068      0.002530     -0.005368
      3.87961     -6.83802      7.69276        -0.007608     -0.040104     -0.008925
      1.96495      7.71804      7.23921         0.004174      0.015352     -0.002809
      4.00394      4.61306      8.34774        -0.002440     -0.028693     -0.007777
      1.97478      1.19114      8.63156         0.004369     -0.001182      0.010165
     -0.07281     -2.60534      9.06499        -0.001712      0.016523      0.023073
      1.96401     -1.43001      5.44171        -0.004275      0.000486     -0.000865
      3.99936     -0.73946      2.17504        -0.005887     -0.003861     -0.016058
      2.24619     13.56677      1.73016        -0.000576     -0.010681      0.010603
      3.98262      8.78396      6.60949         0.001313     -0.007795     -0.023241
      1.97836      5.63944      8.07602        -0.004164      0.033294     -0.002248
      3.87847     -6.69133      9.98733         0.000842     -0.015321     -0.002015
      3.94432     10.44425      4.22760        -0.006466     -0.028792     -0.029004
      0.32699     12.32037      1.89890        -0.008177      0.002951      0.009347
      2.44482     11.50262      0.45900        -0.013670     -0.006788     -0.018479
      1.85056     10.32133      2.68452         0.003083     -0.005888     -0.058052
      3.99631      2.33128      8.65024        -0.004495      0.004053     -0.002027
      3.98791     -1.73651      4.27182         0.000133      0.028666      0.002641
      2.15155     15.83170      1.81472        -0.004127      0.050446     -0.013408
      1.94541      8.67578      4.79070        -0.002273     -0.014942      0.001578
      1.98387      3.97919      3.20842        -0.001427      0.005004     -0.002852
      2.01508     12.34739      4.36112         0.001785      0.001041     -0.025992
      1.97897     10.06258      8.32566         0.003821      0.030899     -0.027705
      4.00614     11.53308      6.69906         0.000501     -0.016686      0.122855
      2.02893     14.65262      6.09373        -0.005625      0.020851      0.025597
      1.96566     -1.37960      8.02041        -0.001653     -0.011799     -0.013490
      4.17134     17.43906      1.85401         0.007663     -0.022864     -0.032771
      1.95504     -3.81297      4.32110         0.005777     -0.024942     -0.051114
      2.14415     19.58134      0.63851        -0.009141     -0.012253     -0.006400
 -----------------------------------------------------------------------------------
    total drift:                                0.063234      0.068821      0.018509
```

Its 48 atoms have −511.4645 eV, or −10.65551 eV each, and its largest force is 0.124 eV/Å. Those leftover forces are taken off the slab's, and the work that they do is added back to its energy, so that only the face moves the atoms.

The slab's point 1:

```
       N       E                     dE             d eps       ncg     rms          rms(c)
DAV:   1    -0.504498854464E+03   -0.50450E+03   -0.10246E+01  7980   0.171E+01    0.864E+00
DAV:   2    -0.504246912623E+03    0.25194E+00   -0.23304E+00  9120   0.163E+01    0.412E+00
DAV:   3    -0.504291165689E+03   -0.44253E-01   -0.51850E-01  9885   0.466E+00    0.394E+00
DAV:   4    -0.504300405765E+03   -0.92401E-02   -0.96496E-02  9720   0.267E+00    0.359E+00
DAV:   5    -0.504310725042E+03   -0.10319E-01   -0.57764E-02  8925   0.284E+00    0.164E+00
DAV:   6    -0.504313022846E+03   -0.22978E-02   -0.26875E-02  9195   0.154E+00    0.450E-01
DAV:   7    -0.504312442260E+03    0.58059E-03   -0.74637E-03  9600   0.901E-01    0.375E-01
DAV:   8    -0.504312326993E+03    0.11527E-03   -0.21032E-03  9855   0.410E-01    0.289E-01
DAV:   9    -0.504312331342E+03   -0.43492E-05   -0.56544E-04  9885   0.214E-01    0.193E-01
DAV:  10    -0.504312468130E+03   -0.13679E-03   -0.42759E-04  9135   0.196E-01    0.678E-02
DAV:  11    -0.504312716394E+03   -0.24826E-03   -0.14489E-04  7275   0.116E-01    0.440E-02
DAV:  12    -0.504312891103E+03   -0.17471E-03   -0.73085E-05  5985   0.629E-02    0.261E-02
DAV:  13    -0.504313275295E+03   -0.38419E-03   -0.14618E-04  5745   0.600E-02    0.241E-02
DAV:  14    -0.504313641999E+03   -0.36670E-03   -0.12811E-04  5805   0.560E-02    0.150E-02
DAV:  15    -0.504313856286E+03   -0.21429E-03   -0.74006E-05  5865   0.462E-02    0.106E-02
DAV:  16    -0.504314105379E+03   -0.24909E-03   -0.16185E-04  6135   0.513E-02    0.130E-02
DAV:  17    -0.504314215841E+03   -0.11046E-03   -0.34505E-05  5010   0.445E-02    0.955E-03
DAV:  18    -0.504314300172E+03   -0.84330E-04   -0.12844E-04  5850   0.409E-02    0.684E-03
DAV:  19    -0.504314335541E+03   -0.35370E-04   -0.11474E-05  4845   0.413E-02    0.557E-03
DAV:  20    -0.504314360172E+03   -0.24631E-04   -0.14650E-05  4710   0.294E-02    0.385E-03
DAV:  21    -0.504314383569E+03   -0.23397E-04   -0.11331E-05  4740   0.371E-02    0.314E-03
DAV:  22    -0.504314415294E+03   -0.31725E-04   -0.17443E-05  4920   0.261E-02    0.295E-03
DAV:  23    -0.504314443228E+03   -0.27934E-04   -0.68946E-06  4650   0.385E-02    0.256E-03
DAV:  24    -0.504314482326E+03   -0.39098E-04   -0.72799E-06  4605   0.199E-02    0.215E-03
DAV:  25    -0.504314485359E+03   -0.30333E-05   -0.37108E-06  4170   0.326E-02
   1 F= -.50431449E+03 E0= -.50428905E+03  d E =-.508663E-01

  FREE ENERGIE OF THE ION-ELECTRON SYSTEM (eV)
  ---------------------------------------------------
  free  energy   TOTEN  =      -504.31448536 eV

  energy  without entropy=     -504.26361906  energy(sigma->0) =     -504.28905221

 dipolmoment           0.000000      0.000000     -0.067293 electrons x Angstroem

 POSITION                                       TOTAL-FORCE (eV/Angst)
 -----------------------------------------------------------------------------------
      4.05313      4.56385      8.46211        -0.000051      0.064570     -0.031227
      4.02625     12.69464      9.85826         0.018258     -0.055010      0.026925
      4.01593     18.83884     10.85256        -0.059985      0.102744     -0.180116
      4.01533      7.81933     14.38293        -0.006754      0.079749      0.061764
      4.01361     18.01368     16.55734         0.001850     -0.006904      0.038363
      1.86548      2.91544     16.48419         0.011127      0.004727      0.040244
      1.99348     14.50407     17.39606         0.025868     -0.027028      0.146522
      4.02906     10.86805     17.51940        -0.032900     -0.006775      0.166879
      1.92435     19.26638      8.48129        -0.017466     -0.045295     -0.031590
      4.01954     16.31035      9.21378         0.005419     -0.006353     -0.031471
      3.99826      4.74155     11.47075        -0.032837      0.256955      0.129978
      1.99889     11.62484     11.47103        -0.004675     -0.236817      0.056765
      4.02019     16.77038     13.31281        -0.003194     -0.057547     -0.015186
      4.01559     11.52035     14.15189         0.005945     -0.116214     -0.045507
      2.00090     14.16894     14.36517        -0.003635     -0.075681     -0.120080
      1.99002      6.30663     16.80834         0.003348     -0.049646      0.087502
      2.01380     13.91398      8.60982        -0.008621     -0.067859     -0.220959
      3.74742      0.09090      9.38547        -0.047787     -0.034612      0.077210
      2.05315      3.70190      9.65706        -0.096723      0.133917      0.072982
      4.02210     10.10858      9.98979         0.000448      0.083920     -0.151138
      1.99848     17.47887     10.99448        -0.027640     -0.020303     -0.281596
      4.03069     13.73240     12.17882        -0.005652      0.137653      0.171879
      1.98871      9.47803     13.31070         0.004301     -0.071678     -0.202632
      1.98883     18.67474     15.13788         0.009829     -0.097155      0.043744
      3.89922      4.11077     15.60605        -0.016191      0.010120      0.036156
      4.01467     15.51206     16.21272         0.016810     -0.137439      0.011537
      1.99713     12.11052     16.44715         0.012572      0.082209     -0.029824
      4.01558      8.35471     16.93464         0.019375      0.087211     -0.110683
      4.03776     13.91289      7.83821        -0.000447      0.081281      0.022857
      2.34071      1.73826      8.66339         0.087508      0.002409      0.098720
      1.99819      5.94915      9.72354         0.009525      0.048813      0.024367
      0.19376      2.33416     10.03412         0.025414      0.012361     -0.143192
      1.70958      0.37907     10.55352         0.107719     -0.386970      0.090235
      3.80333      0.50199     12.09660        -0.012870     -0.039508     -0.191358
      4.01261      9.17154     12.14082        -0.004105      0.084187      0.122447
      4.00732     19.69200     14.47849        -0.009491      0.126319     -0.086909
      1.99136     16.53240     15.90065        -0.005591      0.115225     -0.050068
      4.02180     13.21737     16.43048        -0.015859      0.066000      0.010426
      1.99960     10.61475      8.16029         0.000369      0.052524      0.186223
      4.01930      7.59615      9.55965        -0.006351     -0.164460      0.103819
      2.00858     14.88723     11.07741        -0.022428     -0.301852      0.185387
      1.97975      7.09507     12.19009        -0.001102      0.186874     -0.354456
      1.87409      2.40514     12.23011         0.064410     -0.119142      0.153950
      1.97012     19.58383     12.65970         0.011580      0.227877     -0.092299
      1.88794      4.71036     13.96273         0.000584      0.003919      0.096887
      3.85898      1.59638     14.57232         0.014560      0.109023     -0.012534
      1.99505      9.52205     15.93697        -0.012663     -0.071195      0.007047
      1.82382      0.10024     16.46914        -0.001801      0.034857      0.112014
 -----------------------------------------------------------------------------------
    total drift:                                0.005677     -0.044483      0.032533
```

The slab's point 2, which is its lowest:

```
       N       E                     dE             d eps       ncg     rms          rms(c)
DAV:   1    -0.495572800813E+03   -0.49557E+03   -0.96540E+02  7335   0.119E+02    0.126E+01
DAV:   2    -0.503873892781E+03   -0.83011E+01   -0.81857E+01  9900   0.613E+01    0.694E+00
DAV:   3    -0.504291186060E+03   -0.41729E+00   -0.57831E+00  9375   0.163E+01    0.113E+00
DAV:   4    -0.504370477065E+03   -0.79291E-01   -0.77981E-01 10200   0.520E+00    0.220E+00
DAV:   5    -0.504378565625E+03   -0.80886E-02   -0.11436E-01 10200   0.199E+00    0.164E+00
DAV:   6    -0.504378912742E+03   -0.34712E-03   -0.19970E-02 10095   0.913E-01    0.171E+00
DAV:   7    -0.504376708499E+03    0.22042E-02   -0.18686E-02  9975   0.146E+00    0.113E+00
DAV:   8    -0.504378173595E+03   -0.14651E-02   -0.20154E-02 10140   0.128E+00    0.520E-01
DAV:   9    -0.504378353493E+03   -0.17990E-03   -0.37306E-03  9855   0.388E-01    0.474E-01
DAV:  10    -0.504378032654E+03    0.32084E-03   -0.53850E-04  9060   0.210E-01    0.408E-01
DAV:  11    -0.504377817352E+03    0.21530E-03   -0.75749E-04  9525   0.307E-01    0.244E-01
DAV:  12    -0.504378024644E+03   -0.20729E-03   -0.12936E-03  9780   0.334E-01    0.547E-02
DAV:  13    -0.504378130743E+03   -0.10610E-03   -0.41141E-04  8445   0.143E-01    0.496E-02
DAV:  14    -0.504378130593E+03    0.15012E-06   -0.25249E-05  4950   0.449E-02
   1 F= -.50437813E+03 E0= -.50435850E+03  d E =-.392630E-01

  FREE ENERGIE OF THE ION-ELECTRON SYSTEM (eV)
  ---------------------------------------------------
  free  energy   TOTEN  =      -504.37813059 eV

  energy  without entropy=     -504.33886763  energy(sigma->0) =     -504.35849911

 dipolmoment           0.000000      0.000000     -0.081391 electrons x Angstroem

 POSITION                                       TOTAL-FORCE (eV/Angst)
 -----------------------------------------------------------------------------------
      4.03785      4.64352      8.44438         0.046429      0.037243      0.030812
      4.03305     12.70324      9.85396        -0.009238      0.000129     -0.000724
      4.01593     18.83884     10.85256        -0.059148      0.108495     -0.173507
      4.01533      7.81933     14.38293        -0.012971      0.072233      0.057033
      4.01486     18.01069     16.56726         0.001495      0.015138      0.000092
      1.87747      2.93469     16.50016        -0.025034     -0.017593     -0.002614
      2.00177     14.51546     17.47997        -0.006418     -0.018832     -0.035505
      4.00260     10.87247     17.59980         0.010613      0.003299      0.037989
      1.91362     19.27771      8.45250        -0.007698     -0.022439     -0.002735
      4.02105     16.32702      9.21123         0.004936      0.011196     -0.001729
      3.99826      4.74155     11.47075        -0.034022      0.224142      0.122571
      1.99889     11.62484     11.47103         0.003582     -0.222723      0.123120
      4.02019     16.77038     13.31281        -0.000790     -0.038735      0.010140
      4.01559     11.52035     14.15189         0.004896     -0.113114      0.002847
      2.00090     14.16894     14.36517        -0.001523     -0.060228     -0.037875
      1.98095      6.30059     16.88224         0.005871      0.000677      0.021750
      2.00819     13.88909      8.56959         0.005869      0.016629      0.004251
      3.74030      0.08851      9.39866         0.018059      0.008080      0.094288
      2.04926      3.75354      9.64898         0.003895     -0.019154      0.027207
      4.02487     10.13528      9.97832        -0.004565      0.052155     -0.075560
      1.99848     17.47887     10.99448        -0.025836     -0.034847     -0.307755
      4.03069     13.73240     12.17882        -0.006645      0.145694      0.138114
      1.98871      9.47803     13.31070         0.002129     -0.013675     -0.231973
      1.99006     18.67668     15.15414         0.004373      0.008276     -0.015102
      3.90160      4.16026     15.63011        -0.009080     -0.056070     -0.023981
      4.02063     15.50550     16.23712        -0.001523     -0.028919     -0.000377
      1.99367     12.13008     16.46747         0.002696     -0.005204      0.004358
      4.01125      8.37077     16.91093        -0.000885      0.028851      0.015366
      4.03191     13.95819      7.82357        -0.002717     -0.029667     -0.003194
      2.39818      1.77592      8.69065        -0.015353      0.007212     -0.000332
      1.99389      5.97756      9.73554         0.002338      0.062967     -0.018203
      0.26686      2.34997      9.95536        -0.029821     -0.004001      0.012556
      1.70958      0.37907     10.55352         0.097153     -0.360516      0.065298
      3.80333      0.50199     12.09660        -0.011249     -0.041556     -0.223804
      4.01261      9.17154     12.14082        -0.001220      0.097812      0.160248
      4.00732     19.69200     14.47849        -0.004503      0.144735     -0.053228
      1.99616     16.53578     15.91178        -0.004695      0.040995     -0.008288
      4.01931     13.22796     16.45840        -0.000429      0.014115      0.001298
      2.00284     10.69676      8.22974         0.000131     -0.008569      0.072635
      4.01215      7.59324      9.63999         0.007107     -0.072182     -0.004409
      2.00858     14.88723     11.07741        -0.019620     -0.302087      0.079570
      1.97975      7.09507     12.19009        -0.005397      0.207003     -0.276624
      1.87409      2.40514     12.23011         0.050132     -0.133733      0.086659
      1.97012     19.58383     12.65970         0.011659      0.234034      0.027928
      1.88794      4.71036     13.96273         0.010967      0.072253      0.169605
      3.87391      1.64371     14.54251         0.000742     -0.033573      0.176114
      1.98804      9.54390     15.94290        -0.000288     -0.014401     -0.017370
      1.82472      0.11159     16.50578         0.005595      0.038456     -0.026955
 -----------------------------------------------------------------------------------
    total drift:                               -0.050648     -0.129479     -0.014229
```

The whole job in r²SCAN+rVV10, with the crystal's run, took 47 minutes on a machine with 60 CPU cores. For each point the relaxation's driver returned the following. Its force is the largest on a free atom, after the crystal's are taken off.

| Point | Energy (eV) | Work added back (eV) | Largest force (eV/Å) | Surface energy (J/m²) | Expected further fall (J/m²) | Electronic cycles |
| --- | --- | --- | --- | --- | --- | --- |
| 1 | −504.2891 | −0.0422 | 0.228 | 0.6773 | 0.0066 | 25 |
| 2 | −504.3585 | −0.0496 | 0.082 | 0.6700 | 0.0004 | 14 |

At the lowest point, γ = (E_slab + W − N e_crystal)/2A = (−504.3585 + (−0.0496) − 48 × (−10.65551))/(2 × 84.37) = 0.04182 eV/Å², or 0.670 J/m². PET-MAD gave 0.755. The largest force on a held atom is 0.38 eV/Å. The relaxation ends here, since a further step is expected to gain under 0.004 J/m².

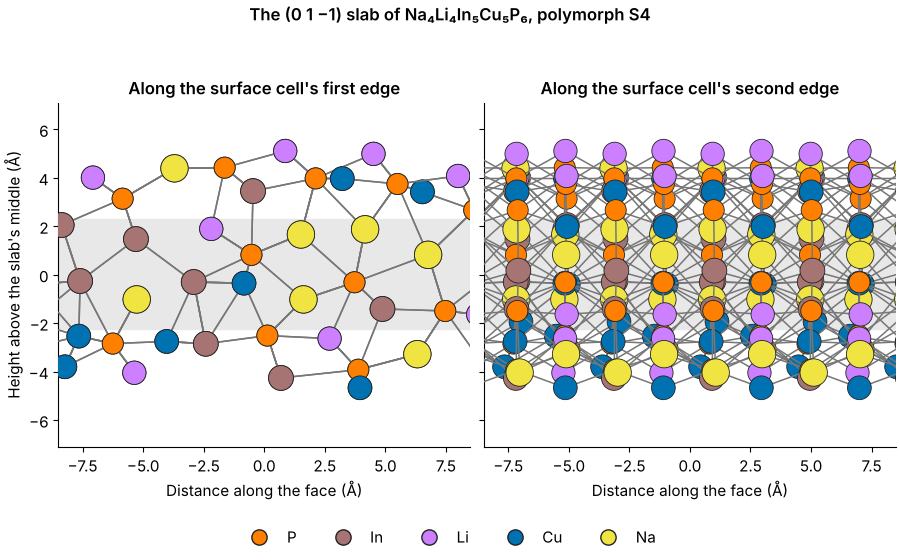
The (0 1 −1) slab at its lowest point in DFT, seen edge on from two directions, with vacuum above and below. The grey band spans the atoms that were held where the crystal has them.

To test the thickness, the same cut is relaxed in PET-MAD with more repeats and a deeper skin of free atoms, in the cut's own symmetry. It returned:

| Atoms | Thickness (Å) | Energy (eV) | Crystal's energy per atom (eV) | γ (J/m²) |
| --- | --- | --- | --- | --- |
| 48 | 10.16 | −187.3054 | −4.067793 | 0.7547 |
| 96 | 20.61 | −382.7818 | −4.067793 | 0.7336 |
| 144 | 31.05 | −578.0696 | −4.067793 | 0.7304 |

To test the mesh, the first point is run again on 11×3×1, with the crystal on 11×3×5. The crystal's energy and then the slab's:

```
  FREE ENERGIE OF THE ION-ELECTRON SYSTEM (eV)
  ---------------------------------------------------
  free  energy   TOTEN  =      -511.44016511 eV

  energy  without entropy=     -511.40703974  energy(sigma->0) =     -511.42360243

  FREE ENERGIE OF THE ION-ELECTRON SYSTEM (eV)
  ---------------------------------------------------
  free  energy   TOTEN  =      -504.31188942 eV

  energy  without entropy=     -504.27009495  energy(sigma->0) =     -504.29099219
```

With −0.0351 eV of work added back, they give 0.6739 J/m² against 0.6773, a change of −0.0034.

Once relaxed it has Li outermost on top and Cu and In below. The atom that moved most is In 39, by 1.09 Å. The atoms are numbered in the order of VASP's output. In the table x and y lie in the face and z is the height above the slab's middle, all in Å. The move is from the atom's place in the crystal, and a positive outward move is away from the middle. Neighbours are counted out to the bonds' cutoffs.

| Atom | x | y | z | Move | Outward | Neighbours in the crystal, as cut and relaxed |
| --- | --- | --- | --- | --- | --- | --- |
| Li 1 | 4.038 | 4.644 | −4.046 | 0.148 | −0.115 | 3, 2, 2 |
| Li 2 | 4.033 | 12.703 | −2.636 | 0.301 | −0.239 | 4, 4, 4 |
| Li 3 | 4.016 | 18.839 | −1.638 | held |  | 3, 3, 3 |
| Li 4 | 4.015 | 7.819 | 1.893 | held |  | 3, 3, 3 |
| Li 5 | 4.015 | 18.011 | 4.077 | 0.162 | −0.152 | 3, 3, 3 |
| Li 6 | 1.877 | 2.935 | 4.010 | 0.291 | −0.291 | 3, 2, 2 |
| Li 7 | 2.002 | 14.515 | 4.990 | 0.092 | +0.080 | 4, 3, 3 |
| Li 8 | 4.003 | 10.872 | 5.109 | 0.070 | +0.029 | 4, 3, 3 |
| Na 9 | 1.914 | 19.278 | −4.038 | 0.252 | +0.124 | 5, 3, 3 |
| Na 10 | 4.021 | 16.327 | −3.279 | 0.185 | −0.117 | 5, 4, 4 |
| Na 11 | 3.998 | 4.742 | −1.020 | held |  | 2, 2, 2 |
| Na 12 | 1.999 | 11.625 | −1.019 | held |  | 5, 5, 5 |
| Na 13 | 4.020 | 16.770 | 0.822 | held |  | 6, 6, 6 |
| Na 14 | 4.016 | 11.520 | 1.662 | held |  | 5, 5, 5 |
| Na 15 | 2.001 | 14.169 | 1.875 | held |  | 5, 5, 5 |
| Na 16 | 1.981 | 6.301 | 4.392 | 0.201 | +0.146 | 5, 4, 4 |
| P 17 | 2.008 | 13.889 | −3.921 | 0.323 | −0.060 | 9, 7, 8 |
| P 18 | 3.740 | 0.089 | −3.092 | 0.195 | +0.191 | 9, 8, 8 |
| P 19 | 2.049 | 3.754 | −2.841 | 0.149 | −0.050 | 10, 9, 9 |
| P 20 | 4.025 | 10.135 | −2.512 | 0.074 | +0.066 | 7, 7, 7 |
| P 21 | 1.998 | 17.479 | −1.496 | held |  | 9, 9, 9 |
| P 22 | 4.031 | 13.732 | −0.312 | held |  | 9, 9, 9 |
| P 23 | 1.989 | 9.478 | 0.820 | held |  | 9, 9, 9 |
| P 24 | 1.990 | 18.677 | 2.664 | 0.068 | +0.046 | 9, 9, 9 |
| P 25 | 3.902 | 4.160 | 3.140 | 0.113 | +0.068 | 8, 7, 7 |
| P 26 | 4.021 | 15.505 | 3.747 | 0.027 | +0.020 | 10, 9, 9 |
| P 27 | 1.994 | 12.130 | 3.977 | 0.046 | −0.033 | 10, 9, 9 |
| P 28 | 4.011 | 8.371 | 4.421 | 0.073 | −0.023 | 9, 6, 6 |
| Cu 29 | 4.032 | 13.958 | −4.667 | 0.460 | −0.414 | 3, 2, 2 |
| Cu 30 | 2.398 | 1.776 | −3.800 | 0.432 | −0.363 | 7, 5, 5 |
| Cu 31 | 1.994 | 5.978 | −2.755 | 0.104 | −0.052 | 4, 4, 4 |
| Cu 32 | 0.267 | 2.350 | −2.535 | 0.206 | −0.187 | 8, 8, 8 |
| Cu 33 | 1.710 | 0.379 | −1.937 | held |  | 8, 8, 8 |
| Cu 34 | 3.803 | 0.502 | −0.394 | held |  | 10, 10, 10 |
| Cu 35 | 4.013 | 9.172 | −0.350 | held |  | 6, 6, 6 |
| Cu 36 | 4.007 | 19.692 | 1.988 | held |  | 8, 8, 8 |
| Cu 37 | 1.996 | 16.536 | 3.421 | 0.036 | −0.033 | 3, 3, 3 |
| Cu 38 | 4.019 | 13.228 | 3.968 | 0.062 | −0.061 | 4, 3, 3 |
| In 39 | 2.003 | 10.697 | −4.261 | 1.094 | +0.278 | 5, 4, 3 |
| In 40 | 4.012 | 7.593 | −2.850 | 0.129 | +0.083 | 8, 8, 6 |
| In 41 | 2.009 | 14.887 | −1.413 | held |  | 4, 4, 4 |
| In 42 | 1.980 | 7.095 | −0.300 | held |  | 7, 7, 7 |
| In 43 | 1.874 | 2.405 | −0.260 | held |  | 8, 8, 8 |
| In 44 | 1.970 | 19.584 | 0.169 | held |  | 7, 7, 7 |
| In 45 | 1.888 | 4.710 | 1.472 | held |  | 4, 4, 4 |
| In 46 | 3.874 | 1.644 | 2.052 | 0.059 | −0.026 | 7, 7, 7 |
| In 47 | 1.988 | 9.544 | 3.453 | 0.056 | +0.053 | 4, 4, 4 |
| In 48 | 1.825 | 0.112 | 4.015 | 0.312 | +0.311 | 6, 5, 5 |

These are the cut slab's bonds that have an atom within 2 Å of the outermost ones, with the same pairs of atoms after relaxing.

| Bond | Count | Mean and range as cut (Å) | Relaxed (Å) |
| --- | --- | --- | --- |
| Cu–Cu | 3 | 2.606 (2.54 to 2.69) | 2.446 (2.37 to 2.54) |
| Cu–In | 6 | 2.797 (2.58 to 2.96) | 2.850 (2.59 to 3.14) |
| Cu–P | 17 | 2.328 (2.24 to 2.54) | 2.328 (2.16 to 2.73) |
| In–In | 6 | 3.129 (2.98 to 3.23) | 3.489 (3.19 to 3.97) |
| In–P | 13 | 2.647 (2.57 to 2.91) | 2.672 (2.53 to 2.92) |
| Li–P | 17 | 2.608 (2.49 to 2.69) | 2.577 (2.49 to 2.68) |
| Na–P | 19 | 3.031 (2.86 to 3.17) | 3.027 (2.76 to 3.27) |

The surface stress f is the face's pull on the crystal along it. VASP printed these stresses for the slab's lowest point and then for the crystal, where a negative one is tension. x and y are those of the coordinates above, in which the surface cell's edges are (4.046, 0.000) and (0.166, 20.850) Å.

```
  Direction    XX          YY          ZZ          XY          YZ          ZX
  in kB      -3.95051    -5.10457    -0.82813     0.23439     0.71940    -0.07659

  Direction    XX          YY          ZZ          XY          YZ          ZX
  in kB      -4.03582    -3.20174    -3.61331     0.00607    -0.19013    -0.11376
```

With the slab's cell of 2107.6 Å³, and the 881.4 Å³ that its atoms fill in the crystal, f = −0.01 (σ_slab V_slab − σ_crystal V_crystal)/2A in N/m. So f_xx = −0.01 × (−3.951 × 2107.6 − (−4.036) × 881.4)/(2 × 84.37) = 0.28 N/m, and likewise f_yy = 0.47 and f_xy = −0.03. Its principal values are 0.28 and 0.47 N/m. A positive value means that the face would shrink, and each is the mean of the slab's two sides.

At point 1, one step from the lowest, the slab's stress was:

```
  Direction    XX          YY          ZZ          XY          YZ          ZX
  in kB      -5.02981    -4.80683     0.10703     0.18027     0.64715    -0.00012
```

That step changes a principal value by at most 0.12 N/m.

At the starting geometry the slab's stress and the crystal's on the finer mesh were:

```
  Direction    XX          YY          ZZ          XY          YZ          ZX
  in kB      -5.02511    -4.76192     0.19989     0.21579     0.58485     0.02188

  Direction    XX          YY          ZZ          XY          YZ          ZX
  in kB      -3.09335    -2.85626    -3.66277    -0.00473    -0.05297    -0.10282
```

There f_xx, f_yy and f_xy are 0.42, 0.43 and −0.02 N/m on the usual mesh, and 0.47, 0.45 and −0.03 on the finer. The largest change of a principal value is 0.04 N/m.

The error bar of this face's principal stresses, in N/m, is 0.123 for the last step and 0.036 for the mesh, which combine as √(0.123² + 0.036²) = 0.128. It leaves out the thickness and the held atoms.

By Tersoff and Hamann's rule, an STM's current follows the density of the states between the Fermi level and the bias, at the tip. The tip is set to follow the density that those states have on average 2.5 Å above the outermost atom, or 8 times their largest near 5 Å if that is more. From VASP's partial densities the program returned:

| States | Window on the slab's zero (eV) | Levels in it | Density followed (e/Å³) | Lowest and highest tip (Å) | Corrugation (Å) |
| --- | --- | --- | --- | --- | --- |
| filled | −0.63 to −0.13 | 30 | 3.40e−05 | 1.45 and 3.23 | 1.78 |
| empty | −0.13 to 0.37 | 13 | 4.83e−05 | 0.36 and 3.29 | at least 2.93 |

The tip is kept between −2.0 and 5 Å. An image that rests on few levels depends on the k-mesh.

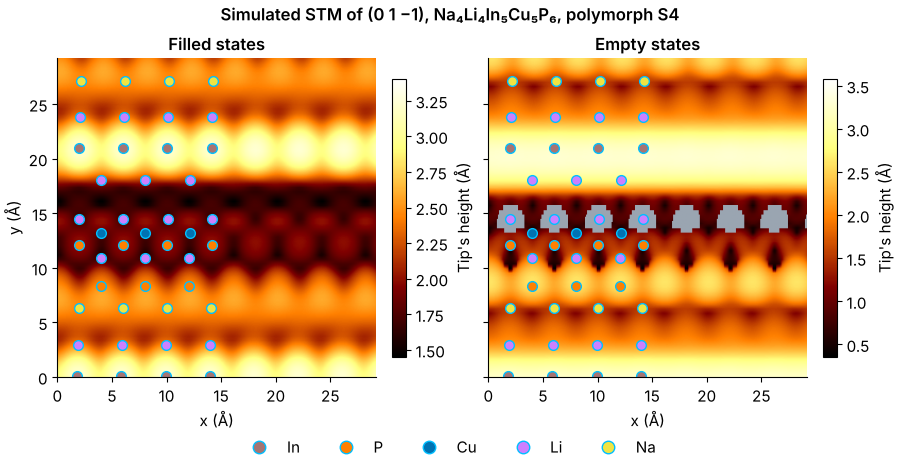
The (0 1 −1) slab's upper side in a simulated constant-current STM, from its filled and empty states within 0.5 eV of the Fermi level. Heights are from the outermost atom, and the atoms within 1.2 Å of that are marked in the left half. In the grey areas the tip came within 1.5 Å of an atom, or within 0.15 Å of its lowest allowed height, before it reached that current, and gaps of under about 1 Å between such areas are grey too.

#### The (010) face

The slab has 48 atoms in 1 repeat of the crystal, and as cut is 14.2 Å thick between its outermost atoms, with 14.8 Å of vacuum. Its surface cell is 4.046 by 15.103 Å at 89.9°, with an area of 61.12 Å², and its k-mesh is 8×3×1. The cut breaks 1 In–In bond, 3 Li–P bonds, 1 Cu–P bond and 6 Na–P bonds in each surface cell. For speed the projectors are applied in real space, here and in the crystal's run. Its two sides differ, so a dipole correction is applied, and the energy is the mean of the two. The 16 atoms nearest the middle are held.

The crystal itself is calculated first, in a cell with the same surface vectors and a 8×3×3 mesh, so that errors of the mesh cancel. VASP printed:

```
  FREE ENERGIE OF THE ION-ELECTRON SYSTEM (eV)
  ---------------------------------------------------
  free  energy   TOTEN  =      -511.47583539 eV

  energy  without entropy=     -511.45373576  energy(sigma->0) =     -511.46478558

 POSITION                                       TOTAL-FORCE (eV/Angst)
 -----------------------------------------------------------------------------------
      1.85169      5.60199     11.43677         0.004500     -0.034154      0.012107
      3.85024     13.02926     10.56487        -0.006563      0.000794      0.021491
      3.96826      1.38259      0.91302         0.014289      0.009047      0.008701
      3.86535      7.87378     13.78785        -0.007522     -0.006652      0.005954
      1.98005     14.42330      3.83162        -0.021941      0.015753      0.028576
     -0.02211     11.90868      6.47598        -0.003155     -0.013158      0.012162
      3.99062      7.46778      6.31507        -0.010881     -0.014924     -0.022559
     -0.02024      1.05369      4.07555         0.009703      0.032225      0.002237
      3.87496     10.10135     10.93408        -0.002991     -0.005473      0.003058
      1.84725     11.63102      8.75265        -0.005633      0.001294      0.019116
      1.89867      7.90827      9.15153         0.010178     -0.006324      0.001928
      3.85450     13.23701     13.77240         0.003433      0.001640     -0.011530
      3.99088      9.98095      3.58837        -0.005137     -0.017706      0.004304
      1.97620     12.04134      1.91049        -0.001167     -0.001689     -0.003859
      1.97419      8.20218      1.57991         0.010207      0.001505      0.002811
      3.97355      3.23069      6.34058         0.006175      0.002832     -0.016009
      3.73354     13.70083      8.17286         0.006065      0.100084      0.073414
      1.83279     12.14521     11.60800         0.000688     -0.012865     -0.017050
      4.00598     10.21387      0.63339         0.001655      0.006245      0.000794
      1.85299      8.06287     12.07663         0.004294     -0.001398     -0.008074
      3.87961      5.57527      9.75968        -0.005675     -0.032218      0.017950
      1.79925      0.71569     13.78556         0.005526      0.011604     -0.013150
      4.00394     14.29856      2.31251         0.000697     -0.022793      0.013805
      1.97478     12.02347      4.88428         0.004915      0.011245      0.005003
      3.97366      9.58133      7.82319         0.000278      0.027171      0.001038
      1.96401      7.92412      4.39342        -0.004636      0.001895     -0.004123
      3.99936      6.16344      1.55652        -0.003062     -0.012403     -0.009061
      2.08050      1.12943      5.76147         0.000455      0.003145      0.014327
      3.81692      1.04998     12.59352         0.005373     -0.019590     -0.011339
      1.97836     14.85190      1.40637        -0.001405      0.024643     -0.024923
      3.87847      7.26827     11.31542         0.000318     -0.009821      0.008104
      3.77862      0.60164      9.72490        -0.005632     -0.036779     -0.003963
      0.16129      0.34596      6.74541        -0.004458      0.009096      0.001970
      2.30383     13.86279      6.27108        -0.011374     -0.017066     -0.008589
      1.70958     14.54893      8.69547         0.008445     -0.036597     -0.040815
      3.99631     12.85983      4.10920        -0.003849      0.003629     -0.008322
      3.98791      6.89360      3.76049        -0.003722      0.026465     -0.019580
      1.98586      2.82371      4.25599        -0.002117      0.028692     -0.046232
      1.80443     14.81722     11.35476        -0.000510     -0.008698      0.010254
      1.84288     10.33082     13.46042         0.000460      0.004071     -0.007420
      1.84938      2.06849      8.50501         0.004068     -0.014840     -0.021925
      1.81328      3.16043     12.94861         0.006484      0.003207     -0.042673
      3.84045      3.09742     10.75675         0.000068      0.075589      0.098447
      1.86324      4.93176      8.16193        -0.003426      0.033305      0.004147
      1.96566      9.74410      6.22097        -0.001089     -0.014136     -0.003040
      4.00564      4.01177      3.17262         0.008731     -0.035693     -0.008779
      1.95504      5.42800      5.23228         0.007187     -0.049817     -0.022000
      1.97846      4.71827      0.81303        -0.008247     -0.010382      0.003314
 -----------------------------------------------------------------------------------
    total drift:                               -0.014377     -0.038270      0.020374
```

Its 48 atoms have −511.4648 eV, or −10.65552 eV each, and its largest force is 0.124 eV/Å. Those leftover forces are taken off the slab's, and the work that they do is added back to its energy, so that only the face moves the atoms.

The slab's point 1:

```
       N       E                     dE             d eps       ncg     rms          rms(c)
DAV:   1    -0.505891032882E+03   -0.50589E+03   -0.11113E+01 11205   0.220E+01    0.872E+00
DAV:   2    -0.505517874843E+03    0.37316E+00   -0.29438E+00 12075   0.203E+01    0.432E+00
DAV:   3    -0.505487847805E+03    0.30027E-01   -0.10862E+00 12180   0.952E+00    0.385E+00
DAV:   4    -0.505480857716E+03    0.69901E-02   -0.36950E-01 12540   0.655E+00    0.324E+00
DAV:   5    -0.505469286432E+03    0.11571E-01   -0.29517E-01 12330   0.439E+00    0.161E+00
DAV:   6    -0.505472528297E+03   -0.32419E-02   -0.56114E-02 12300   0.232E+00    0.773E-01
DAV:   7    -0.505472878560E+03   -0.35026E-03   -0.22589E-02 13035   0.119E+00    0.544E-01
DAV:   8    -0.505473032469E+03   -0.15391E-03   -0.59172E-03 12375   0.733E-01    0.397E-01
DAV:   9    -0.505473840980E+03   -0.80851E-03   -0.16755E-03 12345   0.435E-01    0.289E-01
DAV:  10    -0.505475460896E+03   -0.16199E-02   -0.20335E-03 11685   0.384E-01    0.124E-01
DAV:  11    -0.505476694517E+03   -0.12336E-02   -0.86873E-04 12285   0.194E-01    0.704E-02
DAV:  12    -0.505477392100E+03   -0.69758E-03   -0.31005E-04  9870   0.110E-01    0.486E-02
DAV:  13    -0.505478167464E+03   -0.77536E-03   -0.17272E-04  7950   0.815E-02    0.396E-02
DAV:  14    -0.505479291047E+03   -0.11236E-02   -0.39779E-04  8550   0.899E-02    0.271E-02
DAV:  15    -0.505480295103E+03   -0.10041E-02   -0.47848E-04  8790   0.943E-02    0.344E-02
DAV:  16    -0.505481045403E+03   -0.75030E-03   -0.50660E-04  9645   0.937E-02    0.269E-02
DAV:  17    -0.505481456446E+03   -0.41104E-03   -0.39247E-04  9150   0.688E-02    0.268E-02
DAV:  18    -0.505481564081E+03   -0.10764E-03   -0.11743E-04  7005   0.528E-02    0.231E-02
DAV:  19    -0.505481682965E+03   -0.11888E-03   -0.71102E-05  6675   0.451E-02    0.147E-02
DAV:  20    -0.505481735847E+03   -0.52881E-04   -0.12303E-04  7365   0.502E-02    0.862E-03
DAV:  21    -0.505481782385E+03   -0.46538E-04   -0.18426E-05  6150   0.405E-02    0.839E-03
DAV:  22    -0.505481842658E+03   -0.60273E-04   -0.22859E-05  6000   0.368E-02    0.520E-03
DAV:  23    -0.505481905479E+03   -0.62821E-04   -0.50470E-05  6255   0.398E-02    0.499E-03
DAV:  24    -0.505481951186E+03   -0.45707E-04   -0.98733E-06  6150   0.350E-02    0.411E-03
DAV:  25    -0.505481989582E+03   -0.38396E-04   -0.10415E-05  5760   0.276E-02    0.405E-03
DAV:  26    -0.505482019892E+03   -0.30310E-04   -0.74049E-06  5940   0.295E-02    0.311E-03
DAV:  27    -0.505482056937E+03   -0.37045E-04   -0.61839E-06  5940   0.255E-02    0.211E-03
DAV:  28    -0.505482094260E+03   -0.37323E-04   -0.56343E-06  5910   0.229E-02    0.168E-03
DAV:  29    -0.505482113594E+03   -0.19334E-04   -0.43710E-06  6090   0.229E-02    0.140E-03
DAV:  30    -0.505482125845E+03   -0.12252E-04   -0.31059E-06  5925   0.191E-02
   1 F= -.50548213E+03 E0= -.50544995E+03  d E =-.643507E-01

  FREE ENERGIE OF THE ION-ELECTRON SYSTEM (eV)
  ---------------------------------------------------
  free  energy   TOTEN  =      -505.48212585 eV

  energy  without entropy=     -505.41777510  energy(sigma->0) =     -505.44995047

 dipolmoment           0.000000      0.000000      0.618170 electrons x Angstroem

 POSITION                                       TOTAL-FORCE (eV/Angst)
 -----------------------------------------------------------------------------------
      3.99507      1.94835      8.04643         0.009414     -0.034958     -0.004393
      1.96519     14.43562     10.61179        -0.007176     -0.002242      0.058266
      4.03484      1.05476     10.83834         0.007811      0.027440     -0.003303
      3.99062      7.46778     12.91204        -0.010777      0.035721     -0.063419
      4.02435     11.90868     13.07295         0.004665      0.191336     -0.144313
      3.85084     13.07380     17.14226        -0.008941      0.031744     -0.024969
      1.85725      5.62738     18.14820        -0.016176     -0.004788      0.052919
      3.87926      8.24023     20.35964         0.000197     -0.036579      0.074786
      1.97265      7.50821      8.05117         0.015533      0.061050     -0.078094
      1.98579     12.80357      8.25991         0.005743     -0.121194     -0.093972
      3.99258     10.02774     10.29728        -0.011338      0.010165     -0.105958
      3.97355      3.23069     12.93755        -0.024717     -0.122082      0.128688
      1.84725     11.63102     15.34962        -0.002794      0.029107      0.116718
      1.89867      7.90827     15.74849         0.012262      0.013632      0.043574
      3.87534     10.18429     17.68937         0.010840      0.026825     -0.000481
      3.85079     13.16792     20.46331         0.005883     -0.008416      0.028865
      3.99912      5.66796      8.09674        -0.009628     -0.094006      0.036001
      4.01602     14.63907      8.91835        -0.002604      0.131556     -0.061185
      1.96837      7.98946     10.85706        -0.003449     -0.007794      0.082965
      1.98022     12.06716     11.39145         0.006345      0.063448      0.019341
      2.08050      1.12943     12.35843        -0.049589     -0.041815      0.320356
      3.97366      9.58133     14.42015         0.005660      0.064700     -0.373121
      3.73354     13.70083     14.76982        -0.030172     -0.002997     -0.270054
      3.87961      5.57527     16.35665         0.011309      0.154086     -0.072707
      1.83330     12.22686     18.12437         0.003623     -0.144441      0.066139
      1.86506      8.12797     18.59207        -0.016023     -0.132789     -0.059838
      1.79420      0.66565     20.41001        -0.000630      0.109418      0.049318
      3.87457     10.43394     21.55725         0.007381     -0.084996      0.049528
      1.97072      0.60465      8.75470         0.002318      0.000596     -0.037790
      3.99390      6.90656     10.24119         0.002925     -0.044163      0.036430
      3.99778     12.91710     10.56147         0.000954     -0.008555      0.101538
      1.99523      2.53798     10.57352        -0.000088      0.101540     -0.130534
      2.30383     13.86279     12.86805         0.036102     -0.051197      0.254165
      0.16129      0.34596     13.34238         0.005506     -0.026350      0.124201
      1.70958     14.54893     15.29244         0.029966      0.052834      0.138470
      3.77862      0.60164     16.32187        -0.000199     -0.038396     -0.213761
      3.88954      7.31377     17.88282         0.004350     -0.012421      0.062637
      3.81236      0.96303     19.26485         0.012940      0.000593      0.017503
      1.97732      3.93388      7.61431         0.009596      0.063286      0.000186
      4.01025      4.11604     10.14203         0.011172      0.001990      0.018333
      1.96833      5.53218     11.87066        -0.010387     -0.098489     -0.076853
      1.96566      9.74410     12.81794        -0.001115      0.001413     -0.287075
      1.86324      4.93176     14.75889         0.004339      0.121788      0.262367
      1.84938      2.06849     15.10197        -0.005570     -0.295285     -0.055837
      3.84429      3.08842     17.33733        -0.009782     -0.019080     -0.038150
      1.80301     14.83245     17.98117        -0.017087     -0.025126     -0.079283
      1.80395      3.06301     19.58138         0.021508     -0.021987      0.203179
      1.85236     10.45842     20.14470        -0.010100      0.185878     -0.071384
 -----------------------------------------------------------------------------------
    total drift:                               -0.009946      0.036182      0.038395
```

The slab's point 2, which is its lowest:

```
       N       E                     dE             d eps       ncg     rms          rms(c)
DAV:   1    -0.499436098769E+03   -0.49944E+03   -0.92096E+02 10470   0.132E+02    0.757E+00
DAV:   2    -0.505065409801E+03   -0.56293E+01   -0.56300E+01 12945   0.421E+01    0.436E+00
DAV:   3    -0.505482345464E+03   -0.41694E+00   -0.46208E+00 12480   0.154E+01    0.135E+00
DAV:   4    -0.505528015552E+03   -0.45670E-01   -0.55887E-01 12900   0.455E+00    0.136E+00
DAV:   5    -0.505530995322E+03   -0.29798E-02   -0.85264E-02 12675   0.217E+00    0.111E+00
DAV:   6    -0.505529422233E+03    0.15731E-02   -0.18638E-02 13200   0.119E+00    0.969E-01
DAV:   7    -0.505527172170E+03    0.22501E-02   -0.12250E-02 12510   0.129E+00    0.556E-01
DAV:   8    -0.505527757170E+03   -0.58500E-03   -0.10071E-02 13215   0.999E-01    0.263E-01
DAV:   9    -0.505528023810E+03   -0.26664E-03   -0.29352E-03 12075   0.391E-01    0.264E-01
DAV:  10    -0.505528046520E+03   -0.22710E-04   -0.35728E-04 12450   0.174E-01    0.234E-01
DAV:  11    -0.505528015136E+03    0.31385E-04   -0.14328E-04 10065   0.173E-01    0.180E-01
DAV:  12    -0.505528086155E+03   -0.71019E-04   -0.62912E-04 12555   0.289E-01    0.530E-02
DAV:  13    -0.505528088909E+03   -0.27544E-05   -0.12205E-04  8430   0.139E-01
   1 F= -.50552809E+03 E0= -.50549563E+03  d E =-.649088E-01

  FREE ENERGIE OF THE ION-ELECTRON SYSTEM (eV)
  ---------------------------------------------------
  free  energy   TOTEN  =      -505.52808891 eV

  energy  without entropy=     -505.46318016  energy(sigma->0) =     -505.49563453

 dipolmoment           0.000000      0.000000      0.592579 electrons x Angstroem

 POSITION                                       TOTAL-FORCE (eV/Angst)
 -----------------------------------------------------------------------------------
      4.00584      1.95115      8.03342        -0.010504     -0.008319     -0.009062
      1.97796     14.42744     10.59921        -0.032954      0.023447      0.023984
      4.03848      1.03999     10.82876         0.009254      0.016557     -0.000016
      3.99062      7.46778     12.91204        -0.012378      0.043658     -0.059303
      4.02435     11.90868     13.07295         0.009017      0.163338     -0.140711
      3.84897     13.07849     17.14547        -0.016467      0.015973      0.001758
      1.83948      5.60993     18.20334         0.008240     -0.043480      0.012404
      3.87834      8.21392     20.40066        -0.005977     -0.014408      0.005882
      1.98337      7.57143      8.01323         0.003928     -0.027569     -0.005008
      1.99558     12.72670      8.20562         0.003905      0.023079      0.018876
      3.99178     10.02966     10.20932        -0.003459     -0.009434      0.019777
      3.97355      3.23069     12.93755        -0.025136     -0.139622      0.111820
      1.84725     11.63102     15.34962        -0.002554      0.010345      0.132532
      1.89867      7.90827     15.74849         0.008908      0.008153      0.080129
      3.87893     10.17720     17.70593        -0.001299     -0.003432      0.000566
      3.85177     13.17881     20.53166         0.013611      0.014908     -0.009228
      4.00694      5.68578      8.11667        -0.002242      0.009740     -0.011334
      4.02517     14.63537      8.89042         0.001492     -0.027233      0.009580
      1.97163      7.97813     10.87826         0.000418     -0.003105      0.014083
      1.98509     12.07271     11.39783         0.004799     -0.006879     -0.004528
      2.08050      1.12943     12.35843        -0.036431     -0.028336      0.207320
      3.97366      9.58133     14.42015         0.010013      0.076759     -0.335321
      3.73354     13.70083     14.76982        -0.019649      0.005146     -0.216869
      3.87961      5.57527     16.35665         0.001227      0.080669     -0.036353
      1.83313     12.21651     18.14085        -0.000173     -0.035546     -0.002750
      1.85550      8.10300     18.60765         0.012184     -0.043036     -0.011264
      1.79128      0.66000     20.44023         0.003400      0.045781     -0.043967
      3.87197     10.40084     21.58002         0.007364     -0.014145      0.005463
      1.98001      0.56573      8.71285        -0.005977     -0.007350     -0.008185
      3.99853      6.88432     10.27070        -0.005934      0.021778     -0.022844
      4.00591     12.91586     10.58352        -0.006224      0.019772     -0.012188
      1.99958      2.52308     10.53489        -0.001482      0.031883     -0.026453
      2.30383     13.86279     12.86805         0.034938     -0.019260      0.237031
      0.16129      0.34596     13.34238         0.001675     -0.019329      0.118032
      1.70958     14.54893     15.29244         0.027834      0.037134      0.149973
      3.77862      0.60164     16.32187        -0.008995     -0.092464     -0.227192
      3.87995      7.29908     17.90491        -0.001485     -0.001706      0.015470
      3.81022      0.96467     19.31073         0.011461     -0.010506     -0.008430
      1.98739      3.97514      7.59805        -0.002118      0.008822      0.018218
      4.01382      4.10448     10.13458         0.007796     -0.016883      0.014802
      1.96579      5.51009     11.85996         0.008002     -0.048656     -0.044246
      1.96566      9.74410     12.81794         0.003258      0.015341     -0.321386
      1.86324      4.93176     14.75889         0.010191      0.144475      0.317812
      1.84938      2.06849     15.10197        -0.001432     -0.301349     -0.020825
      3.84707      3.05990     17.35351        -0.004656      0.064890      0.172234
      1.79814     14.84372     17.98983         0.001673      0.005464     -0.003502
      1.80921      3.09795     19.73444         0.005122      0.003675     -0.074049
      1.84944     10.49989     20.15950        -0.002182      0.031262     -0.032734
 -----------------------------------------------------------------------------------
    total drift:                               -0.037645      0.111390     -0.013929
```

The whole job in r²SCAN+rVV10, with the crystal's run, took 50 minutes on a machine with 60 CPU cores. For each point the relaxation's driver returned the following. Its force is the largest on a free atom, after the crystal's are taken off.

| Point | Energy (eV) | Work added back (eV) | Largest force (eV/Å) | Surface energy (J/m²) | Expected further fall (J/m²) | Electronic cycles |
| --- | --- | --- | --- | --- | --- | --- |
| 1 | −505.4500 | −0.0007 | 0.246 | 0.7883 | 0.0069 | 30 |
| 2 | −505.4956 | −0.0079 | 0.075 | 0.7814 | 0.0005 | 13 |

At the lowest point, γ = (E_slab + W − N e_crystal)/2A = (−505.4956 + (−0.0079) − 48 × (−10.65552))/(2 × 61.12) = 0.04877 eV/Å², or 0.781 J/m². PET-MAD gave 0.829. The largest force on a held atom is 0.35 eV/Å. The relaxation ends here, since a further step is expected to gain under 0.004 J/m².

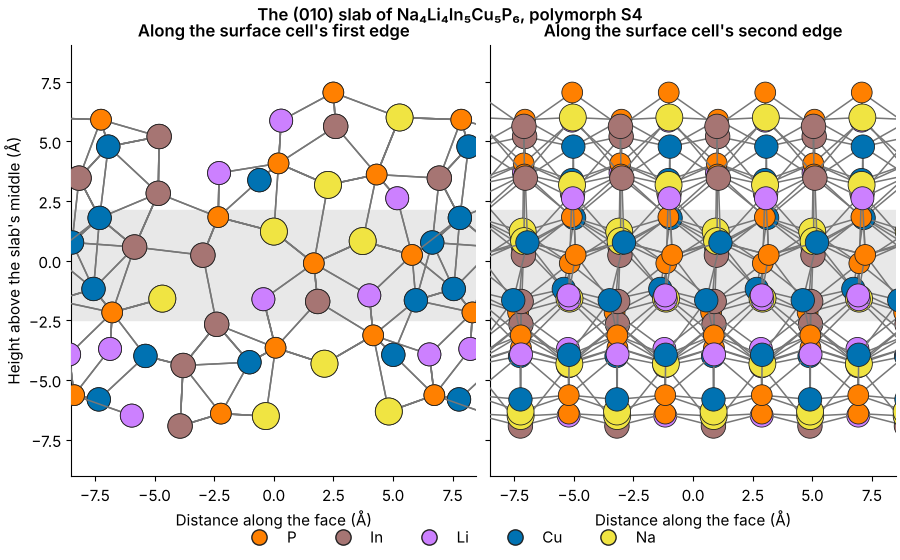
The (010) slab at its lowest point in DFT, seen edge on from two directions, with vacuum above and below. The grey band spans the atoms that were held where the crystal has them.

To test the thickness, the same cut is relaxed in PET-MAD with more repeats and a deeper skin of free atoms, in the cut's own symmetry. It returned:

| Atoms | Thickness (Å) | Energy (eV) | Crystal's energy per atom (eV) | γ (J/m²) |
| --- | --- | --- | --- | --- |
| 48 | 14.24 | −188.9456 | −4.068090 | 0.8288 |
| 96 | 28.66 | −384.5554 | −4.068090 | 0.7840 |
| 144 | 43.08 | −579.8609 | −4.068090 | 0.7791 |

Once relaxed it has P outermost on top and In, Na, Li and P below. The atom that moved most is Cu 29, by 1.08 Å. The atoms are numbered in the order of VASP's output. In the table x and y lie in the face and z is the height above the slab's middle, all in Å. The move is from the atom's place in the crystal, and a positive outward move is away from the middle. Neighbours are counted out to the bonds' cutoffs.

| Atom | x | y | z | Move | Outward | Neighbours in the crystal, as cut and relaxed |
| --- | --- | --- | --- | --- | --- | --- |
| Li 1 | 4.006 | 1.951 | −6.497 | 0.774 | −0.523 | 3, 1, 1 |
| Li 2 | 1.978 | 14.427 | −3.932 | 0.171 | −0.171 | 4, 4, 4 |
| Li 3 | 4.038 | 1.040 | −3.702 | 0.157 | −0.156 | 3, 3, 3 |
| Li 4 | 3.991 | 7.468 | −1.619 | held |  | 3, 3, 3 |
| Li 5 | 4.024 | 11.909 | −1.458 | held |  | 4, 4, 4 |
| Li 6 | 3.849 | 13.078 | 2.615 | 0.052 | −0.016 | 3, 3, 3 |
| Li 7 | 1.839 | 5.610 | 3.673 | 0.170 | +0.170 | 3, 3, 3 |
| Li 8 | 3.878 | 8.214 | 5.870 | 0.341 | +0.016 | 4, 3, 3 |
| Na 9 | 1.983 | 7.571 | −6.518 | 0.652 | +0.164 | 5, 3, 3 |
| Na 10 | 1.996 | 12.727 | −6.325 | 0.749 | +0.302 | 5, 3, 3 |
| Na 11 | 3.992 | 10.030 | −4.321 | 0.054 | −0.024 | 5, 4, 4 |
| Na 12 | 3.974 | 3.231 | −1.593 | held |  | 2, 2, 2 |
| Na 13 | 1.847 | 11.631 | 0.819 | held |  | 5, 5, 5 |
| Na 14 | 1.899 | 7.908 | 1.218 | held |  | 5, 5, 5 |
| Na 15 | 3.879 | 10.177 | 3.175 | 0.191 | +0.175 | 5, 5, 5 |
| Na 16 | 3.852 | 13.179 | 6.001 | 0.172 | +0.162 | 6, 5, 5 |
| P 17 | 4.007 | 5.686 | −6.414 | 0.479 | +0.037 | 7, 6, 6 |
| P 18 | 4.025 | 14.635 | −5.640 | 0.338 | +0.019 | 10, 9, 9 |
| P 19 | 1.972 | 7.978 | −3.653 | 0.125 | +0.112 | 9, 9, 9 |
| P 20 | 1.985 | 12.073 | −3.133 | 0.097 | +0.083 | 10, 10, 10 |
| P 21 | 2.080 | 1.129 | −2.172 | held |  | 10, 10, 10 |
| P 22 | 3.974 | 9.581 | −0.111 | held |  | 9, 9, 9 |
| P 23 | 3.734 | 13.701 | 0.239 | held |  | 9, 9, 9 |
| P 24 | 3.880 | 5.575 | 1.826 | held |  | 8, 8, 8 |
| P 25 | 1.833 | 12.217 | 3.610 | 0.096 | −0.064 | 9, 9, 9 |
| P 26 | 1.855 | 8.103 | 4.077 | 0.077 | −0.066 | 9, 9, 9 |
| P 27 | 1.791 | 0.660 | 5.909 | 0.081 | +0.058 | 9, 6, 6 |
| P 28 | 3.872 | 10.401 | 7.049 | 0.159 | −0.072 | 9, 4, 4 |
| Cu 29 | 2.005 | 15.669 | −5.818 | 1.083 | −0.710 | 3, 2, 3 |
| Cu 30 | 3.999 | 6.884 | −4.260 | 0.088 | +0.087 | 6, 6, 6 |
| Cu 31 | 4.006 | 12.916 | −3.947 | 0.135 | +0.123 | 4, 4, 4 |
| Cu 32 | 2.000 | 2.523 | −3.996 | 0.438 | +0.318 | 4, 4, 4 |
| Cu 33 | 2.304 | 13.863 | −1.663 | held |  | 7, 7, 7 |
| Cu 34 | 0.161 | 0.346 | −1.188 | held |  | 8, 8, 8 |
| Cu 35 | 1.710 | 14.549 | 0.762 | held |  | 8, 8, 8 |
| Cu 36 | 3.779 | 0.602 | 1.791 | held |  | 10, 10, 10 |
| Cu 37 | 3.880 | 7.299 | 3.374 | 0.032 | −0.007 | 3, 3, 3 |
| Cu 38 | 3.810 | 0.965 | 4.780 | 0.148 | +0.120 | 8, 8, 8 |
| In 39 | 1.987 | 3.975 | −6.933 | 0.767 | −0.188 | 5, 4, 4 |
| In 40 | 4.014 | 4.104 | −4.396 | 0.377 | −0.365 | 8, 8, 8 |
| In 41 | 1.966 | 5.510 | −2.671 | 0.088 | −0.031 | 7, 7, 6 |
| In 42 | 1.966 | 9.744 | −1.713 | held |  | 4, 4, 4 |
| In 43 | 1.863 | 4.932 | 0.228 | held |  | 4, 4, 4 |
| In 44 | 1.849 | 2.068 | 0.571 | held |  | 8, 8, 8 |
| In 45 | 3.847 | 3.060 | 2.823 | 0.038 | 0.000 | 7, 7, 7 |
| In 46 | 1.798 | 14.844 | 3.459 | 0.047 | +0.038 | 7, 7, 7 |
| In 47 | 1.809 | 3.098 | 5.204 | 0.199 | +0.189 | 6, 5, 5 |
| In 48 | 1.849 | 10.500 | 5.629 | 0.198 | +0.102 | 4, 4, 4 |

These are the cut slab's bonds that have an atom within 2 Å of the outermost ones, with the same pairs of atoms after relaxing.

| Bond | Count | Mean and range as cut (Å) | Relaxed (Å) |
| --- | --- | --- | --- |
| Cu–In | 2 | 2.945 (2.93 to 2.96) | 2.971 (2.96 to 2.99) |
| Cu–P | 6 | 2.323 (2.28 to 2.38) | 2.352 (2.28 to 2.47) |
| In–In | 4 | 3.086 (2.98 to 3.19) | 3.186 (3.12 to 3.25) |
| In–P | 9 | 2.611 (2.58 to 2.69) | 2.619 (2.47 to 2.86) |
| Li–P | 7 | 2.606 (2.53 to 2.70) | 2.605 (2.46 to 2.71) |
| Na–P | 11 | 3.071 (2.83 to 3.28) | 3.046 (2.77 to 3.29) |

The surface stress f is the face's pull on the crystal along it. VASP printed these stresses for the slab's lowest point and then for the crystal, where a negative one is tension. x and y are those of the coordinates above, in which the surface cell's edges are (4.046, 0.000) and (0.025, 15.103) Å.

```
  Direction    XX          YY          ZZ          XY          YZ          ZX
  in kB      -1.09108    -4.17257    -1.61957    -0.01500    -0.03988     0.30333

  Direction    XX          YY          ZZ          XY          YZ          ZX
  in kB      -4.02026    -3.51493    -3.23919    -0.10032    -0.22208    -0.04669
```

With the slab's cell of 1776.1 Å³, and the 881.4 Å³ that its atoms fill in the crystal, f = −0.01 (σ_slab V_slab − σ_crystal V_crystal)/2A in N/m. So f_xx = −0.01 × (−1.091 × 1776.1 − (−4.020) × 881.4)/(2 × 61.12) = −0.13 N/m, and likewise f_yy = 0.35 and f_xy = −0.01. Its principal values are −0.13 and 0.35 N/m. A positive value means that the face would shrink, and each is the mean of the slab's two sides.

At point 1, one step from the lowest, the slab's stress was:

```
  Direction    XX          YY          ZZ          XY          YZ          ZX
  in kB       0.61858    -3.20178     0.63072    -0.02934    -0.32802     0.16506
```

That step changes a principal value by at most 0.25 N/m.

The error bar of this face's principal stresses, in N/m, is 0.248 for the last step and 0.036 for the mesh, as tested on (0 1 −1), which combine as √(0.248² + 0.036²) = 0.251. It leaves out the thickness and the held atoms.

By Tersoff and Hamann's rule, an STM's current follows the density of the states between the Fermi level and the bias, at the tip. The tip is set to follow the density that those states have on average 2.5 Å above the outermost atom, or 8 times their largest near 5 Å if that is more. From VASP's partial densities the program returned:

| States | Window on the slab's zero (eV) | Levels in it | Density followed (e/Å³) | Lowest and highest tip (Å) | Corrugation (Å) |
| --- | --- | --- | --- | --- | --- |
| filled | −0.35 to 0.15 | 46 | 1.19e−04 | 0.12 and 3.19 | 3.07 |
| empty | 0.15 to 0.65 | 19 | 1.60e−05 | −0.15 and 3.25 | 3.40 |

The tip is kept between −2.0 and 5 Å. An image that rests on few levels depends on the k-mesh.

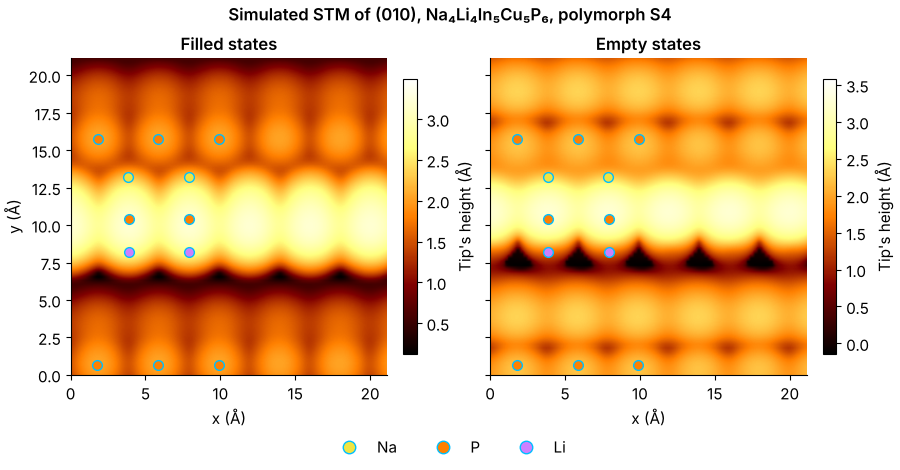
The (010) slab's upper side in a simulated constant-current STM, from its filled and empty states within 0.5 eV of the Fermi level. Heights are from the outermost atom, and the atoms within 1.2 Å of that are marked in the left half.

#### The (001) face

The slab has 48 atoms in 1 repeat of the crystal, and as cut is 14.4 Å thick between its outermost atoms, with 14.8 Å of vacuum. Its surface cell is 4.046 by 14.422 Å at 90.6°, with an area of 58.36 Å², and its k-mesh is 8×3×1. The cut breaks 2 Cu–In bonds, 6 In–In bonds and 2 In–P bonds in each surface cell. For speed the projectors are applied in real space, here and in the crystal's run. Its two sides differ, so a dipole correction is applied, and the energy is the mean of the two. The 18 atoms nearest the middle are held.

The crystal itself is calculated first, in a cell with the same surface vectors and a 8×3×3 mesh, so that errors of the mesh cancel. VASP printed:

```
  FREE ENERGIE OF THE ION-ELECTRON SYSTEM (eV)
  ---------------------------------------------------
  free  energy   TOTEN  =      -511.47561398 eV

  energy  without entropy=     -511.45351055  energy(sigma->0) =     -511.46456227

 POSITION                                       TOTAL-FORCE (eV/Angst)
 -----------------------------------------------------------------------------------
      1.96797      2.93438      3.31063         0.004999      0.011993      0.012348
      3.94181      2.03868     10.98397         0.006286      0.001934     -0.005050
      3.94356      6.81890      7.49738        -0.000863      0.019594     -0.008760
      3.98163      5.29249      1.04614         0.006215     -0.016383      0.005735
      1.93063      9.73110      9.56907        -0.021602      0.006679     -0.004128
     -0.07153     12.36765     12.09187        -0.004000     -0.016087      0.005461
     -0.08055     12.23979      1.42897        -0.012561     -0.005976      0.023463
     -0.04494      9.98040      7.83609         0.011980      0.004056     -0.007142
      3.96653      2.39882     13.91301         0.001240      0.000654      0.002430
      1.93882      0.22214     12.37659         0.005809      0.024575     -0.001556
      2.01495      0.65629      0.99728         0.003888     -0.003047      0.008405
      3.94607      5.24684     10.78617         0.004680     -0.007856     -0.005412
     -0.10500      9.47408     14.01064         0.002685      0.000389      0.018687
      1.92678      7.80260     11.94506         0.000961      0.001618      0.002243
      1.94948      7.50694      0.67990         0.005740      0.013025      0.000707
     -0.09762     12.25217      5.66612        -0.004076     -0.016128     -0.008450
      3.68413     14.07008     10.30499         0.005919      0.073128     -0.102174
      1.92436      3.07907     11.87125         0.001756     -0.013607      0.012875
      3.95656      6.51984     13.76857         0.000155      0.000927     -0.006056
      1.96927      3.58186      0.85174         0.004979     -0.006350     -0.000199
      3.99589      1.25721      3.33215        -0.005279      0.019538      0.030333
      1.91553      5.26801      8.20418         0.005946     -0.011905     -0.011875
     -0.09194      8.21161      9.68909        -0.001843      0.015265      0.023709
      1.92537     10.77632     11.97215         0.004220      0.005863     -0.010189
     -0.12222     13.70764     14.42338        -0.000354      0.002961     -0.027070
      1.93930     10.31957      0.96668        -0.003722     -0.001592     -0.001011
     -0.07182      7.47723      2.71855        -0.004727     -0.005193      0.010406
      2.05579     11.66655      7.76557        -0.001396      0.013866     -0.003080
      3.93320      4.07701      7.86620         0.000875     -0.013519      0.020297
      1.92895      7.30719      9.13295        -0.000811     -0.023749     -0.021648
      3.99475      2.81819      1.64398         0.001667      0.009473      0.007017
      3.89490      1.20701      8.30565        -0.005616      0.000746      0.036252
      0.13659     12.64806      8.55209        -0.009395      0.002231     -0.009937
      2.25442     12.16882     10.13713        -0.011186     -0.008377      0.019114
      1.80115      0.17400      9.45851         0.003647     -0.038257      0.040609
     -0.09957     10.00383     11.13339        -0.004099     -0.007049     -0.002077
     -0.08327      9.68345      1.99523         0.000103     -0.016039     -0.027162
      1.96115     10.16633      6.06663        -0.000099     -0.043520     -0.030796
      1.89600      2.83411      9.19846        -0.001292      0.011352      0.006632
      1.93445      4.92586     13.69137         0.000759     -0.005221     -0.004309
      1.96566     -0.00833      6.83503         0.003378     -0.021011      0.014520
      1.92956      4.43864      5.75686         0.004158     -0.041572     -0.005629
      3.95672      2.24660      5.81308        -0.000302      0.101493     -0.075224
      1.83853     14.07878      3.97071        -0.004646      0.004546     -0.032552
      1.91624     12.10594     14.25565        -0.001040      0.000356      0.014439
     -0.06553      9.08665      4.87523         0.008368     -0.008195      0.034852
      1.93034     11.15069      3.46538         0.006532     -0.020443      0.050300
      1.95375      6.72926      4.16141        -0.008038      0.004813      0.010653
 -----------------------------------------------------------------------------------
    total drift:                                0.009811     -0.052679      0.068050
```

Its 48 atoms have −511.4646 eV, or −10.65551 eV each, and its largest force is 0.126 eV/Å. Those leftover forces are taken off the slab's, and the work that they do is added back to its energy, so that only the face moves the atoms.

The slab's point 1:

```
       N       E                     dE             d eps       ncg     rms          rms(c)
DAV:   1    -0.517478337647E+03   -0.51748E+03   -0.91598E+01 11955   0.405E+01    0.148E+01
DAV:   2    -0.533911800992E+03   -0.16433E+02   -0.36449E+02 11685   0.691E+01    0.237E+01
DAV:   3    -0.505664540531E+03    0.28247E+02   -0.15213E+02 12675   0.363E+01    0.836E+00
DAV:   4    -0.506018161714E+03   -0.35362E+00   -0.29532E+00 12810   0.913E+00    0.589E+00
DAV:   5    -0.505646814177E+03    0.37135E+00   -0.85343E-01 13260   0.680E+00    0.430E+00
DAV:   6    -0.505615888111E+03    0.30926E-01   -0.47233E-01 12270   0.530E+00    0.391E+00
DAV:   7    -0.505601282905E+03    0.14605E-01   -0.24381E-01 13260   0.288E+00    0.312E+00
DAV:   8    -0.505596375555E+03    0.49074E-02   -0.17234E-01 12090   0.391E+00    0.129E+00
DAV:   9    -0.505605688672E+03   -0.93131E-02   -0.18121E-01 12450   0.302E+00    0.120E+00
DAV:  10    -0.505599818977E+03    0.58697E-02   -0.27829E-02 12270   0.115E+00    0.696E-01
DAV:  11    -0.505599888202E+03   -0.69224E-04   -0.10025E-02 13005   0.698E-01    0.449E-01
DAV:  12    -0.505601197927E+03   -0.13097E-02   -0.54784E-03 12345   0.663E-01    0.357E-01
DAV:  13    -0.505602292646E+03   -0.10947E-02   -0.23728E-03 12450   0.491E-01    0.209E-01
DAV:  14    -0.505603072377E+03   -0.77973E-03   -0.13212E-03 10500   0.306E-01    0.184E-01
DAV:  15    -0.505603433333E+03   -0.36096E-03   -0.77223E-04 10050   0.187E-01    0.982E-02
DAV:  16    -0.505603732555E+03   -0.29922E-03   -0.23052E-04 10245   0.136E-01    0.747E-02
DAV:  17    -0.505604196862E+03   -0.46431E-03   -0.24978E-04  9225   0.104E-01    0.749E-02
DAV:  18    -0.505604778176E+03   -0.58131E-03   -0.45774E-04  8610   0.123E-01    0.226E-02
DAV:  19    -0.505605078783E+03   -0.30061E-03   -0.19237E-04  8925   0.702E-02    0.230E-02
DAV:  20    -0.505605375929E+03   -0.29715E-03   -0.25627E-04  8565   0.953E-02    0.313E-02
DAV:  21    -0.505605603056E+03   -0.22713E-03   -0.26017E-04  9315   0.649E-02    0.225E-02
DAV:  22    -0.505605726476E+03   -0.12342E-03   -0.10231E-04  7050   0.542E-02    0.216E-02
DAV:  23    -0.505605745032E+03   -0.18556E-04   -0.18062E-04  7950   0.504E-02    0.138E-02
DAV:  24    -0.505605825279E+03   -0.80248E-04   -0.23970E-05  6465   0.455E-02    0.941E-03
DAV:  25    -0.505605865609E+03   -0.40329E-04   -0.38016E-05  6330   0.320E-02    0.616E-03
DAV:  26    -0.505605931401E+03   -0.65792E-04   -0.22206E-05  6480   0.370E-02    0.656E-03
DAV:  27    -0.505606007018E+03   -0.75618E-04   -0.24526E-05  6375   0.383E-02    0.781E-03
DAV:  28    -0.505606049988E+03   -0.42970E-04   -0.16398E-05  6270   0.316E-02    0.904E-03
DAV:  29    -0.505606067881E+03   -0.17893E-04   -0.50175E-06  5610   0.288E-02    0.620E-03
DAV:  30    -0.505606097103E+03   -0.29222E-04   -0.62925E-06  5790   0.254E-02    0.329E-03
DAV:  31    -0.505606120560E+03   -0.23457E-04   -0.35087E-06  5580   0.250E-02    0.259E-03
DAV:  32    -0.505606136982E+03   -0.16421E-04   -0.36594E-06  5760   0.218E-02    0.223E-03
DAV:  33    -0.505606151120E+03   -0.14139E-04   -0.44204E-06  5775   0.198E-02
   1 F= -.50560615E+03 E0= -.50557518E+03  d E =-.619329E-01

  FREE ENERGIE OF THE ION-ELECTRON SYSTEM (eV)
  ---------------------------------------------------
  free  energy   TOTEN  =      -505.60615112 eV

  energy  without entropy=     -505.54421825  energy(sigma->0) =     -505.57518469

 dipolmoment           0.000000      0.000000      0.244408 electrons x Angstroem

 POSITION                                       TOTAL-FORCE (eV/Angst)
 -----------------------------------------------------------------------------------
      3.93827      6.62717     10.32736         0.011693     -0.002884     -0.114370
     -0.07931     10.29614     10.68361        -0.006330      0.039910     -0.036428
      1.93063      9.73110     12.10384        -0.034108     -0.102153      0.059776
      3.94181      2.03868     13.51875        -0.026568      0.124746      0.109061
     -0.07153     12.36765     14.62665        -0.025330      0.077242      0.037835
      3.95560      5.30485     18.60613        -0.012780      0.073074      0.059631
     -0.11493     12.04168     19.10689        -0.002188      0.032636      0.014256
      1.96103      2.78717     21.07150        -0.006698      0.097272      0.114490
     -0.08542     12.02018      8.02260        -0.007209     -0.020473     -0.071065
      3.94607      5.24684     13.32094        -0.000628     -0.032631      0.096440
      1.92678      7.80260     14.47983         0.000557     -0.054627      0.001913
      1.93882      0.22214     14.91136        -0.006361     -0.004069      0.046906
      3.96653      2.39882     16.44779         0.010040     -0.074028      0.050052
      3.94146      9.47408     16.54542        -0.003688      0.067226     -0.066620
      1.92077      7.47218     18.27979        -0.001214      0.001950      0.009267
      1.98148      0.58784     18.77774         0.003923     -0.048247     -0.049870
      1.96762     11.79843     10.30776        -0.029270     -0.103799      0.079050
      1.90445      5.24123     10.56228         0.004144     -0.004985     -0.047760
      3.95453      8.21161     12.22387        -0.028847      0.172092      0.172661
      3.68413     14.07008     12.83977         0.054887      0.030687      0.212129
      1.92436      3.07907     14.40602        -0.008060      0.066648     -0.175732
      1.92537     10.77632     14.50693         0.019029     -0.083787     -0.259529
      3.95656      6.51984     16.30334         0.002745     -0.020212     -0.300899
     -0.12222     13.70764     16.95816         0.020466     -0.170401     -0.142528
      1.95497      3.59847     18.48884        -0.006631     -0.268651      0.228440
      1.90823     10.32973     18.69105         0.002797      0.115394      0.000377
      3.94184      7.32135     20.34782         0.006063      0.143837      0.109724
      3.98674      1.20825     20.86971         0.000814      0.046795     -0.064132
      1.93401      9.97224      9.02294        -0.004981      0.004093     -0.170285
      3.91642      4.06282     10.54046         0.010613      0.014985     -0.083993
      3.86799      1.20328     10.95862         0.010256     -0.057975     -0.051194
     -0.01614     12.93530     10.85641        -0.001083     -0.042081     -0.057944
      1.92629      7.28358     11.62846        -0.003041     -0.070953      0.036507
      1.80305      0.12830     11.96025         0.042912      0.049035      0.008492
      2.25442     12.16882     12.67191         0.046934      0.030762     -0.070372
      3.94690     10.00383     13.66816        -0.011659     -0.036625     -0.058295
      3.98178      2.81477     19.28332        -0.008524      0.174913     -0.110290
      3.93135      9.41310     19.36338         0.007892     -0.057202      0.033230
      3.95442      8.59763      8.17975         0.000209      0.017540      0.192120
      1.91698      6.32189      8.00878         0.013520     -0.140731     -0.117386
      0.04972      2.30491      8.45015        -0.003898      0.054821     -0.079737
      2.03300      0.00319      9.17950        -0.033571      0.186107      0.117492
      1.88258      2.80145     11.68561         0.016070     -0.154425      0.101971
      1.93445      4.92586     16.22615        -0.004907      0.104810     -0.247052
      1.91624     12.10594     16.79042        -0.017773      0.008089      0.306738
      1.91854      9.17090     21.56361        -0.003510      0.020035      0.036510
      1.82117     14.25066     22.00281         0.003733     -0.081231      0.038335
      1.91615      5.70037     21.20892         0.009565     -0.122531      0.102075
 -----------------------------------------------------------------------------------
    total drift:                               -0.054269     -0.095062     -0.037047
```

The slab's point 2, which is its lowest:

```
       N       E                     dE             d eps       ncg     rms          rms(c)
DAV:   1    -0.471032699797E+03   -0.47103E+03   -0.40740E+03 10815   0.455E+02    0.540E+01
DAV:   2    -0.502696304991E+03   -0.31664E+02   -0.31669E+02 12945   0.106E+02    0.150E+01
DAV:   3    -0.505334928132E+03   -0.26386E+01   -0.28348E+01 12945   0.295E+01    0.109E+01
DAV:   4    -0.505679646561E+03   -0.34472E+00   -0.34587E+00 13140   0.102E+01    0.874E+00
DAV:   5    -0.505713406713E+03   -0.33760E-01   -0.49240E-01 13260   0.422E+00    0.723E+00
DAV:   6    -0.505717193978E+03   -0.37873E-02   -0.80505E-02 13245   0.193E+00    0.660E+00
DAV:   7    -0.505712317239E+03    0.48767E-02   -0.52983E-02 12435   0.318E+00    0.415E+00
DAV:   8    -0.505718302126E+03   -0.59849E-02   -0.45203E-02 12930   0.237E+00    0.207E+00
DAV:   9    -0.505719155637E+03   -0.85351E-03   -0.99788E-03 12705   0.763E-01    0.174E+00
DAV:  10    -0.505719013188E+03    0.14245E-03   -0.19968E-03 12060   0.394E-01    0.138E+00
DAV:  11    -0.505718927732E+03    0.85456E-04   -0.24286E-03 11670   0.562E-01    0.740E-01
DAV:  12    -0.505719173547E+03   -0.24581E-03   -0.16064E-03 11880   0.358E-01    0.199E-01
DAV:  13    -0.505719340614E+03   -0.16707E-03   -0.36862E-04 12105   0.134E-01    0.142E-01
DAV:  14    -0.505719441137E+03   -0.10052E-03   -0.40870E-05  7230   0.699E-02    0.121E-01
DAV:  15    -0.505719662943E+03   -0.22181E-03   -0.17827E-04 10440   0.122E-01    0.818E-02
DAV:  16    -0.505719699556E+03   -0.36613E-04   -0.20022E-05  6330   0.629E-02    0.522E-02
DAV:  17    -0.505719753287E+03   -0.53731E-04   -0.15929E-05  5955   0.463E-02    0.161E-02
DAV:  18    -0.505719801667E+03   -0.48380E-04   -0.12514E-05  6060   0.491E-02    0.173E-02
DAV:  19    -0.505719823832E+03   -0.22165E-04   -0.61014E-06  5430   0.396E-02    0.116E-02
DAV:  20    -0.505719860256E+03   -0.36424E-04   -0.79755E-06  5805   0.294E-02    0.389E-03
DAV:  21    -0.505719923206E+03   -0.62950E-04   -0.87858E-06  5865   0.384E-02    0.106E-02
DAV:  22    -0.505719973366E+03   -0.50161E-04   -0.11857E-05  6120   0.257E-02    0.118E-02
DAV:  23    -0.505719998656E+03   -0.25290E-04   -0.48829E-06  5730   0.294E-02    0.480E-03
DAV:  24    -0.505720029848E+03   -0.31192E-04   -0.94135E-06  5940   0.373E-02    0.882E-03
DAV:  25    -0.505720038624E+03   -0.87754E-05   -0.38697E-06  5520   0.242E-02
   1 F= -.50572004E+03 E0= -.50569624E+03  d E =-.475911E-01

  FREE ENERGIE OF THE ION-ELECTRON SYSTEM (eV)
  ---------------------------------------------------
  free  energy   TOTEN  =      -505.72003862 eV

  energy  without entropy=     -505.67244754  energy(sigma->0) =     -505.69624308

 dipolmoment           0.000000      0.000000      0.239104 electrons x Angstroem

 POSITION                                       TOTAL-FORCE (eV/Angst)
 -----------------------------------------------------------------------------------
      3.94457      6.55689     10.32096        -0.021398      0.012867      0.017757
     -0.09809     10.37568     10.69050         0.000395      0.018556      0.011519
      1.93063      9.73110     12.10384        -0.064052     -0.159250     -0.000348
      3.94181      2.03868     13.51875        -0.018913      0.107081      0.116203
     -0.07153     12.36765     14.62665        -0.024640      0.070303      0.048371
      3.94185      5.36700     18.67955         0.023275     -0.009658      0.022715
     -0.10788     12.09687     19.12174        -0.013157      0.012516      0.041790
      1.95052      2.82054     21.14990         0.006680      0.000531      0.011973
      3.92419     12.07175      7.99404        -0.002623     -0.008534     -0.007053
      3.94607      5.24684     13.32094         0.000491     -0.051454      0.065840
      1.92678      7.80260     14.47983         0.000553     -0.052674      0.008331
      1.93882      0.22214     14.91136        -0.006869     -0.004270      0.057801
      3.96653      2.39882     16.44779         0.007581     -0.059002      0.063538
      3.94146      9.47408     16.54542        -0.004601      0.072899      0.002316
      1.91671      7.49497     18.34226         0.010459      0.042184      0.001090
      1.98212      0.59306     18.73556         0.000704     -0.001578      0.006418
      1.93467     11.82786     10.30315         0.015368      0.001646      0.032359
      1.91154      5.20897     10.57115         0.014138      0.010924     -0.044061
      3.95453      8.21161     12.22387        -0.023091      0.101840     -0.004474
      3.68413     14.07008     12.83977         0.087178      0.031019      0.158560
      1.92436      3.07907     14.40602        -0.003591      0.051531     -0.112399
      1.92537     10.77632     14.50693         0.019210     -0.068930     -0.260241
      3.95656      6.51984     16.30334        -0.004606     -0.010175     -0.156742
     -0.12222     13.70764     16.95816         0.020149     -0.134957     -0.212625
      1.94422      3.58722     18.52733         0.007432     -0.013033      0.019798
      1.91181     10.37384     18.71960         0.001940      0.027215     -0.029975
      3.94700      7.39892     20.46831        -0.004273      0.084224     -0.015034
      3.98623      1.19977     20.83831        -0.006191      0.049933     -0.003114
      1.91280     10.04181      8.96463        -0.006843     -0.038722      0.014481
      3.92606      4.02806     10.50151        -0.000154     -0.032371      0.052181
      3.88029      1.20356     10.92672        -0.009072      0.000469      0.004479
     -0.05289     12.98057     10.81384        -0.013899      0.012539     -0.009938
      1.92779      7.25290     11.64523        -0.002080     -0.028893     -0.021682
      1.80700      0.13798     11.97066         0.007728     -0.033724      0.025088
      2.25442     12.16882     12.67191         0.062583      0.043834     -0.093207
      3.94690     10.00383     13.66816        -0.012189     -0.036796     -0.067695
      3.96923      2.85256     19.28087         0.001949      0.015933      0.001223
      3.93542      9.45128     19.40570         0.002626     -0.046563      0.031869
      3.93721      8.53929      8.37975         0.006496     -0.060939     -0.102857
      1.91744      6.12189      7.92603        -0.003785     -0.002575      0.039253
      4.01672      2.34439      8.37810        -0.015831      0.077663     -0.061567
      1.96176      0.13089      9.22024         0.002449     -0.028637      0.027245
      1.89237      2.78377     11.70091        -0.005472      0.024466      0.013640
      1.93445      4.92586     16.22615        -0.010563      0.082714     -0.064173
      1.91624     12.10594     16.79042        -0.012462      0.010060      0.320395
      1.91906      9.28790     21.62550         0.001576     -0.019412     -0.008298
      1.82498     14.18772     21.91726        -0.005291     -0.006803      0.004014
      1.92568      5.74999     21.32994        -0.005314     -0.053994      0.055233
 -----------------------------------------------------------------------------------
    total drift:                               -0.047630     -0.041338     -0.016146
```

The whole job in r²SCAN+rVV10, with the crystal's run, took 57 minutes on a machine with 60 CPU cores. For each point the relaxation's driver returned the following. Its force is the largest on a free atom, after the crystal's are taken off.

| Point | Energy (eV) | Work added back (eV) | Largest force (eV/Å) | Surface energy (J/m²) | Expected further fall (J/m²) | Electronic cycles |
| --- | --- | --- | --- | --- | --- | --- |
| 1 | −505.5752 | 0.0120 | 0.348 | 0.8101 | 0.0171 | 33 |
| 2 | −505.6962 | 0.0137 | 0.115 | 0.7937 | 0.0013 | 25 |

At the lowest point, γ = (E_slab + W − N e_crystal)/2A = (−505.6962 + (0.0137) − 48 × (−10.65551))/(2 × 58.36) = 0.04954 eV/Å², or 0.794 J/m². PET-MAD gave 0.783. The largest force on a held atom is 0.32 eV/Å. The relaxation ends here, since a further step is expected to gain under 0.004 J/m².

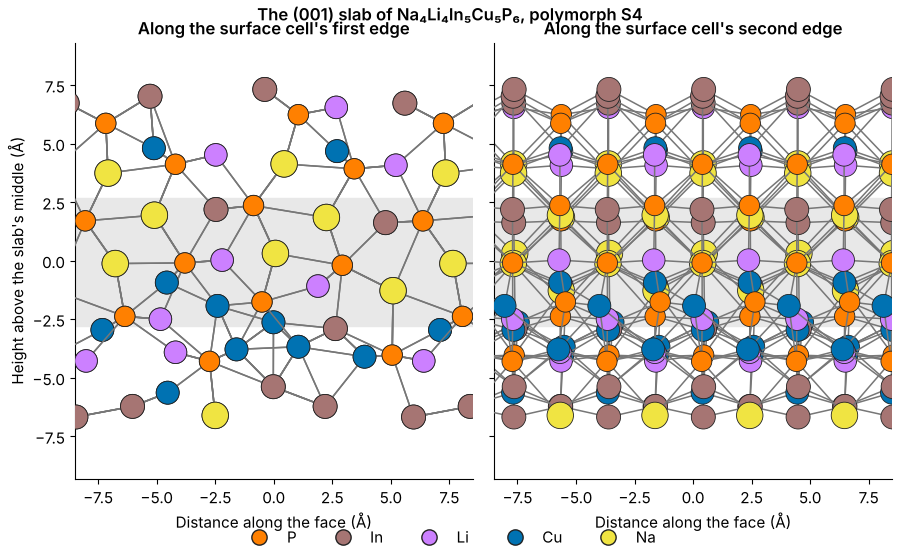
The (001) slab at its lowest point in DFT, seen edge on from two directions, with vacuum above and below. The grey band spans the atoms that were held where the crystal has them.

To test the thickness, the same cut is relaxed in PET-MAD with more repeats and a deeper skin of free atoms, in the cut's own symmetry. It returned:

| Atoms | Thickness (Å) | Energy (eV) | Crystal's energy per atom (eV) | γ (J/m²) |
| --- | --- | --- | --- | --- |
| 48 | 14.39 | −189.5355 | −4.067444 | 0.7827 |
| 96 | 29.49 | −384.8618 | −4.067444 | 0.7705 |
| 144 | 44.60 | −580.1173 | −4.067444 | 0.7680 |

Once relaxed it has In outermost on top and In and Na below. The atom that moved most is In 46, by 1.89 Å. The atoms are numbered in the order of VASP's output. In the table x and y lie in the face and z is the height above the slab's middle, all in Å. The move is from the atom's place in the crystal, and a positive outward move is away from the middle. Neighbours are counted out to the bonds' cutoffs.

| Atom | x | y | z | Move | Outward | Neighbours in the crystal, as cut and relaxed |
| --- | --- | --- | --- | --- | --- | --- |
| Li 1 | 3.945 | 6.557 | −4.284 | 0.390 | −0.289 | 3, 3, 3 |
| Li 2 | −0.098 | 10.376 | −3.914 | 0.511 | −0.320 | 3, 3, 3 |
| Li 3 | 1.931 | 9.731 | −2.501 | held |  | 4, 4, 4 |
| Li 4 | 3.942 | 2.039 | −1.086 | held |  | 3, 3, 3 |
| Li 5 | −0.072 | 12.368 | 0.022 | held |  | 4, 4, 4 |
| Li 6 | 3.942 | 5.367 | 4.075 | 0.122 | −0.005 | 4, 4, 4 |
| Li 7 | −0.108 | 12.097 | 4.517 | 0.111 | +0.055 | 3, 3, 3 |
| Li 8 | 1.951 | 2.821 | 6.545 | 0.212 | +0.201 | 3, 3, 3 |
| Na 9 | −0.122 | 12.072 | −6.611 | 0.276 | +0.207 | 2, 2, 2 |
| Na 10 | 3.946 | 5.247 | −1.284 | held |  | 6, 6, 6 |
| Na 11 | 1.927 | 7.803 | −0.125 | held |  | 5, 5, 5 |
| Na 12 | 1.939 | 0.222 | 0.307 | held |  | 5, 5, 5 |
| Na 13 | 3.967 | 2.399 | 1.843 | held |  | 5, 5, 5 |
| Na 14 | 3.941 | 9.474 | 1.941 | held |  | 5, 5, 5 |
| Na 15 | 1.917 | 7.495 | 3.738 | 0.043 | +0.024 | 5, 5, 5 |
| Na 16 | 1.982 | 0.593 | 4.131 | 0.102 | +0.100 | 5, 5, 5 |
| P 17 | 1.935 | 11.828 | −4.302 | 0.202 | −0.003 | 10, 10, 10 |
| P 18 | 1.912 | 5.209 | −4.034 | 0.178 | +0.168 | 9, 9, 9 |
| P 19 | 3.955 | 8.212 | −2.381 | held |  | 10, 10, 10 |
| P 20 | 3.684 | 14.070 | −1.765 | held |  | 9, 9, 9 |
| P 21 | 1.924 | 3.079 | −0.199 | held |  | 9, 9, 9 |
| P 22 | 1.925 | 10.776 | −0.098 | held |  | 10, 10, 10 |
| P 23 | 3.957 | 6.520 | 1.699 | held |  | 9, 9, 9 |
| P 24 | −0.122 | 13.708 | 2.353 | held |  | 9, 9, 9 |
| P 25 | 1.944 | 3.587 | 3.923 | 0.064 | +0.038 | 9, 9, 9 |
| P 26 | 1.912 | 10.374 | 4.115 | 0.153 | +0.115 | 9, 9, 9 |
| P 27 | 3.947 | 7.399 | 5.864 | 0.116 | +0.112 | 7, 6, 8 |
| P 28 | 3.986 | 1.200 | 6.234 | 0.133 | −0.132 | 8, 7, 7 |
| Cu 29 | 1.913 | 10.042 | −5.640 | 0.387 | −0.363 | 4, 3, 3 |
| Cu 30 | 3.926 | 4.028 | −4.103 | 0.112 | −0.101 | 8, 8, 6 |
| Cu 31 | 3.880 | 1.204 | −3.678 | 0.088 | −0.086 | 10, 10, 10 |
| Cu 32 | −0.053 | 12.981 | −3.791 | 0.470 | +0.273 | 8, 8, 10 |
| Cu 33 | 1.928 | 7.253 | −2.960 | 0.059 | +0.022 | 3, 3, 3 |
| Cu 34 | 1.807 | 0.138 | −2.634 | 0.043 | +0.023 | 8, 8, 9 |
| Cu 35 | 2.254 | 12.169 | −1.933 | held |  | 7, 7, 7 |
| Cu 36 | 3.947 | 10.004 | −0.937 | held |  | 4, 4, 4 |
| Cu 37 | 3.969 | 2.853 | 4.676 | 0.081 | −0.001 | 3, 3, 3 |
| Cu 38 | 3.935 | 9.451 | 4.801 | 0.294 | −0.228 | 6, 5, 5 |
| In 39 | −0.109 | 8.539 | −6.225 | 1.114 | −0.970 | 8, 2, 4 |
| In 40 | 1.917 | 6.122 | −6.679 | 1.723 | +0.366 | 6, 5, 3 |
| In 41 | 4.017 | 2.344 | −6.227 | 0.119 | −0.030 | 7, 6, 4 |
| In 42 | 1.821 | 14.552 | −5.384 | 0.204 | +0.150 | 8, 7, 8 |
| In 43 | 1.892 | 2.784 | −2.904 | 0.060 | +0.032 | 7, 7, 7 |
| In 44 | 1.934 | 4.926 | 1.621 | held |  | 4, 4, 4 |
| In 45 | 1.916 | 12.106 | 2.186 | held |  | 4, 4, 4 |
| In 46 | 1.919 | 9.288 | 7.021 | 1.890 | +0.522 | 7, 4, 5 |
| In 47 | 1.825 | 14.188 | 7.313 | 0.346 | +0.309 | 4, 3, 2 |
| In 48 | 1.926 | 5.750 | 6.725 | 1.044 | −0.470 | 5, 2, 2 |

These are the cut slab's bonds that have an atom within 2 Å of the outermost ones, with the same pairs of atoms after relaxing.

| Bond | Count | Mean and range as cut (Å) | Relaxed (Å) |
| --- | --- | --- | --- |
| Cu–In | 12 | 2.791 (2.58 to 2.99) | 2.988 (2.59 to 3.89) |
| Cu–P | 3 | 2.297 (2.27 to 2.32) | 2.271 (2.23 to 2.31) |
| In–In | 5 | 3.067 (2.97 to 3.22) | 3.952 (3.09 to 4.91) |
| In–P | 7 | 2.662 (2.58 to 2.91) | 2.820 (2.70 to 3.10) |
| Li–P | 4 | 2.638 (2.54 to 2.75) | 2.665 (2.60 to 2.73) |
| Na–P | 6 | 2.998 (2.87 to 3.17) | 2.999 (2.93 to 3.10) |

The surface stress f is the face's pull on the crystal along it. VASP printed these stresses for the slab's lowest point and then for the crystal, where a negative one is tension. x and y are those of the coordinates above, in which the surface cell's edges are (4.046, 0.000) and (−0.141, 14.421) Å.

```
  Direction    XX          YY          ZZ          XY          YZ          ZX
  in kB      -8.43702    -7.34312    -0.75009    -0.05641     0.57623     0.11469

  Direction    XX          YY          ZZ          XY          YZ          ZX
  in kB      -4.01481    -3.27271    -3.52810    -0.07914     0.21409     0.07220
```

With the slab's cell of 1704.5 Å³, and the 881.4 Å³ that its atoms fill in the crystal, f = −0.01 (σ_slab V_slab − σ_crystal V_crystal)/2A in N/m. So f_xx = −0.01 × (−8.437 × 1704.5 − (−4.015) × 881.4)/(2 × 58.36) = 0.93 N/m, and likewise f_yy = 0.83 and f_xy = 0.00. Its principal values are 0.83 and 0.93 N/m. A positive value means that the face would shrink, and each is the mean of the slab's two sides.

At point 1, one step from the lowest, the slab's stress was:

```
  Direction    XX          YY          ZZ          XY          YZ          ZX
  in kB      -6.93344    -6.27604     1.45979    -0.18054     0.78702     0.10002
```

That step changes a principal value by at most 0.21 N/m.

The error bar of this face's principal stresses, in N/m, is 0.211 for the last step and 0.036 for the mesh, as tested on (0 1 −1), which combine as √(0.211² + 0.036²) = 0.214. It leaves out the thickness and the held atoms.

By Tersoff and Hamann's rule, an STM's current follows the density of the states between the Fermi level and the bias, at the tip. The tip is set to follow the density that those states have on average 2.5 Å above the outermost atom, or 8 times their largest near 5 Å if that is more. From VASP's partial densities the program returned:

| States | Window on the slab's zero (eV) | Levels in it | Density followed (e/Å³) | Lowest and highest tip (Å) | Corrugation (Å) |
| --- | --- | --- | --- | --- | --- |
| filled | −0.24 to 0.26 | 45 | 2.73e−04 | 0.39 and 3.25 | 2.86 |
| empty | 0.26 to 0.76 | 17 | 9.67e−05 | −1.82 and 3.36 | at least 5.18 |

The tip is kept between −2.0 and 5 Å. An image that rests on few levels depends on the k-mesh.

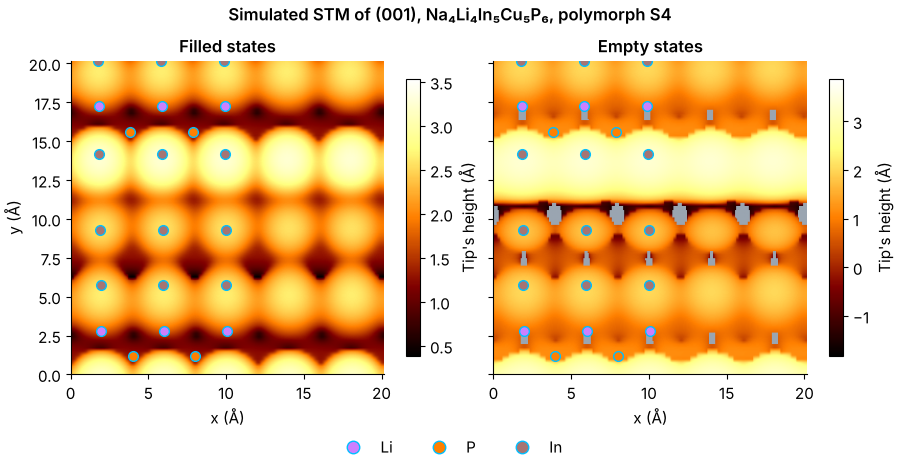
The (001) slab's upper side in a simulated constant-current STM, from its filled and empty states within 0.5 eV of the Fermi level. Heights are from the outermost atom, and the atoms within 1.2 Å of that are marked in the left half. In the grey areas the tip came within 1.5 Å of an atom, or within 0.15 Å of its lowest allowed height, before it reached that current, and gaps of under about 1 Å between such areas are grey too.

### What the slabs give

| Face | DFT (J/m²) | PET-MAD (J/m²) | Ratio | 2γ in DFT (meV/Å²) |
| --- | --- | --- | --- | --- |
| (0 1 −1) | 0.670 | 0.755 | 0.89 | 83.6 |
| (010) | 0.781 | 0.829 | 0.94 | 97.5 |
| (001) | 0.794 | 0.783 | 1.01 | 99.1 |

The errors of (0 1 −1) in J/m² are 0.000 for further relaxation, 0.024 for the thickness and 0.003 for the mesh, which combine as √(0.000² + 0.024² + 0.003²) = 0.024. The errors of (010) in J/m² are 0.000 for further relaxation, 0.050 for the thickness and 0.003 for the mesh, which combine as √(0.000² + 0.050² + 0.003²) = 0.050. The errors of (001) in J/m² are 0.001 for further relaxation, 0.015 for the thickness and 0.003 for the mesh, which combine as √(0.001² + 0.015² + 0.003²) = 0.015. The mesh's was found on (0 1 −1), and is taken for every face. The error bars cover further relaxation, the thickness and the mesh. They don't cover the functional's own error.

The least work that parts the crystal along (0 1 −1) is that of making two faces, 2γ = 1.340 J/m². A real crack takes more.

### Result

Of the 3 faces calculated in r²SCAN+rVV10, the lowest is (0 1 −1) at 0.67 ± 0.02 J/m², with Li outermost on top and Cu and In below. Its cut breaks 2 Cu–P bonds, 1 Cu–Cu bond, 4 Li–P bonds, 1 In–In bond and 4 Na–P bonds in each surface cell. Making two such faces takes 2γ = 1.34 J/m², or 84 meV/Å². Next come (010) at 0.78 ± 0.05 and (001) at 0.79 ± 0.02 J/m². PET-MAD gives 0.75, 0.83 and 0.78 for these. The error bars cover further relaxation, the thickness and the mesh. They don't cover the functional's own error. In PET-MAD the 11 faces run from 0.75 to 1.02 J/m².

By PET-MAD's energies the equilibrium crystal has the most area on (100) (30% of its area), (0 1 −1) (21%) and (001) (15%), with a mean of 0.83 J/m².

### Limits

The faces are clean, in vacuum and at 0 K, and have the crystal's own composition. A rearrangement that one shake missed, a reconstruction in a larger cell, another termination or adsorbed molecules could lower them. The two sides of (0 1 −1) differ, so its energy is their mean. The two sides of (010) differ, so its energy is their mean. The two sides of (001) differ, so its energy is their mean. In PET-MAD an atom moves over 2 Å on (011), (012), (013) and (100), which may be a reaction. DFT didn't check that, and the ranking depends on it.

Further known sources of error: forms, sites, paths or phases that the search missed.

## Adsorption of small molecules on Na₄Li₄In₅Cu₅P₆, polymorph S4

### Set-up

The slabs are cut from polymorph S4, in its state S3, as DFT relaxed it. Its indices are those of the surface energies.

The adsorption energy is E = E_both − E_slab − E_molecule, which is negative where the molecule binds. It bears on how the crystal takes to air, and on its use as a sensor or a catalyst.

The face is (0 1 −1), on its best cut. It is the upper side of the (0 1 −1) slab, whose other side differs and isn't searched. It is in a slab of 96 atoms whose surface cell is 8.09 by 20.85 Å at 89.5°, with one molecule in it. The sites are searched in PET-MAD, an open machine-learned potential trained on r²SCAN, with the D3 dispersion correction added. In each try the molecule is turned at random, lowered at a random place until it touches, and relaxed together with 40 of the slab's atoms. Those over 4 Å under the top are held. Water is also started split, as OH and H. A molecule counts as split if its own bonds have changed. After each try the molecule is taken away and the face relaxed again. If that lies over 0.05 eV under the clean face, the molecule has also set off a change of the face, and E_slab is the changed face's energy. A try doesn't count if it gains over 6 eV, if it only swaps an H with the slab, or if the molecule or a piece of it ends over 4.5 Å from the slab.

### The search

PET-MAD returned −374.6891 eV for the clean slab, and the following for the molecules alone.

| Molecule | Energy (eV) | Bonds (Å) |
| --- | --- | --- |
| H₂O | −15.3019 | O–H 0.96, O–H 0.96 |
| CO₂ | −24.7570 | C–O 1.16, C–O 1.16 |
| CO | −16.0395 | O–C 1.13 |
| NH₃ | −20.7768 | N–H 1.01, N–H 1.01, N–H 1.01 |

#### H₂O

The contacts are the shortest distance from each of the molecule's elements to the slab, and name the molecule's atom first. The height is its mean above the face's outermost atom.

| Started | Ended | Energy (eV) | E_slab (eV) | Adsorption energy (eV) | Its bonds (Å) | Closest contacts (Å) | Height (Å) | Face's largest move (Å) | Counts |
| --- | --- | --- | --- | --- | --- | --- | --- | --- | --- |
| whole | whole | −390.7989 | −374.6891 | −0.808 | O–H 0.96, O–H 0.99 | O–Li 2.01, H–Li 2.20 | 0.89 | 0.33 | yes |
| split | split | −390.7661 | −374.6891 | −0.775 | O–H 0.96 | H–Li 1.74, O–Li 1.80 | 0.69 | 2.48 | yes |
| whole | whole | −390.7305 | −374.6891 | −0.739 | O–H 0.96, O–H 0.99 | O–Li 1.93, H–Li 2.17 | 1.75 | 0.34 | yes |
| whole | whole | −390.7304 | −374.6891 | −0.739 | O–H 0.96, O–H 0.98 | O–Li 1.91, H–Li 2.22 | 1.89 | 0.33 | yes |
| whole | whole | −390.7262 | −374.6891 | −0.735 | O–H 0.97, O–H 0.97 | O–Li 1.97, H–Li 2.46 | 0.90 | 0.31 | yes |
| whole | whole | −390.6974 | −374.6891 | −0.706 | O–H 0.96, O–H 0.97 | O–Li 1.95, H–Li 2.43 | 1.11 | 0.28 | yes |
| split | split | −390.6808 | −374.6891 | −0.690 | O–H 0.95 | O–Li 1.74, H–In 1.76 | 0.89 | 0.98 | yes |
| split | split | −390.6723 | −374.6891 | −0.681 | O–H 0.96 | H–In 1.76, O–Li 1.98 | 0.67 | 0.78 | yes |
| whole | whole | −390.6664 | −374.6891 | −0.675 | O–H 0.96, O–H 0.97 | O–Li 1.96, H–Li 2.45 | 1.06 | 0.23 | yes |
| whole | whole | −390.6590 | −374.6891 | −0.668 | O–H 0.96, O–H 0.98 | O–Na 2.32, H–P 2.35 | 1.69 | 0.19 | yes |
| whole | whole | −390.6563 | −374.6891 | −0.665 | O–H 0.96, O–H 0.98 | H–P 2.31, O–Na 2.36 | 1.64 | 0.18 | yes |
| whole | whole | −390.6539 | −374.6891 | −0.663 | O–H 0.96, O–H 0.98 | O–Na 2.33, H–P 2.39 | 1.72 | 0.16 | yes |
| whole | whole | −390.6533 | −374.6891 | −0.662 | O–H 0.96, O–H 0.98 | O–Na 2.33, H–P 2.35 | 1.65 | 0.17 | yes |
| split | whole | −390.6404 | −374.6891 | −0.649 | O–H 0.96, O–H 0.99 | O–Li 1.95, H–Li 2.13 | 1.51 | 0.31 | yes |
| whole | whole | −390.6349 | −374.6891 | −0.644 | O–H 0.96, O–H 0.97 | O–Li 1.95, H–Li 2.31 | 1.03 | 0.13 | yes |
| whole | whole | −390.6333 | −374.6891 | −0.642 | O–H 0.97, O–H 0.97 | O–Li 1.96, H–Li 2.23 | 0.96 | 0.14 | yes |
| split | split | −390.6036 | −374.6891 | −0.613 | O–H 0.96 | H–In 1.80, O–Li 1.84 | 0.49 | 0.68 | yes |
| split | split | −390.5896 | −374.6891 | −0.598 | O–H 0.96 | H–In 1.81, O–Li 1.85 | 0.50 | 0.57 | yes |
| split | split | −390.5784 | −374.6891 | −0.587 | O–H 0.95 | H–P 1.42, O–Li 1.74 | 1.14 | 1.08 | yes |
| whole | whole | −390.5735 | −374.6891 | −0.582 | O–H 0.96, O–H 0.98 | O–Li 1.96, H–Li 2.21 | 1.77 | 0.23 | yes |
| whole | whole | −390.5359 | −374.6891 | −0.545 | O–H 0.96, O–H 0.99 | H–P 2.26, O–Na 2.54 | 0.98 | 0.33 | yes |
| split | split | −390.5345 | −374.6891 | −0.543 | O–H 0.96 | H–P 1.44, O–Li 1.77 | 0.45 | 0.86 | yes |
| split | split | −390.5007 | −374.6891 | −0.510 | O–H 0.96 | H–P 1.42, O–Li 1.79 | 0.78 | 1.25 | yes |
| split | split | −390.4635 | −374.6891 | −0.472 | O–H 0.96 | H–In 1.76, O–Li 1.91 | 0.67 | 1.11 | yes |
| split | split | −390.3712 | −374.6891 | −0.380 | O–H 0.96 | H–Li 1.81, O–Li 1.86 | 0.12 | 0.68 | yes |
| split | split | −390.2787 | −374.6891 | −0.288 | O–H 0.96 | H–Cu 1.68, O–Li 1.89 | −0.06 | 0.64 | yes |
| split | split | −390.2185 | −374.6891 | −0.227 | O–H 0.96 | H–Li 1.67, O–Li 1.80 | 0.47 | 1.81 | yes |
| split | split | −388.9713 | −374.6891 | 1.020 | O–H 0.96 | H–Li 1.70, O–P 1.75 | 0.78 | 0.71 | yes |

#### CO₂

| Started | Ended | Energy (eV) | E_slab (eV) | Adsorption energy (eV) | Its bonds (Å) | Closest contacts (Å) | Height (Å) | Face's largest move (Å) | Counts |
| --- | --- | --- | --- | --- | --- | --- | --- | --- | --- |
| whole | whole | −399.9631 | −374.6891 | −0.517 | C–O 1.15, C–O 1.17 | O–Li 2.07, C–Li 2.88 | 2.37 | 0.12 | yes |
| whole | whole | −399.9239 | −374.6891 | −0.478 | C–O 1.15, C–O 1.17 | O–Li 2.06, C–Li 2.92 | 2.61 | 0.11 | yes |
| whole | whole | −399.9194 | −374.6891 | −0.473 | C–O 1.16, C–O 1.16 | O–Na 2.48, C–Na 3.11 | 1.46 | 0.12 | yes |
| whole | whole | −399.9152 | −374.6891 | −0.469 | C–O 1.15, C–O 1.17 | O–Li 2.05, C–Li 3.10 | 1.57 | 0.20 | yes |
| whole | whole | −399.9110 | −374.6891 | −0.465 | C–O 1.15, C–O 1.17 | O–Na 2.43, C–Na 3.26 | 2.33 | 0.10 | yes |
| whole | whole | −399.9105 | −374.6891 | −0.464 | C–O 1.15, C–O 1.17 | O–Li 2.04, C–Li 3.09 | 1.75 | 0.12 | yes |
| whole | whole | −399.9077 | −374.6891 | −0.462 | C–O 1.16, C–O 1.17 | O–Li 2.06, C–Li 2.86 | 1.43 | 0.17 | yes |
| whole | whole | −399.9074 | −374.6891 | −0.461 | C–O 1.16, C–O 1.17 | O–Li 2.05, C–Li 2.89 | 1.46 | 0.19 | yes |
| whole | whole | −399.8867 | −374.6891 | −0.441 | C–O 1.16, C–O 1.16 | O–Na 2.53, C–P 3.33 | 1.37 | 0.11 | yes |
| whole | whole | −399.8791 | −374.6891 | −0.433 | C–O 1.15, C–O 1.17 | O–Na 2.38, C–Na 3.26 | 2.56 | 0.07 | yes |
| whole | whole | −399.8727 | −374.6891 | −0.427 | C–O 1.16, C–O 1.16 | O–Na 2.42, C–Na 3.22 | 2.07 | 0.10 | yes |
| whole | whole | −399.8277 | −374.6891 | −0.382 | C–O 1.15, C–O 1.16 | O–Li 2.13, C–Li 2.81 | 1.93 | 0.06 | yes |
| whole | whole | −399.7762 | −374.6891 | −0.330 | C–O 1.16, C–O 1.17 | O–Na 2.49, C–Li 3.31 | 2.02 | 0.18 | yes |
| whole | whole | −399.6907 | −374.6891 | −0.245 | C–O 1.16, C–O 1.16 | C–In 3.67, O–In 3.82 | 2.41 | 0.12 | yes |

#### CO

| Started | Ended | Energy (eV) | E_slab (eV) | Adsorption energy (eV) | Its bonds (Å) | Closest contacts (Å) | Height (Å) | Face's largest move (Å) | Counts |
| --- | --- | --- | --- | --- | --- | --- | --- | --- | --- |
| whole | whole | −391.1983 | −374.6891 | −0.470 | O–C 1.13 | C–Li 2.18, O–Li 3.30 | 1.60 | 0.17 | yes |
| whole | whole | −391.1753 | −374.6891 | −0.447 | O–C 1.13 | C–Li 2.16, O–Li 3.28 | 1.54 | 0.12 | yes |
| whole | whole | −391.1555 | −374.6891 | −0.427 | O–C 1.13 | C–Li 2.15, O–Li 3.27 | 1.47 | 0.13 | yes |
| whole | whole | −391.1201 | −374.6891 | −0.392 | O–C 1.13 | C–Li 2.11, O–Li 3.23 | 1.41 | 0.22 | yes |
| whole | whole | −391.1073 | −374.6891 | −0.379 | O–C 1.13 | C–Li 2.12, O–Li 3.25 | 1.50 | 0.18 | yes |
| whole | whole | −391.0745 | −374.6891 | −0.346 | O–C 1.14 | C–Li 2.18, O–Li 3.28 | 1.70 | 0.13 | yes |
| whole | whole | −391.0253 | −374.6891 | −0.297 | O–C 1.13 | C–Na 2.58, O–Na 3.24 | 1.62 | 0.13 | yes |
| whole | whole | −391.0168 | −374.6891 | −0.288 | O–C 1.13 | C–Na 2.58, O–Na 3.70 | 1.97 | 0.10 | yes |
| whole | whole | −391.0099 | −374.6891 | −0.281 | O–C 1.13 | C–Na 2.59, O–Na 3.70 | 2.35 | 0.10 | yes |
| whole | whole | −390.8936 | −374.6891 | −0.165 | O–C 1.14 | O–Li 2.07, C–Li 2.93 | 1.09 | 0.20 | yes |
| whole | whole | −390.8810 | −374.6891 | −0.152 | O–C 1.13 | O–Li 2.36, C–Li 2.92 | 2.38 | 0.09 | yes |
| whole | whole | −390.8662 | −374.6891 | −0.138 | O–C 1.13 | O–Na 2.65, C–Na 3.21 | 2.14 | 0.08 | yes |
| whole | whole | −390.8393 | −374.6891 | −0.111 | O–C 1.13 | C–Li 2.82, O–Li 3.08 | 2.86 | 0.06 | yes |
| whole | whole | −390.7629 | −374.6891 | −0.034 | O–C 1.13 | C–In 3.30, O–In 3.91 | 2.16 | 0.22 | yes |

#### NH₃

| Started | Ended | Energy (eV) | E_slab (eV) | Adsorption energy (eV) | Its bonds (Å) | Closest contacts (Å) | Height (Å) | Face's largest move (Å) | Counts |
| --- | --- | --- | --- | --- | --- | --- | --- | --- | --- |
| whole | whole | −396.2275 | −374.6891 | −0.762 | N–H 1.01, N–H 1.01, N–H 1.02 | N–Li 2.07, H–Li 2.57 | 1.30 | 0.29 | yes |
| whole | whole | −396.2181 | −374.6891 | −0.752 | N–H 1.01, N–H 1.01, N–H 1.01 | N–Li 2.06, H–Li 2.59 | 1.33 | 0.20 | yes |
| whole | whole | −396.2096 | −374.6891 | −0.744 | N–H 1.01, N–H 1.01, N–H 1.01 | N–Li 2.06, H–Li 2.50 | 1.37 | 0.20 | yes |
| whole | whole | −396.1900 | −374.6891 | −0.724 | N–H 1.01, N–H 1.01, N–H 1.02 | N–Li 2.06, H–Li 2.43 | 2.09 | 0.28 | yes |
| whole | whole | −396.1834 | −374.6891 | −0.717 | N–H 1.01, N–H 1.01, N–H 1.02 | N–Li 2.06, H–Li 2.38 | 2.17 | 0.28 | yes |
| whole | whole | −396.0811 | −374.6891 | −0.615 | N–H 1.01, N–H 1.01, N–H 1.01 | N–Na 2.41, H–Na 2.63 | 2.13 | 0.15 | yes |
| whole | whole | −396.0732 | −374.6891 | −0.607 | N–H 1.01, N–H 1.01, N–H 1.01 | N–Na 2.42, H–Na 2.71 | 2.05 | 0.19 | yes |
| whole | whole | −396.0698 | −374.6891 | −0.604 | N–H 1.01, N–H 1.01, N–H 1.02 | N–Na 2.41, H–Na 2.68 | 2.05 | 0.17 | yes |
| whole | whole | −396.0662 | −374.6891 | −0.600 | N–H 1.01, N–H 1.01, N–H 1.02 | N–Na 2.41, H–Na 2.63 | 1.95 | 0.16 | yes |
| whole | whole | −396.0563 | −374.6891 | −0.590 | N–H 1.01, N–H 1.01, N–H 1.01 | N–Na 2.41, H–Na 2.75 | 1.68 | 0.18 | yes |
| whole | whole | −396.0538 | −374.6891 | −0.588 | N–H 1.01, N–H 1.01, N–H 1.01 | N–Na 2.42, H–Na 2.78 | 1.73 | 0.17 | yes |
| whole | whole | −395.6553 | −374.6891 | −0.189 | N–H 1.01, N–H 1.01, N–H 1.02 | H–Li 2.32, N–Li 2.79 | 1.17 | 0.23 | yes |
| whole | whole | −395.5415 | −374.6891 | −0.076 | N–H 1.01, N–H 1.01, N–H 1.01 | H–In 3.06, N–In 3.90 | 2.34 | 0.13 | yes |
| whole | whole | −395.5259 | −374.6891 | −0.060 | N–H 1.01, N–H 1.01, N–H 1.02 | H–In 2.96, N–In 3.91 | 2.34 | 0.13 | yes |

For the most strongly bound try, H₂O, E = −390.7989 − (−374.6891) − (−15.3019) = −0.808 eV. The whole search took 7 minutes on a machine with 60 CPU cores.

### The check in DFT

These lowest tries are run as they are in r²SCAN+rVV10, with a dipole correction, a 600 eV cutoff and a 5×2×1 mesh. Forces remain, since DFT relaxes nothing here and the held atoms never moved. For the clean slab VASP printed:

```
       N       E                     dE             d eps       ncg     rms          rms(c)
DAV:   1    -0.100939592078E+04   -0.10094E+04   -0.22695E+01 10065   0.247E+01    0.134E+01
DAV:   2    -0.100947201825E+04   -0.76097E-01   -0.20650E+01  9885   0.349E+01    0.103E+01
DAV:   3    -0.100861298358E+04    0.85903E+00   -0.55246E+00 10170   0.260E+01    0.492E+00
DAV:   4    -0.100862798321E+04   -0.15000E-01   -0.16036E+00 10530   0.102E+01    0.405E+00
DAV:   5    -0.100868031998E+04   -0.52337E-01   -0.76384E-01 11040   0.692E+00    0.284E+00
DAV:   6    -0.100869767999E+04   -0.17360E-01   -0.76454E-01 10230   0.831E+00    0.198E+00
DAV:   7    -0.100866845437E+04    0.29226E-01   -0.37481E-01 10215   0.601E+00    0.967E-01
DAV:   8    -0.100867105485E+04   -0.26005E-02   -0.11367E-01 10815   0.294E+00    0.859E-01
DAV:   9    -0.100867079102E+04    0.26384E-03   -0.46842E-02 10260   0.181E+00    0.436E-01
DAV:  10    -0.100867108711E+04   -0.29610E-03   -0.10878E-02 10275   0.816E-01    0.337E-01
DAV:  11    -0.100867182435E+04   -0.73724E-03   -0.65367E-03 10020   0.529E-01    0.276E-01
DAV:  12    -0.100867159055E+04    0.23380E-03   -0.34665E-03  8490   0.435E-01    0.129E-01
DAV:  13    -0.100867195033E+04   -0.35979E-03   -0.75365E-04  7545   0.260E-01    0.895E-02
DAV:  14    -0.100867207641E+04   -0.12608E-03   -0.31863E-04  5640   0.163E-01    0.573E-02
DAV:  15    -0.100867233347E+04   -0.25706E-03   -0.18790E-04  5055   0.115E-01    0.374E-02
DAV:  16    -0.100867249963E+04   -0.16617E-03   -0.69327E-05  4770   0.101E-01    0.243E-02
DAV:  17    -0.100867258783E+04   -0.88200E-04   -0.97045E-05  4845   0.835E-02
   1 F= -.10086726E+04 E0= -.10086291E+04  d E =-.869001E-01

  FREE ENERGIE OF THE ION-ELECTRON SYSTEM (eV)
  ---------------------------------------------------
  free  energy   TOTEN  =     -1008.67258783 eV

  energy  without entropy=    -1008.58568774  energy(sigma->0) =    -1008.62913779

 dipolmoment           0.000000      0.000000     -0.204327 electrons x Angstroem
```

With H₂O:

```
       N       E                     dE             d eps       ncg     rms          rms(c)
DAV:   1    -0.102694515904E+04   -0.10269E+04   -0.33977E+01 10335   0.379E+01    0.149E+01
DAV:   2    -0.102884540076E+04   -0.19002E+01   -0.83563E+01 10170   0.578E+01    0.135E+01
DAV:   3    -0.102468251376E+04    0.41629E+01   -0.18905E+01 10140   0.350E+01    0.662E+00
DAV:   4    -0.102451062676E+04    0.17189E+00   -0.31827E+00 10875   0.151E+01    0.441E+00
DAV:   5    -0.102452813788E+04   -0.17511E-01   -0.97136E-01 10680   0.734E+00    0.388E+00
DAV:   6    -0.102455686879E+04   -0.28731E-01   -0.36515E-01 11070   0.482E+00    0.312E+00
DAV:   7    -0.102463905881E+04   -0.82190E-01   -0.47639E-01 10005   0.550E+00    0.229E+00
DAV:   8    -0.102458034669E+04    0.58712E-01   -0.55922E-01  9855   0.671E+00    0.895E-01
DAV:   9    -0.102457474218E+04    0.56045E-02   -0.10710E-01 10680   0.310E+00    0.876E-01
DAV:  10    -0.102457603178E+04   -0.12896E-02   -0.37336E-02 10320   0.127E+00    0.458E-01
DAV:  11    -0.102457517477E+04    0.85701E-03   -0.10452E-02  9120   0.110E+00    0.383E-01
DAV:  12    -0.102457580111E+04   -0.62634E-03   -0.82203E-03  9210   0.777E-01    0.191E-01
DAV:  13    -0.102457539889E+04    0.40222E-03   -0.60810E-03  9495   0.713E-01    0.140E-01
DAV:  14    -0.102457570147E+04   -0.30258E-03   -0.15658E-03  9390   0.295E-01    0.112E-01
DAV:  15    -0.102457584430E+04   -0.14284E-03   -0.48585E-04  5595   0.210E-01    0.828E-02
DAV:  16    -0.102457601215E+04   -0.16785E-03   -0.19401E-04  4875   0.181E-01    0.402E-02
DAV:  17    -0.102457614550E+04   -0.13335E-03   -0.20670E-04  5145   0.127E-01    0.213E-02
DAV:  18    -0.102457621530E+04   -0.69793E-04   -0.62947E-05  4500   0.962E-02
   1 F= -.10245762E+04 E0= -.10245324E+04  d E =-.877213E-01

  FREE ENERGIE OF THE ION-ELECTRON SYSTEM (eV)
  ---------------------------------------------------
  free  energy   TOTEN  =     -1024.57621530 eV

  energy  without entropy=    -1024.48849398  energy(sigma->0) =    -1024.53235464

 dipolmoment           0.000000      0.000000     -0.444946 electrons x Angstroem

 POSITION                                       TOTAL-FORCE (eV/Angst)
 -----------------------------------------------------------------------------------
      0.51390      4.17372     17.88809        -0.048616      0.021977     -0.071944
      1.23490      3.91373     19.26282         0.002234     -0.031447      0.060623
      4.05313      4.56385      8.49353         0.034371      0.045683     -0.034486
      4.02625     12.69464      9.88968        -0.001382     -0.011748      0.023343
      4.01593     18.83884     10.88398        -0.076401      0.119818     -0.172497
      4.01951      7.97693     14.46304        -0.003167     -0.046739      0.016854
      4.01623     18.02856     16.53276        -0.019630      0.025271      0.022122
      2.04937      2.99829     16.84717        -0.002428      0.040230      0.042824
      2.00259     14.55844     17.41029         0.019708     -0.070275      0.060422
      4.02750     10.95589     17.60450        -0.025468     -0.082438      0.081752
      8.09960      4.56385      8.49353         0.028878      0.044511     -0.034938
      8.07272     12.69464      9.88968        -0.001648     -0.012940      0.022584
      8.06240     18.83884     10.88398        -0.077885      0.121481     -0.172125
      8.08301      7.95946     14.46487        -0.018406     -0.019802     -0.008289
      8.06341     18.03068     16.53179        -0.016967      0.021558      0.023645
      5.85564      2.89254     16.51701         0.031739      0.051814      0.014901
      6.04845     14.56092     17.41069         0.017799     -0.068895      0.068542
      8.07876     10.94782     17.60837        -0.016695     -0.083220      0.095012
      1.39081      4.16695     18.34854         0.046205      0.060222     -0.082531
      1.92435     19.26638      8.51271        -0.018657     -0.042748     -0.036102
      4.01954     16.31035      9.24520         0.010151     -0.014775     -0.041331
      3.99826      4.74155     11.50217        -0.049287      0.238273      0.195357
      1.99889     11.62484     11.50245         0.028344     -0.237677      0.032215
      4.02019     16.77038     13.34423        -0.003649     -0.022879     -0.024469
      4.02004     11.46981     14.17392         0.001579      0.008281      0.005628
      2.00462     14.12798     14.35137        -0.019657      0.030788     -0.029138
      2.04252      6.28315     17.10332         0.005116     -0.016692      0.050360
      5.97082     19.26638      8.51271        -0.011101     -0.042560     -0.036439
      8.06601     16.31035      9.24520         0.007871     -0.012967     -0.042093
      8.04473      4.74155     11.50217        -0.025734      0.236800      0.188589
      6.04536     11.62484     11.50245         0.028940     -0.236386      0.032087
      8.06666     16.77038     13.34423        -0.001515     -0.021842     -0.024509
      8.06761     11.47623     14.17269        -0.002385      0.008275      0.007126
      6.04945     14.12846     14.35210        -0.020914      0.026911     -0.030192
      6.01881      6.35278     16.83778        -0.004925     -0.059210      0.020741
      2.01380     13.91398      8.64124        -0.008695     -0.057160     -0.210134
      3.74742      0.09090      9.41689        -0.054250     -0.014950      0.057862
      2.05315      3.70190      9.68848        -0.099980      0.189382      0.113062
      4.02210     10.10858     10.02121        -0.003303      0.051887     -0.116740
      1.99848     17.47887     11.02590        -0.027562      0.011489     -0.248531
      4.03069     13.73240     12.21024        -0.004310      0.089578      0.141858
      1.98871      9.47803     13.34212         0.007385     -0.086323     -0.048970
      1.98394     18.74897     15.17069         0.031083     -0.146397      0.033927
      3.91943      4.16566     15.62290        -0.023665      0.013377      0.140726
      4.01874     15.54485     16.19865         0.014273     -0.133123     -0.002898
      1.99856     12.14215     16.48213         0.012527      0.097147     -0.007569
      4.02184      8.41320     16.99436         0.017898      0.037711      0.015072
      6.06027     13.91398      8.64124        -0.008871     -0.057939     -0.211676
      7.79389      0.09090      9.41689        -0.055627     -0.032756      0.034292
      6.09961      3.70190      9.68848        -0.105683      0.151286      0.087861
      8.06857     10.10858     10.02121         0.003148      0.058882     -0.121762
      6.04495     17.47887     11.02590        -0.029833     -0.003974     -0.250065
      8.07715     13.73240     12.21024        -0.004622      0.093705      0.140172
      6.03518      9.47803     13.34212         0.024050     -0.092719     -0.016826
      6.03042     18.74079     15.16718         0.019661     -0.142718      0.049896
      7.89905      4.11290     15.66055         0.006034      0.021355      0.104985
      8.06680     15.54593     16.19826         0.016003     -0.130857      0.000912
      6.04809     12.14726     16.48781         0.018774      0.093855     -0.014218
      8.07182      8.38706     16.98930         0.004876      0.038785      0.028126
      4.03776     13.91289      7.86963        -0.001372      0.081422      0.026323
      2.34071      1.73826      8.69481         0.088190     -0.014303      0.117091
      1.99819      5.94915      9.75496         0.009862      0.013099     -0.003107
      0.19376      2.33416     10.06554         0.020799     -0.001879     -0.114065
      1.70958      0.37907     10.58494         0.100449     -0.384937      0.099315
      3.80333      0.50199     12.12802         0.002214     -0.007159     -0.144337
      4.01261      9.17154     12.17224        -0.001169      0.092826      0.045058
      4.00103     19.83046     14.49918        -0.005826     -0.119117     -0.023522
      1.99637     16.56603     15.87598        -0.005925      0.129391     -0.038770
      4.02327     13.25370     16.44487        -0.001640      0.030606     -0.024390
      8.08423     13.91289      7.86963        -0.001490      0.081012      0.026000
      6.38718      1.73826      8.69481         0.094539     -0.004427      0.105304
      6.04466      5.94915      9.75496         0.011321      0.020544     -0.007114
      4.24023      2.33416     10.06554         0.027100     -0.003088     -0.138631
      5.75604      0.37907     10.58494         0.109863     -0.374521      0.106762
      7.84980      0.50199     12.12802        -0.012889      0.003573     -0.109792
      8.05908      9.17154     12.17224        -0.009752      0.084633      0.051448
      8.04330     19.83416     14.50867         0.015297     -0.126204     -0.030904
      6.04402     16.56057     15.87653        -0.021451      0.136489     -0.035362
      8.07303     13.25608     16.44753        -0.015059      0.023682     -0.023859
      1.99960     10.61475      8.19171        -0.001858      0.045304      0.125464
      4.01930      7.59615      9.59107        -0.002716     -0.045857      0.022624
      2.00858     14.88723     11.10883        -0.021216     -0.309606      0.152375
      1.97975      7.09507     12.22151        -0.009134      0.169766     -0.205546
      1.87409      2.40514     12.26153        -0.001682     -0.097291      0.200971
      1.97012     19.58383     12.69112        -0.024127      0.262967     -0.095766
      1.86607      4.72378     14.06940        -0.003491     -0.008021     -0.038188
      3.79585      1.67721     14.60378         0.001816      0.029799     -0.045717
      1.99516      9.55286     16.00252         0.007873     -0.004752     -0.030982
      1.82402      0.13213     16.55207         0.007296      0.101211      0.052887
      6.04606     10.61475      8.19171         0.002785      0.044370      0.121619
      8.06576      7.59615      9.59107        -0.011440     -0.047300      0.027416
      6.05504     14.88723     11.10883        -0.022230     -0.306299      0.149855
      6.02622      7.09507     12.22151         0.011475      0.216404     -0.200994
      5.92056      2.40514     12.26153         0.112211     -0.106469      0.228829
      6.01659     19.58383     12.69112         0.005005      0.294220     -0.115522
      5.93751      4.72780     14.00676        -0.015239     -0.026439     -0.057795
      7.96059      1.65775     14.64296         0.019890      0.019452     -0.086007
      6.05352      9.56401     16.01115        -0.020811      0.007507     -0.057923
      5.83536      0.12337     16.52166         0.016804      0.083213      0.045945
 -----------------------------------------------------------------------------------
    total drift:                                0.030350     -0.073246      0.133413
```

For H₂O alone:

```
  FREE ENERGIE OF THE ION-ELECTRON SYSTEM (eV)
  ---------------------------------------------------
  free  energy   TOTEN  =       -15.06444121 eV

  energy  without entropy=      -15.06444121  energy(sigma->0) =      -15.06444121
```

So E = −1024.5324 − (−1008.6291) − (−15.0644) = −0.839 eV, against PET-MAD's −0.808. The largest force on the molecule's atoms is 0.11 eV/Å.

With H₂O, split:

```
       N       E                     dE             d eps       ncg     rms          rms(c)
DAV:   1    -0.102819089257E+04   -0.10282E+04   -0.43644E+01 10335   0.458E+01    0.156E+01
DAV:   2    -0.103219439201E+04   -0.40035E+01   -0.13324E+02 10155   0.664E+01    0.171E+01
DAV:   3    -0.102492179831E+04    0.72726E+01   -0.36094E+01 10110   0.394E+01    0.818E+00
DAV:   4    -0.102430191403E+04    0.61988E+00   -0.56047E+00 10860   0.184E+01    0.464E+00
DAV:   5    -0.102427497019E+04    0.26944E-01   -0.17243E+00 10875   0.115E+01    0.421E+00
DAV:   6    -0.102430423452E+04   -0.29264E-01   -0.50639E-01 10950   0.525E+00    0.376E+00
DAV:   7    -0.102432493430E+04   -0.20700E-01   -0.25675E-01 10590   0.422E+00    0.278E+00
DAV:   8    -0.102434142383E+04   -0.16490E-01   -0.30517E-01 10230   0.564E+00    0.149E+00
DAV:   9    -0.102432229197E+04    0.19132E-01   -0.24536E-01 10830   0.491E+00    0.119E+00
DAV:  10    -0.102431950192E+04    0.27901E-02   -0.69433E-02 10545   0.178E+00    0.484E-01
DAV:  11    -0.102431914574E+04    0.35618E-03   -0.18050E-02 10005   0.123E+00    0.446E-01
DAV:  12    -0.102431891819E+04    0.22755E-03   -0.88482E-03 10215   0.616E-01    0.246E-01
DAV:  13    -0.102431950851E+04   -0.59033E-03   -0.36296E-03  9450   0.475E-01    0.196E-01
DAV:  14    -0.102431965185E+04   -0.14334E-03   -0.17248E-03  7560   0.414E-01    0.135E-01
DAV:  15    -0.102431981161E+04   -0.15976E-03   -0.79956E-04  6825   0.301E-01    0.692E-02
DAV:  16    -0.102431990532E+04   -0.93715E-04   -0.24065E-04  5385   0.131E-01
   1 F= -.10243199E+04 E0= -.10242669E+04  d E =-.106004E+00

  FREE ENERGIE OF THE ION-ELECTRON SYSTEM (eV)
  ---------------------------------------------------
  free  energy   TOTEN  =     -1024.31990532 eV

  energy  without entropy=    -1024.21390127  energy(sigma->0) =    -1024.26690330

 dipolmoment           0.000000      0.000000      0.040350 electrons x Angstroem

 POSITION                                       TOTAL-FORCE (eV/Angst)
 -----------------------------------------------------------------------------------
      5.96494      4.47814     19.44257        -0.000999      0.033614      0.044051
      1.91700      4.95195     18.38197        -0.007311      0.085978      0.061564
      4.05313      4.56385      8.49353         0.030710      0.033245     -0.040014
      4.02625     12.69464      9.88968        -0.002247     -0.006762      0.028834
      4.01593     18.83884     10.88398        -0.078430      0.121064     -0.169140
      4.02211      7.96944     14.55390         0.011319     -0.077182      0.027748
      4.01453     18.09058     16.50534        -0.016393      0.032791      0.042210
      1.90839      3.76302     17.11494         0.009647     -0.031340     -0.026098
      1.99545     14.61629     17.37861         0.015782     -0.030574      0.076981
      4.02420     11.03709     17.58949        -0.018594     -0.029922      0.104825
      8.09960      4.56385      8.49353         0.029913      0.033519     -0.040199
      8.07272     12.69464      9.88968        -0.002148     -0.006881      0.028666
      8.06240     18.83884     10.88398        -0.078811      0.120598     -0.168772
      8.06858      7.96643     14.55229         0.007255     -0.068156      0.035000
      8.05910     18.09236     16.50710        -0.004874      0.028831      0.040615
      5.94820      3.72820     17.16388         0.007946      0.014393      0.020959
      6.04354     14.61554     17.37910         0.011347     -0.026403      0.073031
      8.07141     11.03649     17.58504        -0.021121     -0.018888      0.121514
      5.96191      4.85623     18.56157        -0.009290      0.041395     -0.042985
      1.92435     19.26638      8.51271        -0.015162     -0.050566     -0.055709
      4.01954     16.31035      9.24520         0.008389     -0.016040     -0.043695
      3.99826      4.74155     11.50217        -0.025808      0.236689      0.261349
      1.99889     11.62484     11.50245         0.027102     -0.231989      0.061701
      4.02019     16.77038     13.34423        -0.005082      0.020404     -0.036736
      4.01983     11.46670     14.19270         0.011771     -0.004216     -0.011295
      1.99895     14.17253     14.32900        -0.013104      0.020998     -0.017539
      7.96667      5.88867     18.09102        -0.041873     -0.067077      0.039452
      5.97082     19.26638      8.51271        -0.016053     -0.050969     -0.055876
      8.06601     16.31035      9.24520         0.008020     -0.016113     -0.043624
      8.04473      4.74155     11.50217        -0.029485      0.237327      0.258976
      6.04536     11.62484     11.50245         0.027585     -0.232238      0.061122
      8.06666     16.77038     13.34423        -0.005105      0.022019     -0.037301
      8.06496     11.46696     14.19436         0.015260     -0.006208     -0.011303
      6.04917     14.17218     14.32896        -0.017934      0.020919     -0.019712
      3.95526      5.89647     18.10806         0.039531     -0.063582      0.033999
      2.01380     13.91398      8.64124        -0.010058     -0.062863     -0.232732
      3.74742      0.09090      9.41689        -0.083853     -0.006971      0.058093
      2.05315      3.70190      9.68848        -0.102763      0.110168      0.076522
      4.02210     10.10858     10.02121         0.000324      0.079079     -0.140789
      1.99848     17.47887     11.02590        -0.027551      0.016608     -0.240239
      4.03069     13.73240     12.21024        -0.007214      0.114439      0.101415
      1.98871      9.47803     13.34212         0.008209     -0.194614     -0.057941
      1.98395     18.82462     15.18082         0.016079     -0.123412      0.066730
      3.93050      4.11950     15.54240        -0.012785     -0.019531      0.063223
      4.01359     15.61925     16.17383         0.020707     -0.106682     -0.041767
      1.99542     12.23082     16.42925         0.005287      0.136926      0.037112
      4.02105      8.53653     17.02541        -0.012682      0.069765     -0.010740
      6.06027     13.91398      8.64124        -0.009816     -0.063518     -0.233581
      7.79389      0.09090      9.41689        -0.084526     -0.005354      0.060132
      6.09961      3.70190      9.68848        -0.101668      0.109158      0.076894
      8.06857     10.10858     10.02121         0.000477      0.078878     -0.140944
      6.04495     17.47887     11.02590        -0.027669      0.014684     -0.241614
      8.07715     13.73240     12.21024        -0.007141      0.113000      0.098738
      6.03518      9.47803     13.34212         0.007020     -0.193943     -0.060576
      6.03050     18.82110     15.18020         0.011118     -0.093607      0.056848
      7.97300      4.10904     15.54379         0.015502     -0.011731      0.053926
      8.06147     15.61884     16.17172         0.004638     -0.089958     -0.039266
      6.04061     12.23151     16.42816         0.020613      0.141735      0.042037
      8.06455      8.53608     17.02308        -0.008007      0.068105     -0.006975
      4.03776     13.91289      7.86963        -0.002016      0.082038      0.026070
      2.34071      1.73826      8.69481         0.092724     -0.005281      0.092243
      1.99819      5.94915      9.75496         0.013993      0.046111     -0.021055
      0.19376      2.33416     10.06554         0.017734      0.004653     -0.109145
      1.70958      0.37907     10.58494         0.102410     -0.428488      0.077074
      3.80333      0.50199     12.12802         0.032809     -0.034283     -0.190214
      4.01261      9.17154     12.17224        -0.006027      0.062557      0.127108
      4.00034     19.90384     14.49938        -0.001089     -0.085763      0.012486
      1.99291     16.63735     15.85499        -0.015943      0.088714     -0.050385
      4.02068     13.32727     16.40298        -0.024431     -0.017719     -0.018099
      8.08423     13.91289      7.86963        -0.002149      0.082049      0.026002
      6.38718      1.73826      8.69481         0.093088     -0.004912      0.092080
      6.04466      5.94915      9.75496         0.013902      0.045583     -0.020971
      4.24023      2.33416     10.06554         0.015700      0.004304     -0.107492
      5.75604      0.37907     10.58494         0.103025     -0.430126      0.075132
      7.84980      0.50199     12.12802         0.033098     -0.041260     -0.201615
      8.05908      9.17154     12.17224        -0.006760      0.062948      0.127315
      8.04719     19.90260     14.49786        -0.009129     -0.092726      0.018341
      6.03724     16.63636     15.85337         0.002088      0.075120     -0.040833
      8.06540     13.32862     16.40264        -0.003724     -0.031374     -0.015665
      1.99960     10.61475      8.19171        -0.000596      0.039899      0.153181
      4.01930      7.59615      9.59107        -0.012349     -0.071781      0.061092
      2.00858     14.88723     11.10883        -0.022119     -0.329041      0.157576
      1.97975      7.09507     12.22151        -0.000155      0.226402     -0.205495
      1.87409      2.40514     12.26153         0.062299      0.054271      0.068389
      1.97012     19.58383     12.69112        -0.000276      0.224065     -0.094837
      1.91091      4.76508     14.06827        -0.004797      0.046882     -0.000260
      3.85008      1.74114     14.58528         0.010225      0.033764      0.011707
      1.99594      9.59012     16.05053         0.010984     -0.038069     -0.052110
      1.81563      0.30874     16.48610         0.000892      0.030168     -0.001517
      6.04606     10.61475      8.19171        -0.000331      0.039756      0.152944
      8.06576      7.59615      9.59107        -0.011252     -0.071508      0.061826
      6.05504     14.88723     11.10883        -0.023384     -0.328229      0.157642
      6.02622      7.09507     12.22151         0.001141      0.217838     -0.199163
      5.92056      2.40514     12.26153         0.048722      0.062204      0.055917
      6.01659     19.58383     12.69112        -0.006405      0.224815     -0.092133
      5.96024      4.76128     14.07168         0.001664      0.063356     -0.045746
      7.89302      1.73413     14.57808         0.015445      0.059879      0.033240
      6.04151      9.59421     16.05130         0.014640     -0.037739     -0.061842
      5.86394      0.30497     16.48849         0.000355      0.021886     -0.005896
 -----------------------------------------------------------------------------------
    total drift:                                0.108092     -0.030310      0.229316
```

So E = −1024.2669 − (−1008.6291) − (−15.0644) = −0.573 eV, against PET-MAD's −0.775. The largest force on the molecule's atoms is 0.11 eV/Å.

With NH₃:

```
       N       E                     dE             d eps       ncg     rms          rms(c)
DAV:   1    -0.103039746050E+04   -0.10304E+04   -0.23823E+01  9585   0.213E+01    0.139E+01
DAV:   2    -0.103070210951E+04   -0.30465E+00   -0.25379E+01  9915   0.345E+01    0.109E+01
DAV:   3    -0.102967538535E+04    0.10267E+01   -0.92969E+00 10170   0.307E+01    0.587E+00
DAV:   4    -0.102963403616E+04    0.41349E-01   -0.20908E+00 10305   0.115E+01    0.381E+00
DAV:   5    -0.102974385144E+04   -0.10982E+00   -0.15773E+00 10950   0.979E+00    0.296E+00
DAV:   6    -0.102968311823E+04    0.60733E-01   -0.13176E+00 10440   0.876E+00    0.193E+00
DAV:   7    -0.102966878836E+04    0.14330E-01   -0.21361E-01 10305   0.420E+00    0.110E+00
DAV:   8    -0.102967037642E+04   -0.15881E-02   -0.74667E-02 10590   0.211E+00    0.104E+00
DAV:   9    -0.102967310211E+04   -0.27257E-02   -0.38381E-02  9930   0.112E+00    0.789E-01
DAV:  10    -0.102967128392E+04    0.18182E-02   -0.90210E-03  9645   0.771E-01    0.391E-01
DAV:  11    -0.102967189107E+04   -0.60714E-03   -0.73632E-03  8295   0.751E-01    0.259E-01
DAV:  12    -0.102967134425E+04    0.54682E-03   -0.63917E-03  8310   0.696E-01    0.184E-01
DAV:  13    -0.102967144815E+04   -0.10390E-03   -0.16451E-03  7830   0.232E-01    0.130E-01
DAV:  14    -0.102967159864E+04   -0.15049E-03   -0.23655E-04  5010   0.216E-01    0.103E-01
DAV:  15    -0.102967190777E+04   -0.30913E-03   -0.17599E-04  4860   0.171E-01    0.582E-02
DAV:  16    -0.102967204987E+04   -0.14210E-03   -0.17144E-04  4860   0.151E-01    0.312E-02
DAV:  17    -0.102967215188E+04   -0.10201E-03   -0.11538E-04  4620   0.112E-01    0.231E-02
DAV:  18    -0.102967219145E+04   -0.39573E-04   -0.77151E-05  4530   0.931E-02
   1 F= -.10296722E+04 E0= -.10296269E+04  d E =-.904998E-01

  FREE ENERGIE OF THE ION-ELECTRON SYSTEM (eV)
  ---------------------------------------------------
  free  energy   TOTEN  =     -1029.67219145 eV

  energy  without entropy=    -1029.58169165  energy(sigma->0) =    -1029.62694155

 dipolmoment           0.000000      0.000000     -0.467759 electrons x Angstroem

 POSITION                                       TOTAL-FORCE (eV/Angst)
 -----------------------------------------------------------------------------------
      3.38816     19.81361     18.59464        -0.025570      0.064851      0.001587
      3.71660     18.47764     19.46598        -0.037753     -0.099667      0.059772
      4.93004     19.39328     18.87508         0.053682      0.032669      0.004985
      4.05313      4.56385      8.49353         0.028674      0.042787     -0.033166
      4.02625     12.69464      9.88968        -0.002144     -0.014842      0.020791
      4.01593     18.83884     10.88398        -0.077117      0.125356     -0.172148
      4.02064      8.00895     14.46541         0.005184     -0.036880     -0.002317
      4.00877     18.06441     16.81509         0.005270      0.068155      0.015381
      1.85746      2.93946     16.60266         0.002333      0.031786     -0.017625
      1.99366     14.57740     17.37919         0.009519     -0.044714      0.079116
      4.02267     10.99301     17.59790        -0.024602     -0.071718      0.081471
      8.09960      4.56385      8.49353         0.031720      0.049819     -0.036308
      8.07272     12.69464      9.88968        -0.002219     -0.015044      0.020392
      8.06240     18.83884     10.88398        -0.077497      0.117750     -0.165456
      8.06783      8.00405     14.46648         0.004273     -0.027904     -0.002970
      8.05041     18.05259     16.47696         0.026095      0.056162      0.035924
      5.91081      2.94829     16.60168         0.003312      0.028677     -0.031983
      6.03644     14.57779     17.38570        -0.001328     -0.029368      0.049511
      8.06661     10.99556     17.59596        -0.014892     -0.081212      0.079071
      4.01383     19.01285     18.65938        -0.000175     -0.078861     -0.129714
      1.92435     19.26638      8.51271        -0.008924     -0.038658     -0.036747
      4.01954     16.31035      9.24520         0.008227     -0.013997     -0.039437
      3.99826      4.74155     11.50217        -0.038923      0.233085      0.191067
      1.99889     11.62484     11.50245         0.029117     -0.240020      0.021897
      4.02019     16.77038     13.34423        -0.007742      0.006543     -0.000979
      4.01925     11.49177     14.15788         0.008941     -0.012106      0.023967
      2.00002     14.15463     14.33793        -0.015730      0.016624     -0.023755
      2.00753      6.39875     16.89365         0.008291     -0.083624      0.027317
      5.97082     19.26638      8.51271        -0.021921     -0.038836     -0.035769
      8.06601     16.31035      9.24520         0.008501     -0.017437     -0.039499
      8.04473      4.74155     11.50217        -0.035136      0.245793      0.201747
      6.04536     11.62484     11.50245         0.025549     -0.240170      0.020958
      8.06666     16.77038     13.34423        -0.006047      0.002213     -0.029743
      8.06378     11.49065     14.15616         0.012903     -0.005091      0.030951
      6.04425     14.15555     14.33757        -0.017218      0.016711     -0.019743
      6.04123      6.40282     16.89774        -0.008861     -0.096379      0.030477
      2.01380     13.91398      8.64124        -0.010305     -0.057876     -0.209999
      3.74742      0.09090      9.41689        -0.058424     -0.027891     -0.001115
      2.05315      3.70190      9.68848        -0.120704      0.167344      0.107779
      4.02210     10.10858     10.02121        -0.000057      0.056207     -0.120154
      1.99848     17.47887     11.02590        -0.029366      0.004313     -0.257989
      4.03069     13.73240     12.21024        -0.008375      0.097215      0.113597
      1.98871      9.47803     13.34212         0.012747     -0.067263     -0.044157
      1.99406     18.75519     15.15592         0.030941     -0.162838      0.105792
      3.89283      4.15765     15.68930        -0.005960     -0.010332      0.098298
      4.00938     15.56731     16.17237         0.025975     -0.112436      0.032548
      1.99085     12.17646     16.45916         0.007497      0.102731      0.018666
      4.01806      8.45160     16.99950         0.007917      0.053725      0.004193
      6.06027     13.91398      8.64124        -0.008519     -0.057690     -0.210185
      7.79389      0.09090      9.41689        -0.058004      0.000932      0.053953
      6.09961      3.70190      9.68848        -0.084611      0.180488      0.109236
      8.06857     10.10858     10.02121        -0.001811      0.055374     -0.117616
      6.04495     17.47887     11.02590        -0.029341      0.001926     -0.254471
      8.07715     13.73240     12.21024        -0.008491      0.102610      0.130711
      6.03518      9.47803     13.34212         0.005598     -0.066547     -0.045057
      6.00948     18.75769     15.16004         0.002642     -0.158394      0.099651
      7.94130      4.17905     15.68598        -0.009691      0.009646      0.085912
      8.05591     15.57475     16.19278         0.014867     -0.141764      0.003822
      6.03785     12.17702     16.45752         0.024214      0.102145      0.022293
      8.06486      8.44604     17.00048         0.007731      0.059487     -0.001583
      4.03776     13.91289      7.86963        -0.002068      0.080223      0.027906
      2.34071      1.73826      8.69481         0.096102     -0.013759      0.104646
      1.99819      5.94915      9.75496         0.009704      0.017165     -0.003766
      0.19376      2.33416     10.06554         0.026092     -0.003575     -0.168139
      1.70958      0.37907     10.58494         0.118161     -0.380305      0.116635
      3.80333      0.50199     12.12802        -0.005421      0.036303     -0.071869
      4.01261      9.17154     12.17224        -0.004435      0.100532      0.030504
      3.99705     19.81141     14.53351         0.005701     -0.105556     -0.052999
      1.99489     16.58698     15.86812        -0.029225      0.134822     -0.029466
      4.01543     13.28062     16.42349        -0.007794      0.030943     -0.022734
      8.08423     13.91289      7.86963        -0.002183      0.081039      0.027639
      6.38718      1.73826      8.69481         0.085203     -0.015813      0.108711
      6.04466      5.94915      9.75496         0.009721      0.015419     -0.006371
      4.24023      2.33416     10.06554         0.025471     -0.006161     -0.102114
      5.75604      0.37907     10.58494         0.093630     -0.378049      0.116600
      7.84980      0.50199     12.12802        -0.000932     -0.054928     -0.224601
      8.05908      9.17154     12.17224        -0.005065      0.094897      0.033535
      8.04142     19.85673     14.47541         0.001704     -0.134140     -0.051216
      6.02520     16.58770     15.86801         0.005795      0.128314     -0.027792
      8.06208     13.28540     16.42469        -0.010204      0.019949     -0.017064
      1.99960     10.61475      8.19171         0.000963      0.042343      0.125298
      4.01930      7.59615      9.59107        -0.008557     -0.028735      0.032661
      2.00858     14.88723     11.10883        -0.018101     -0.302425      0.142328
      1.97975      7.09507     12.22151         0.001994      0.200765     -0.193438
      1.87409      2.40514     12.26153         0.200131     -0.122384      0.215117
      1.97012     19.58383     12.69112         0.026491      0.276980     -0.131825
      1.89122      4.72822     14.04121        -0.004216     -0.019516      0.009332
      3.85251      1.63860     14.69100         0.015058      0.051275     -0.104336
      1.99354      9.60031     16.00370        -0.005889     -0.015827     -0.044180
      1.61276      0.15974     16.45784         0.062422      0.086800      0.083028
      6.04606     10.61475      8.19171        -0.001685      0.042915      0.126796
      8.06576      7.59615      9.59107        -0.006887     -0.028767      0.027393
      6.05504     14.88723     11.10883        -0.025665     -0.302251      0.140949
      6.02622      7.09507     12.22151        -0.002779      0.206224     -0.206544
      5.92056      2.40514     12.26153        -0.106936     -0.107017      0.167588
      6.01659     19.58383     12.69112        -0.058897      0.276741     -0.130328
      5.92080      4.73108     14.04163        -0.011004     -0.023967      0.025648
      7.88659      1.74923     14.53186         0.022618      0.038183      0.013111
      6.04269      9.60010     16.00367         0.001495     -0.016930     -0.046060
      6.03985      0.14697     16.49366        -0.044771      0.114704      0.056274
 -----------------------------------------------------------------------------------
    total drift:                                0.102480      0.072922     -0.035320
```

For NH₃ alone:

```
  FREE ENERGIE OF THE ION-ELECTRON SYSTEM (eV)
  ---------------------------------------------------
  free  energy   TOTEN  =       -20.19720939 eV

  energy  without entropy=      -20.19720939  energy(sigma->0) =      -20.19720939
```

So E = −1029.6269 − (−1008.6291) − (−20.1972) = −0.801 eV, against PET-MAD's −0.762. The largest force on the molecule's atoms is 0.15 eV/Å.

With CO₂:

```
       N       E                     dE             d eps       ncg     rms          rms(c)
DAV:   1    -0.103659812061E+04   -0.10366E+04   -0.32613E+01 10395   0.367E+01    0.148E+01
DAV:   2    -0.103842598339E+04   -0.18279E+01   -0.62304E+01 10125   0.563E+01    0.136E+01
DAV:   3    -0.103437230579E+04    0.40537E+01   -0.14114E+01 10275   0.347E+01    0.664E+00
DAV:   4    -0.103420563657E+04    0.16667E+00   -0.30683E+00 10860   0.148E+01    0.436E+00
DAV:   5    -0.103422100109E+04   -0.15365E-01   -0.97714E-01 10935   0.732E+00    0.382E+00
DAV:   6    -0.103425073988E+04   -0.29739E-01   -0.35698E-01 11085   0.497E+00    0.301E+00
DAV:   7    -0.103433361330E+04   -0.82873E-01   -0.47643E-01 10095   0.554E+00    0.231E+00
DAV:   8    -0.103427353798E+04    0.60075E-01   -0.52199E-01  9990   0.621E+00    0.847E-01
DAV:   9    -0.103426701327E+04    0.65247E-02   -0.98658E-02 10695   0.316E+00    0.874E-01
DAV:  10    -0.103426866150E+04   -0.16482E-02   -0.38098E-02 10335   0.133E+00    0.441E-01
DAV:  11    -0.103426786699E+04    0.79451E-03   -0.12911E-02  9120   0.128E+00    0.387E-01
DAV:  12    -0.103426840682E+04   -0.53983E-03   -0.80413E-03  9495   0.814E-01    0.194E-01
DAV:  13    -0.103426797765E+04    0.42917E-03   -0.55146E-03  9570   0.636E-01    0.137E-01
DAV:  14    -0.103426821278E+04   -0.23513E-03   -0.15843E-03  8895   0.263E-01    0.107E-01
DAV:  15    -0.103426831170E+04   -0.98923E-04   -0.42064E-04  5670   0.202E-01
   1 F= -.10342683E+04 E0= -.10342247E+04  d E =-.872707E-01

  FREE ENERGIE OF THE ION-ELECTRON SYSTEM (eV)
  ---------------------------------------------------
  free  energy   TOTEN  =     -1034.26831170 eV

  energy  without entropy=    -1034.18104098  energy(sigma->0) =    -1034.22467634

 dipolmoment           0.000000      0.000000     -0.256812 electrons x Angstroem

 POSITION                                       TOTAL-FORCE (eV/Angst)
 -----------------------------------------------------------------------------------
      4.05313      4.56385      8.49353         0.031640      0.042582     -0.033045
      4.02625     12.69464      9.88968        -0.001714     -0.015079      0.024598
      4.01593     18.83884     10.88398        -0.077382      0.121899     -0.174593
      4.02223      8.00843     14.47465         0.005880     -0.026404     -0.014216
      4.00453     18.03871     16.53088         0.021397      0.008357      0.021534
      1.85876      2.92172     16.62202         0.015214      0.040664     -0.022836
      1.98884     14.57764     17.41226        -0.006499     -0.049798      0.053906
      4.02639     10.99129     17.57752        -0.042795     -0.053799      0.143958
      8.09960      4.56385      8.49353         0.031542      0.042511     -0.032983
      8.07272     12.69464      9.88968        -0.001941     -0.014637      0.023700
      8.06240     18.83884     10.88398        -0.077412      0.118802     -0.171003
      8.07133      7.98767     14.44984        -0.009199     -0.044115     -0.009028
      8.04973     18.03599     16.53154         0.026301      0.013545      0.021971
      5.90680      2.91461     16.61322         0.006433      0.061978     -0.031731
      6.03555     14.57893     17.40788         0.001245     -0.051682      0.074507
      8.07450     11.00560     17.70744        -0.011926     -0.074092      0.097614
      0.08964      9.33344     20.04379        -0.023019     -0.108105     -0.052268
      8.13681     10.44977     19.70365         0.001518      0.224490     -0.040521
      0.13458      8.26331     20.47432         0.022344     -0.114665      0.096904
      1.92435     19.26638      8.51271        -0.014991     -0.044154     -0.037120
      4.01954     16.31035      9.24520         0.008910     -0.012257     -0.041397
      3.99826      4.74155     11.50217        -0.035311      0.237916      0.198919
      1.99889     11.62484     11.50245         0.025830     -0.240556      0.032101
      4.02019     16.77038     13.34423        -0.007861     -0.016070     -0.030565
      4.01829     11.48857     14.16818        -0.002333     -0.012888      0.013891
      1.99368     14.14085     14.34292        -0.011637      0.020639     -0.014456
      2.02188      6.37032     16.90128         0.000923     -0.047416      0.023767
      5.97082     19.26638      8.51271        -0.015677     -0.044291     -0.037092
      8.06601     16.31035      9.24520         0.008464     -0.012487     -0.041266
      8.04473      4.74155     11.50217        -0.034658      0.238517      0.195920
      6.04536     11.62484     11.50245         0.029003     -0.240596      0.030274
      8.06666     16.77038     13.34423        -0.008724     -0.014251     -0.029503
      8.06267     11.48400     14.17657        -0.000988      0.002852     -0.004946
      6.04375     14.13762     14.34369        -0.020086      0.029082     -0.019664
      6.02830      6.36945     16.89231        -0.020794     -0.046301      0.030788
      2.01380     13.91398      8.64124        -0.009022     -0.058565     -0.208837
      3.74742      0.09090      9.41689        -0.055486     -0.028098      0.042880
      2.05315      3.70190      9.68848        -0.101954      0.175051      0.103918
      4.02210     10.10858     10.02121        -0.000525      0.059467     -0.120147
      1.99848     17.47887     11.02590        -0.028516      0.002823     -0.251459
      4.03069     13.73240     12.21024        -0.008975      0.097745      0.128038
      1.98871      9.47803     13.34212         0.022450     -0.067562     -0.020783
      1.97566     18.74453     15.15896         0.025576     -0.142704      0.063398
      3.89607      4.15309     15.68956        -0.011761     -0.016628      0.103985
      4.00490     15.56003     16.19425         0.030074     -0.140424      0.001579
      1.98876     12.16839     16.47238         0.010868      0.094810     -0.021435
      4.01950      8.45640     17.02370        -0.002279      0.009152     -0.039779
      6.06027     13.91398      8.64124        -0.008909     -0.058544     -0.209278
      7.79389      0.09090      9.41689        -0.055441     -0.025668      0.044686
      6.09961      3.70190      9.68848        -0.101747      0.174777      0.103706
      8.06857     10.10858     10.02121        -0.000285      0.056771     -0.116202
      6.04495     17.47887     11.02590        -0.029435      0.002924     -0.252475
      8.07715     13.73240     12.21024        -0.011665      0.093959      0.129602
      6.03518      9.47803     13.34212        -0.000577     -0.064682     -0.007061
      6.02212     18.74352     15.15728         0.025055     -0.148771      0.065168
      7.94146      4.14352     15.68705        -0.009144     -0.010964      0.104571
      8.05286     15.55744     16.19660         0.015421     -0.144329     -0.005361
      6.03881     12.16885     16.48166         0.021909      0.091826     -0.036460
      8.06590      8.39095     16.94317         0.005459      0.037833      0.046295
      4.03776     13.91289      7.86963        -0.001782      0.080218      0.028137
      2.34071      1.73826      8.69481         0.086632     -0.012763      0.107977
      1.99819      5.94915      9.75496         0.010161      0.017260     -0.006472
      0.19376      2.33416     10.06554         0.022705     -0.004174     -0.125281
      1.70958      0.37907     10.58494         0.105159     -0.378576      0.106375
      3.80333      0.50199     12.12802        -0.003772     -0.001278     -0.127245
      4.01261      9.17154     12.17224        -0.004121      0.096862      0.044040
      3.99335     19.83505     14.49603         0.006222     -0.129318     -0.017735
      1.98212     16.57238     15.87356        -0.005520      0.133108     -0.045846
      4.01417     13.27518     16.43387        -0.010946      0.029070     -0.019180
      8.08423     13.91289      7.86963        -0.001926      0.080402      0.027937
      6.38718      1.73826      8.69481         0.086625     -0.012699      0.107956
      6.04466      5.94915      9.75496         0.009137      0.017352     -0.006808
      4.24023      2.33416     10.06554         0.022677     -0.004235     -0.123831
      5.75604      0.37907     10.58494         0.105208     -0.378582      0.106664
      7.84980      0.50199     12.12802        -0.004034     -0.002876     -0.127689
      8.05908      9.17154     12.17224        -0.005629      0.103349      0.030901
      8.04021     19.83752     14.49892         0.006886     -0.126043     -0.022585
      6.02983     16.57180     15.87274        -0.005798      0.131113     -0.047564
      8.05984     13.26681     16.43550        -0.001796      0.052931     -0.009206
      1.99960     10.61475      8.19171         0.000638      0.043984      0.135058
      4.01930      7.59615      9.59107        -0.006764     -0.044356      0.020197
      2.00858     14.88723     11.10883        -0.022096     -0.301735      0.147971
      1.97975      7.09507     12.22151         0.006621      0.176349     -0.189898
      1.87409      2.40514     12.26153         0.053848     -0.115655      0.217404
      1.97012     19.58383     12.69112        -0.023521      0.288627     -0.155754
      1.88314      4.71985     14.04555        -0.008320     -0.035299     -0.002311
      3.83853      1.67331     14.62921         0.023577      0.055999     -0.067066
      1.98952      9.59313     16.00793         0.014996      0.018401     -0.039781
      1.79490      0.11354     16.53884         0.008931      0.117649      0.055258
      6.04606     10.61475      8.19171        -0.000761      0.044004      0.135020
      8.06576      7.59615      9.59107        -0.006581     -0.043485      0.019426
      6.05504     14.88723     11.10883        -0.021279     -0.301720      0.148704
      6.02622      7.09507     12.22151        -0.005111      0.178893     -0.187625
      5.92056      2.40514     12.26153         0.046399     -0.115197      0.218780
      6.01659     19.58383     12.69112        -0.014742      0.290212     -0.160802
      5.93381      4.72028     14.04456        -0.014429     -0.038344     -0.007275
      7.88811      1.67437     14.62579         0.025401      0.046887     -0.066183
      6.04903      9.59479     16.01170        -0.013736      0.011823     -0.055152
      5.84825      0.11076     16.53686         0.008052      0.121448      0.058814
 -----------------------------------------------------------------------------------
    total drift:                                0.070394      0.043660     -0.017135
```

For CO₂ alone:

```
  FREE ENERGIE OF THE ION-ELECTRON SYSTEM (eV)
  ---------------------------------------------------
  free  energy   TOTEN  =       -25.19075556 eV

  energy  without entropy=      -25.19075556  energy(sigma->0) =      -25.19075556
```

So E = −1034.2247 − (−1008.6291) − (−25.1908) = −0.405 eV, against PET-MAD's −0.517. The largest force on the molecule's atoms is 0.23 eV/Å.

### Result

| Molecule | PET-MAD (eV) | DFT at that geometry, where checked (eV) | Closest contacts (Å) |
| --- | --- | --- | --- |
| H₂O | −0.81 | −0.84 | O–Li 2.01, H–Li 2.20 |
| H₂O, split | −0.78 | −0.57 | H–Li 1.74, O–Li 1.80 |
| NH₃ | −0.76 | −0.80 | N–Li 2.07, H–Li 2.57 |
| CO₂ | −0.52 | −0.40 | O–Li 2.07, C–Li 2.88 |
| CO | −0.47 |  | C–Li 2.18, O–Li 3.30 |

DFT differs from PET-MAD by −0.03, +0.20, −0.04 and +0.11 eV. The largest in size, 0.20 eV, is taken as PET-MAD's error bar for the molecules that were checked.

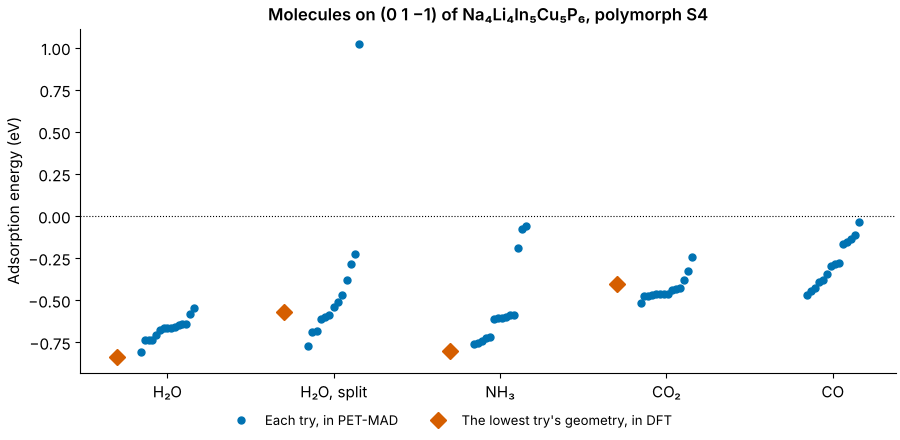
The adsorption energy at the end of each try that counts. Below zero the molecule is bound.

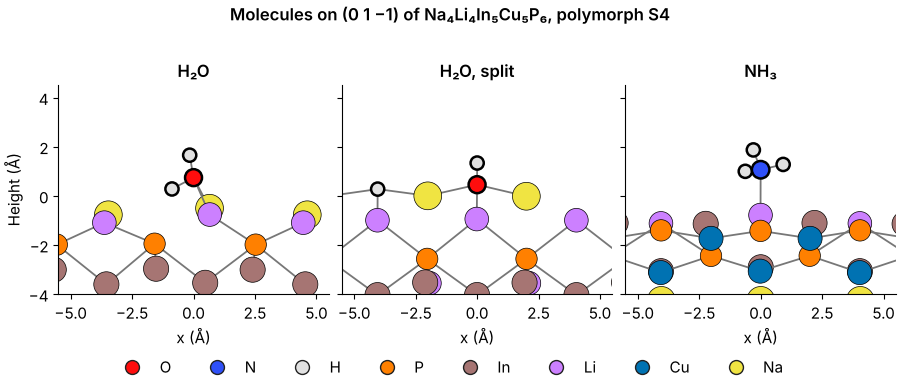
The geometries of the most strongly bound molecules in PET-MAD, seen along y, with a slice of the slab 7.2 Å deep. The molecule's atoms have heavy outlines and are drawn in front, and heights are from the face's outermost atom, which can lie outside the slice.

### Limits

These are static energies at 0 K for one molecule in each cell, with no zero-point energy or entropy. No barrier to splitting was calculated, and a search from random starts can miss the lowest site. Molecules with a spin, such as O₂, were left out, as PET-MAD has none. CO₂ was only started straight, and its lowest try stayed nearly so. Bent and bonded to the face, it might bind far more strongly. Under H₂O, split, an atom of the face moves 2.5 Å.

## Native point defects in polymorph S4 of Na₄Li₄In₅Cu₅P₆

### The set-up

The host is state S3, which belongs to polymorph S4. Its space group is P1, with 48 atoms in its smallest cell.

Each defect is put in a supercell of 96 atoms, whose edges are 8.09, 14.42 and 15.10 Å and whose angles are 90.2°, 90.1° and 90.6°. A defect lies 8.09 Å from its nearest image. The supercell's vectors are the rows (2, 0, 0), (0, 1, 0) and (0, 0, 1) in the small cell's. The cell is held at the perfect crystal's size and shape, as suits a dilute defect, and all the atoms move, with no symmetry imposed.

The energies are from VASP in r²SCAN+rVV10, with plane waves to 330 eV and lighter PAW datasets than the crystal's own relaxation had, as is usual for supercells. The supercell's k-mesh is 3×2×2, with a Gaussian smearing of 0.1 eV. The atoms are relaxed on it. A mesh with one more point along each axis then gives the energies that are used, and the difference measures their error. VASP's output for the small cell, with these settings, ended as follows.

```
       N       E                     dE             d eps       ncg     rms          rms(c)
DAV:   1    -0.497495814938E+03   -0.49750E+03   -0.84185E-05  9320   0.669E-02    0.703E-02
DAV:   2    -0.497495823940E+03   -0.90022E-05   -0.86180E-05  8510   0.359E-02    0.853E-02
DAV:   3    -0.497495826721E+03   -0.27813E-05   -0.43485E-05  8510   0.237E-02
   1 F= -.49749583E+03 E0= -.49748467E+03  d E =-.223202E-01

  free  energy   TOTEN  =      -497.49582672 eV
  energy  without entropy=     -497.47350656  energy(sigma->0) =     -497.48466664
```

The perfect supercell's runs took 46 min of wall time on 16 CPU cores. VASP's last iterations for it, and its energy in eV, were these.

```
       N       E                     dE             d eps       ncg     rms          rms(c)
...
DAV:   7    -0.994726728474E+03    0.30624E-01   -0.16059E-01  7704   0.485E+00    0.812E-01
DAV:   8    -0.994728467574E+03   -0.17391E-02   -0.44784E-02  8824   0.114E+00    0.691E-01
DAV:   9    -0.994729507587E+03   -0.10400E-02   -0.18723E-02  7208   0.118E+00    0.548E-01
DAV:  10    -0.994729068380E+03    0.43921E-03   -0.77073E-03  7648   0.835E-01    0.192E-01
DAV:  11    -0.994728692603E+03    0.37578E-03   -0.25916E-03  7520   0.570E-01    0.964E-02
DAV:  12    -0.994728689591E+03    0.30122E-05   -0.93047E-04  5736   0.143E-01
   1 F= -.99472869E+03 E0= -.99468856E+03  d E =-.802580E-01

  free  energy   TOTEN  =      -994.72868959 eV
  energy  without entropy=     -994.64843156  energy(sigma->0) =     -994.68856057
```

With the second sampling of k, which measures the error of the first, it gave this.

```
   1 F= -.99502145E+03 E0= -.99499915E+03  d E =-.446095E-01
```

With these settings the largest force in the small cell was 0.062 eV/Å, so its atoms were relaxed again, which left 0.111 eV/Å on a 8×3×3 mesh. All the work on the small cell took 103 min of wall time on 60 CPU cores. The perfect supercell's energy is −994.6886 eV, or −10.3613 eV per atom, against −497.4847/48 = −10.3643 from the small cell on that mesh. On the denser mesh the supercell's is −994.9991 eV, which is the one that the defects are compared with. The runs have no spin.

A defect's formation energy is

E_f = E_defect − E_perfect − Σ n_i μ_i,

where n_i atoms of element i are added from a reservoir at the chemical potential μ_i. With no gap to speak of in these runs, the electrons screen any charge, so only neutral cells are needed.

### The chemical potentials

The potentials must add up to the crystal's energy, and mustn't be so high that another phase would grow instead. From the competing phases that the structure search had relaxed in its learned potential, those that bound this region were picked, with the pure elements, and calculated with the supercells' settings. Each takes the form that that potential puts lowest at 0 K, or a nearly equal one, so molecular elements are solids or lone molecules with no thermal energy. A phase whose cell had already been relaxed in DFT, for the crystal's stability, keeps that cell, and only its atoms move. A large or difficult phase's cell was relaxed in the machine-learned potential that the table names, and only its atoms in DFT.

VASP's last line for each phase is this, with the cell that it's for.

```
P4              1 F= -.35570769E+02 E0= -.35570769E+02  d E =-.110879E-23
P1In1           1 F= -.31805047E+02 E0= -.31805047E+02  d E =-.320121E-25
Li6P2           1 F= -.38006010E+02 E0= -.38006010E+02  d E =-.548505E-23
Li4P2Cu2        1 F= -.53126389E+02 E0= -.53125202E+02  d E =-.237389E-02
Na4Cu2P2        1 F= -.55659420E+02 E0= -.55659420E+02  d E =-.981807E-30
Na24In8P16      1 F= -.42460692E+03 E0= -.42460692E+03  d E =-.418335E-25
In1             1 F= -.22215227E+02 E0= -.22213985E+02  d E =-.248297E-02
Na8             1 F= -.26206601E+02 E0= -.26192075E+02  d E =-.290524E-01
In14Cu20        1 F= -.52375593E+03 E0= -.52374031E+03  d E =-.312411E-01
Li4             1 F= -.92857318E+01 E0= -.92817744E+01  d E =-.791478E-02
Cu28In12        1 F= -.56358271E+03 E0= -.56356146E+03  d E =-.425005E-01
Cu1             1 F= -.10538473E+02 E0= -.10537720E+02  d E =-.150611E-02
In2Cu1          1 F= -.55190008E+02 E0= -.55186561E+02  d E =-.689305E-02
Na2In4          1 F= -.96802603E+02 E0= -.96798590E+02  d E =-.802592E-02
Na1P2Cu2        1 F= -.44025621E+02 E0= -.44022572E+02  d E =-.609654E-02
Na3P2Cu3        1 F= -.62385298E+02 E0= -.62385298E+02  d E =-.100871E-26
Li6P4In2        1 F= -.10228966E+03 E0= -.10228966E+03  d E =-.756237E-11
Li4Na8P8In4     1 F= -.21019767E+03 E0= -.21019767E+03  d E =-.389272E-23
Na4In12         1 F= -.28267674E+03 E0= -.28266715E+03  d E =-.191803E-01
```

A phase's energy is its E0 over its atoms, and its formation energy is that less the pure elements' in the same proportions. For the crystal that is −10.3643 − (0.1667 × (−3.2740) + 0.1667 × (−2.3204) + 0.2083 × (−22.2140) + 0.2083 × (−10.5377) + 0.2500 × (−8.8927)) = −0.385 eV per atom.

| Phase | Space group | Energy (eV/atom) | Formation energy (eV/atom) | In the learned potential | Source |
|---|---|---|---|---|---|
| P | Cmce | −8.8927 | 0.000 | 0.000 | DFT |
| InP | F-43m | −15.9025 | −0.349 | −0.318 | DFT |
| Li₃P | P6_3/mmc | −4.7508 | −0.787 | −0.808 | DFT |
| Li₂CuP | P6_3/mmc | −6.6407 | −0.623 | −0.618 | DFT |
| Na₂CuP | Cmcm | −6.9574 | −0.463 | −0.426 | DFT |
| Na₃InP₂ | P2_1/c | −8.8460 | −0.542 | −0.485 | DFT, in PET-MAD's cell |
| In | I4/mmm | −22.2140 | 0.000 | 0.000 | DFT |
| Na | I-43d | −3.2740 | 0.000 | 0.000 | DFT |
| In₇Cu₁₀ | C2/m | −15.4041 | −0.059 | −0.071 | DFT |
| Li | P6_3/mmc | −2.3204 | 0.000 | 0.000 | DFT |
| In₃Cu₇ | P-1 | −14.0890 | −0.048 | −0.072 | DFT |
| Cu | Fm-3m | −10.5377 | 0.000 | 0.000 | DFT |
| In₂Cu | Fm-3m | −18.3955 | −0.074 | −0.046 | DFT |
| NaIn₂ | Imma | −16.1331 | −0.232 | −0.156 | DFT |
| NaCu₂P₂ | I4/mmm | −8.8045 | −0.378 | −0.311 | DFT |
| Na₃Cu₃P₂ | R-3m | −7.7982 | −0.396 | −0.358 | DFT |
| Li₃InP₂ | I-42d | −8.5241 | −0.697 | −0.691 | DFT |
| Na₂LiInP₂ | Cmce | −8.7582 | −0.614 | −0.579 | DFT |
| NaIn₃ | Pnma | −17.6667 | −0.188 | −0.122 | DFT |
| Na₄Li₄In₅Cu₅P₆ | P1 | −10.3643 | −0.385 |  | DFT |

With these settings the crystal lies 69 meV per atom above a mixture of InP, In₃Cu₇, NaCu₂P₂, Li₃InP₂ and Na₂LiInP₂, so no chemical potentials make it stable. A choice has to be made, and the one made here is to raise every other phase by those 69 meV per atom. The crystal then just touches that mixture, and the potentials can move only as far as the mixture's own can. This describes a metastable crystal that is kept from splitting, and a potential can exceed its pure element's by that much.

Writing Δμ for a potential less the pure element's, the crystal requires 0.1667 Δμ(Na) + 0.1667 Δμ(Li) + 0.2083 Δμ(In) + 0.2083 Δμ(Cu) + 0.2500 Δμ(P) = −0.385 eV. The region's corners are these, in eV.

| Δμ(Na) | Δμ(Li) | Δμ(In) | Δμ(Cu) | Δμ(P) | Phases that it touches |
|---|---|---|---|---|---|
| −0.65 | −0.90 | −0.06 | 0.05 | −0.50 | InP, In₃Cu₇, NaCu₂P₂, Li₃InP₂, Na₂LiInP₂ |

So the neighbouring phases leave the potentials no room, and there is only one condition, fixed by those rival phases.

### Choosing each defect's site

The small cell has 48 distinct sites, and the widest corners of the atoms' Voronoi cells give 8 distinct voids. Its vectors are (4.046, 0.002, −0.002), (−0.148, 14.421, −0.008) and (−0.018, −0.039, 15.103) Å.

| Site | Fractional coordinates | In the small cell | Nearest atom (Å) |
|---|---|---|---|
| Na1 | 0.994 0.171 0.335 | 1 |  |
| Na2 | 0.487 0.019 0.233 | 1 |  |
| Na3 | 0.503 0.047 0.479 | 1 |  |
| Na4 | 0.995 0.367 0.128 | 1 |  |
| Na5 | 0.005 0.661 0.341 | 1 |  |
| Na6 | 0.503 0.545 0.204 | 1 |  |
| Na7 | 0.503 0.522 0.458 | 1 |  |
| Na8 | 0.010 0.852 0.789 | 1 |  |
| Li1 | 0.497 0.206 0.633 | 1 |  |
| Li2 | 0.986 0.145 0.141 | 1 |  |
| Li3 | 0.997 0.476 0.910 | 1 |  |
| Li4 | 0.000 0.369 0.483 | 1 |  |
| Li5 | 0.507 0.678 0.047 | 1 |  |
| Li6 | 0.020 0.862 0.214 | 1 |  |
| Li7 | 0.013 0.850 0.508 | 1 |  |
| Li8 | 0.019 0.695 0.932 | 1 |  |
| In1 | 0.482 0.200 0.022 | 1 |  |
| In2 | 0.498 0.346 0.320 | 1 |  |
| In3 | 0.491 0.002 0.866 | 1 |  |
| In4 | 0.493 0.310 0.795 | 1 |  |
| In5 | 0.988 0.158 0.798 | 1 |  |
| In6 | 0.493 0.978 0.676 | 1 |  |
| In7 | 0.511 0.844 0.357 | 1 |  |
| In8 | 0.010 0.632 0.736 | 1 |  |
| In9 | 0.508 0.775 0.643 | 1 |  |
| In10 | 0.503 0.469 0.689 | 1 |  |
| Cu1 | 0.988 0.286 0.934 | 1 |  |
| Cu2 | 0.501 0.510 0.018 | 1 |  |
| Cu3 | 0.997 0.197 0.522 | 1 |  |
| Cu4 | 0.971 0.087 0.963 | 1 |  |
| Cu5 | 0.070 0.880 0.980 | 1 |  |
| Cu6 | 0.593 0.847 0.085 | 1 |  |
| Cu7 | 0.452 0.015 0.040 | 1 |  |
| Cu8 | 0.007 0.697 0.151 | 1 |  |
| Cu9 | 0.006 0.673 0.546 | 1 |  |
| Cu10 | 0.514 0.708 0.815 | 1 |  |
| P1 | 0.951 0.979 0.096 | 1 |  |
| P2 | 0.490 0.217 0.199 | 1 |  |
| P3 | 0.002 0.456 0.325 | 1 |  |
| P4 | 0.498 0.250 0.470 | 1 |  |
| P5 | 0.994 0.089 0.634 | 1 |  |
| P6 | 0.492 0.368 0.957 | 1 |  |
| P7 | 0.004 0.573 0.055 | 1 |  |
| P8 | 0.509 0.751 0.206 | 1 |  |
| P9 | 0.011 0.955 0.368 | 1 |  |
| P10 | 0.507 0.717 0.477 | 1 |  |
| P11 | 0.004 0.520 0.593 | 1 |  |
| P12 | 0.542 0.812 0.928 | 1 |  |
| void 1 | 0.999 0.336 0.667 | 1 | 2.8 |
| void 2 | 0.002 0.405 0.761 | 1 | 2.47 |
| void 3 | 0.498 0.538 0.838 | 1 | 2.47 |
| void 4 | 0.505 0.612 0.609 | 1 | 2.4 |
| void 5 | 0.501 0.383 0.558 | 1 | 2.33 |
| void 6 | 0.489 0.163 0.873 | 1 | 2.32 |
| void 7 | 0.990 0.911 0.648 | 1 | 2.29 |
| void 8 | 0.004 0.476 0.759 | 1 | 2.28 |

Every vacancy, interstitial and antisite was first relaxed, shaken and neutral, in the potential PET-MAD, with the far atoms held, and the lowest site of each kind went on to DFT. Cations and anions were put on one another's sites only where their electronegativities are close. The table gives the energy that it returned for each, in eV, with a star where the relaxation hadn't ended. The perfect supercell's was −375.075.

| Defect | Sites | Chosen |
|---|---|---|
| Na vacancy | Na1 −372.412; Na2 −372.523; Na3 −372.416; Na4 −372.022; Na5 −372.591; Na6 −372.246; Na7 −372.510; Na8 −372.847 | Na8 |
| Na interstitial | void 1 −376.703; void 2 −375.797; void 3 −376.267; void 4 −375.270; void 5 −376.431; void 6 −374.918*; void 7 −375.701; void 8 −376.347 | void 1 |
| Na-on-Li antisite | Li1 −374.064; Li2 −373.404; Li3 −374.392; Li4 −374.110; Li5 −373.485; Li6 −373.594; Li7 −374.310; Li8 −373.890 | Li3 |
| Na-on-In antisite | In1 −373.351; In2 −372.781; In3 −373.479; In4 −373.184; In5 −373.787; In6 −373.421; In7 −373.230; In8 −373.160; In9 −373.508; In10 −373.479 | In5 |
| Na-on-Cu antisite | Cu1 −371.384; Cu2 −370.972; Cu3 −371.446; Cu4 −371.294; Cu5 −372.022*; Cu6 −372.274; Cu7 −371.071; Cu8 −371.751; Cu9 −371.543; Cu10 −372.455 | Cu10 |
| Li vacancy | Li1 −371.932; Li2 −371.753; Li3 −371.661; Li4 −371.663; Li5 −371.784; Li6 −371.799; Li7 −372.045; Li8 −371.749 | Li7 |
| Li interstitial | void 1 −377.492; void 2 −377.484; void 3 −377.348; void 4 −377.186; void 5 −377.545; void 6 −376.882; void 7 −376.829; void 8 −377.481 | void 5 |
| Li-on-Na antisite | Na1 −375.636; Na2 −375.773; Na3 −375.659; Na4 −375.414; Na5 −375.583; Na6 −375.656; Na7 −375.719; Na8 −375.843 | Na8 |
| Li-on-In antisite | In1 −374.512; In2 −374.064; In3 −374.505; In4 −374.476; In5 −374.712; In6 −374.567; In7 −374.724; In8 −374.292; In9 −374.584; In10 −374.623 | In7 |
| Li-on-Cu antisite | Cu1 −373.285; Cu2 −373.127; Cu3 −373.200; Cu4 −373.048; Cu5 −373.531; Cu6 −373.783; Cu7 −373.136; Cu8 −373.386; Cu9 −373.362; Cu10 −373.409 | Cu6 |
| In vacancy | In1 −370.885; In2 −370.077; In3 −371.370; In4 −371.305; In5 −371.438; In6 −371.231; In7 −370.637; In8 −371.079; In9 −371.461; In10 −371.036 | In9 |
| In interstitial | void 1 −377.217; void 2 −376.986*; void 3 −377.458; void 4 −376.658*; void 5 −377.397; void 6 −375.922*; void 7 −376.151; void 8 −377.444* | void 3 |
| In-on-Na antisite | Na1 −375.048; Na2 −374.951; Na3 −375.150; Na4 −374.921; Na5 −375.134; Na6 −375.101; Na7 −375.021; Na8 −375.478 | Na8 |
| In-on-Li antisite | Li1 −374.336; Li2 −374.259; Li3 −374.735; Li4 −374.207; Li5 −373.988; Li6 −373.670; Li7 −374.522; Li8 −374.628 | Li3 |
| In-on-Cu antisite | Cu1 −372.527; Cu2 −373.034; Cu3 −372.405; Cu4 −373.240; Cu5 −372.816; Cu6 −372.728; Cu7 −372.361; Cu8 −372.616; Cu9 −372.574; Cu10 −373.603 | Cu10 |
| In-on-P antisite | P1 −370.302; P2 −369.811; P3 −369.798; P4 −370.156; P5 −370.830; P6 −370.185; P7 −369.443; P8 −369.821; P9 −370.031; P10 −370.272; P11 −370.351; P12 −370.588 | P5 |
| Cu vacancy | Cu1 −370.462; Cu2 −370.017; Cu3 −370.236; Cu4 −370.035; Cu5 −370.204; Cu6 −370.437; Cu7 −370.490; Cu8 −370.247; Cu9 −370.248; Cu10 −370.871 | Cu10 |
| Cu interstitial | void 1 −378.390; void 2 −378.401; void 3 −379.012; void 4 −378.533; void 5 −378.717; void 6 −378.691; void 7 −378.392; void 8 −378.391* | void 3 |
| Cu-on-Na antisite | Na1 −376.409; Na2 −376.471; Na3 −376.233; Na4 −376.118; Na5 −376.108; Na6 −376.494; Na7 −376.474; Na8 −376.637 | Na8 |
| Cu-on-Li antisite | Li1 −375.835; Li2 −376.468; Li3 −375.804; Li4 −375.812; Li5 −376.221; Li6 −376.069; Li7 −375.782; Li8 −376.256 | Li2 |
| Cu-on-In antisite | In1 −375.986; In2 −375.404; In3 −375.884; In4 −376.282; In5 −376.027; In6 −376.007; In7 −376.152; In8 −376.025; In9 −376.007; In10 −376.100 | In4 |
| Cu-on-P antisite | P1 −371.566; P2 −371.318; P3 −370.816; P4 −370.691; P5 −371.732; P6 −371.563; P7 −370.488; P8 −370.983; P9 −370.916; P10 −371.507; P11 −371.424; P12 −371.464 | P5 |
| P vacancy | P1 −367.502; P2 −367.320; P3 −367.276; P4 −366.232; P5 −367.409; P6 −367.562; P7 −365.764; P8 −366.441; P9 −367.359; P10 −367.392; P11 −367.750; P12 −366.587 | P11 |
| P interstitial | void 1 −379.888; void 2 −379.856; void 3 −381.337; void 4 −379.459; void 5 −380.281; void 6 −379.580; void 7 −380.176; void 8 −379.472 | void 3 |
| P-on-In antisite | In1 −376.868; In2 −376.233; In3 −377.881; In4 −377.181; In5 −377.449; In6 −376.920; In7 −376.214; In8 −377.397; In9 −377.176; In10 −376.913 | In3 |
| P-on-Cu antisite | Cu1 −374.723; Cu2 −375.093; Cu3 −374.957; Cu4 −375.779; Cu5 −374.989; Cu6 −374.711; Cu7 −375.055; Cu8 −374.820; Cu9 −374.509; Cu10 −376.065 | Cu10 |

Together these 240 relaxations took 5 min of wall time on 60 CPU cores.

### The defects, one by one

Each energy's error bar adds these in quadrature, in this order: its change with the second sampling of k, and the energy that the optimiser still expected to gain, or that of the last three steps where a large force was left. The sum goes up to the next 0.01 eV, unless it's within 0.003 eV of the one below, and is never under 0.01 eV. In VASP's lines F is the free energy and E0 the energy without smearing, which is the one used, and the count of steps starts again whenever the program did.

#### The Na vacancy, on site Na8

##### Charge 0

VASP printed this energy after each step of the relaxation, in eV, and then these last iterations.

```
   1 F= -.99066186E+03 E0= -.99063115E+03  d E =-.614105E-01
   1 F= -.99069314E+03 E0= -.99066233E+03  d E =-.990693E+03
   2 F= -.99070805E+03 E0= -.99067697E+03  d E =-.990708E+03
   3 F= -.99051353E+03 E0= -.99048081E+03  d E =-.990514E+03
   4 F= -.99070747E+03 E0= -.99067582E+03  d E =-.990707E+03
   5 F= -.99071356E+03 E0= -.99068213E+03  d E =-.990714E+03
   6 F= -.99071532E+03 E0= -.99068405E+03  d E =-.990715E+03
   7 F= -.99071688E+03 E0= -.99068554E+03  d E =-.990717E+03
   8 F= -.99068561E+03 E0= -.99065439E+03  d E =-.990686E+03
   9 F= -.99071695E+03 E0= -.99068560E+03  d E =-.990717E+03
  10 F= -.99071844E+03 E0= -.99068708E+03  d E =-.990718E+03
  11 F= -.99069503E+03 E0= -.99066307E+03  d E =-.990695E+03
  12 F= -.99071791E+03 E0= -.99068616E+03  d E =-.990718E+03
   1 F= -.99071931E+03 E0= -.99068762E+03  d E =-.633832E-01

       N       E                     dE             d eps       ncg     rms          rms(c)
...
DAV:   2    -0.990720208637E+03    0.25231E-01   -0.24588E-01 11745   0.407E+00    0.131E+00
DAV:   3    -0.990719493698E+03    0.71494E-03   -0.86103E-02  9850   0.347E+00    0.888E-01
DAV:   4    -0.990719478805E+03    0.14893E-04   -0.47018E-02  9730   0.244E+00    0.430E-01
DAV:   5    -0.990719531508E+03   -0.52703E-04   -0.16021E-02  9510   0.121E+00    0.181E-01
DAV:   6    -0.990719439689E+03    0.91819E-04   -0.37748E-03  8250   0.592E-01    0.139E-01
DAV:   7    -0.990719310266E+03    0.12942E-03   -0.10709E-03  6160   0.236E-01
   1 F= -.99071931E+03 E0= -.99068762E+03  d E =-.633832E-01

  free  energy   TOTEN  =      -990.71931027 eV
  energy  without entropy=     -990.65592705  energy(sigma->0) =     -990.68761866
```

It started from PET-MAD's structure, slightly shaken. In 14 steps F fell by 0.06 eV, E0 ended at −990.6876 eV, and the largest force ended at 0.036 eV/Å. The relaxation and the second sampling of k took 34 min of wall time on 60 CPU cores.

Its atoms are Li 1 to 16, Na 17 to 31, P 32 to 55, Cu 56 to 75 and In 76 to 95. These are the relaxed atoms nearest to the defect, and any others that moved far.

| Atom | From the defect (Å) | Offset x, y, z (Å) | Moved (Å) |
|---|---|---|---|
| Cu75 | 2.83 | −1.95 −2.02 0.38 | 0.10 |
| Cu60 | 2.84 | 0.21 0.45 2.80 | 0.09 |
| P55 | 2.87 | −1.88 −0.57 2.09 | 0.02 |
| Cu65 | 2.91 | 2.05 −2.03 0.39 | 0.07 |
| In78 | 2.96 | 1.82 2.04 1.13 | 0.16 |
| In88 | 3.00 | −1.93 2.01 1.13 | 0.26 |
| In84 | 3.03 | 1.85 −1.07 −2.14 | 0.19 |
| In94 | 3.03 | −1.85 −1.07 −2.15 | 0.18 |
| Li8 | 3.07 | 0.07 −2.19 2.15 | 0.07 |
| P43 | 3.07 | 2.16 −0.56 2.11 | 0.02 |
| In81 | 3.08 | 1.84 1.79 −1.69 | 0.10 |
| In91 | 3.22 | −2.05 1.81 −1.70 | 0.06 |
| In83 | 3.31 | 0.04 −3.22 −0.74 | 0.07 |
| Na31 | 4.04 | 4.04 0.04 −0.04 | 0.06 |

E_defect − E_perfect = −990.6876 − (−994.6886) = 4.001 eV.

With the second sampling of k the same atoms gave this.

```
   1 F= -.99088443E+03 E0= -.99085751E+03  d E =-.538445E-01
```

There the difference is −990.8575 − (−994.9991) = 4.142 eV, which is the one used, as that mesh is denser. The error bar is √(0.141² + 0.002²), which is rounded to 0.14 eV.

Against the pure elements, E_f = 4.142 + (−3.274) = 0.87 ± 0.14 eV. It becomes 0.87 + (−0.65) = 0.22 eV when fixed by the rival phases.

#### The Na interstitial, from void 1

##### Charge 0

VASP printed this energy after each step of the relaxation, in eV, and then these last iterations.

```
   1 F= -.99816471E+03 E0= -.99812043E+03  d E =-.885661E-01
   1 F= -.99820154E+03 E0= -.99815735E+03  d E =-.998202E+03
   2 F= -.99821091E+03 E0= -.99816705E+03  d E =-.998211E+03
   3 F= -.99819108E+03 E0= -.99814932E+03  d E =-.998191E+03
   4 F= -.99821688E+03 E0= -.99817418E+03  d E =-.998217E+03
   5 F= -.99821806E+03 E0= -.99817548E+03  d E =-.998218E+03
   6 F= -.99822094E+03 E0= -.99817899E+03  d E =-.998221E+03
   7 F= -.99816297E+03 E0= -.99813023E+03  d E =-.998163E+03
   8 F= -.99822325E+03 E0= -.99818390E+03  d E =-.998223E+03
   9 F= -.99822525E+03 E0= -.99818635E+03  d E =-.998225E+03
  10 F= -.99808852E+03 E0= -.99805759E+03  d E =-.998089E+03
  11 F= -.99822191E+03 E0= -.99818536E+03  d E =-.998222E+03
  12 F= -.99822588E+03 E0= -.99818919E+03  d E =-.998226E+03
  13 F= -.99818397E+03 E0= -.99814980E+03  d E =-.998184E+03
   1 F= -.99822572E+03 E0= -.99818898E+03  d E =-.734775E-01

       N       E                     dE             d eps       ncg     rms          rms(c)
...
DAV:   8    -0.998255869230E+03   -0.31644E-02   -0.20449E-01  8090   0.424E+00    0.294E+00
DAV:   9    -0.998229705413E+03    0.26164E-01   -0.18535E-01 10180   0.511E+00    0.105E+00
DAV:  10    -0.998225278557E+03    0.44269E-02   -0.92687E-02 10290   0.245E+00    0.687E-01
DAV:  11    -0.998225869774E+03   -0.59122E-03   -0.26066E-02  8830   0.109E+00    0.501E-01
DAV:  12    -0.998225746098E+03    0.12368E-03   -0.53396E-03  8150   0.395E-01    0.370E-01
DAV:  13    -0.998225718025E+03    0.28073E-04   -0.15253E-03  6870   0.235E-01
   1 F= -.99822572E+03 E0= -.99818898E+03  d E =-.734775E-01

  free  energy   TOTEN  =      -998.22571803 eV
  energy  without entropy=     -998.15224049  energy(sigma->0) =     -998.18897926
```

It started from PET-MAD's structure, slightly shaken. In 15 steps F fell by 0.06 eV, E0 ended at −998.1890 eV, and the largest force ended at 0.045 eV/Å. The relaxation and the second sampling of k took 48 min of wall time on 60 CPU cores.

Its atoms are Li 1 to 16, Na 17 to 33, P 34 to 57, Cu 58 to 77 and In 78 to 97. These are the relaxed atoms nearest to the defect, and any others that moved far.

| Atom | From the defect (Å) | Offset x, y, z (Å) | Moved (Å) |
|---|---|---|---|
| Na33 (the defect's) | 0.00 | 0.00 0.00 0.00 |  |
| Cu60 | 2.73 | 0.04 −1.98 −1.88 | 0.01 |
| P56 | 2.76 | 0.02 2.66 −0.74 | 0.06 |
| Li4 | 2.82 | 0.03 0.46 −2.78 | 0.32 |
| Li1 | 2.91 | −2.09 −2.02 −0.16 | 0.21 |
| Li9 | 2.95 | 2.16 −2.00 −0.17 | 0.20 |
| In81 | 3.12 | −2.17 −0.30 2.22 | 0.16 |
| In91 | 3.13 | 2.18 −0.30 2.22 | 0.16 |
| In87 | 3.17 | −2.07 2.23 0.90 | 0.40 |
| In97 | 3.18 | 2.11 2.21 0.86 | 0.36 |
| In82 | 3.38 | 0.01 −2.44 2.34 | 0.10 |
| P38 | 3.47 | 0.04 −3.47 −0.14 | 0.07 |
| P37 | 3.49 | −1.98 −1.17 −2.62 | 0.05 |
| P49 | 3.53 | 2.05 −1.17 −2.63 | 0.05 |
| In85 | 6.22 | −4.03 4.58 1.23 | 0.32 |

E_defect − E_perfect = −998.1890 − (−994.6886) = −3.500 eV.

With the second sampling of k the same atoms gave this.

```
   1 F= -.99850804E+03 E0= -.99848950E+03  d E =-.370855E-01
```

There the difference is −998.4895 − (−994.9991) = −3.490 eV, which is the one used, as that mesh is denser. The error bar is √(0.010² + 0.006²), which is rounded to 0.01 eV.

Against the pure elements, E_f = −3.490 − (−3.274) = −0.22 ± 0.01 eV. It becomes −0.22 − (−0.65) = 0.44 eV when fixed by the rival phases.

#### The Na-on-Li antisite, on site Li3

##### Charge 0

VASP printed this energy after each step of the relaxation, in eV, and then these last iterations.

```
   1 F= -.99558155E+03 E0= -.99553839E+03  d E =-.863126E-01
   1 F= -.99560393E+03 E0= -.99556070E+03  d E =-.995604E+03
   2 F= -.99561487E+03 E0= -.99557209E+03  d E =-.995615E+03
   3 F= -.99547091E+03 E0= -.99543587E+03  d E =-.995471E+03
   4 F= -.99561736E+03 E0= -.99557639E+03  d E =-.995617E+03
   5 F= -.99562164E+03 E0= -.99558077E+03  d E =-.995622E+03
   6 F= -.99561203E+03 E0= -.99557322E+03  d E =-.995612E+03
   7 F= -.99562450E+03 E0= -.99558498E+03  d E =-.995624E+03
   8 F= -.99562582E+03 E0= -.99558642E+03  d E =-.995626E+03
   1 F= -.99562660E+03 E0= -.99558769E+03  d E =-.778272E-01
   1 F= -.99560265E+03 E0= -.99557042E+03  d E =-.644567E-01
   1 F= -.99562779E+03 E0= -.99559094E+03  d E =-.737143E-01

       N       E                     dE             d eps       ncg     rms          rms(c)
...
DAV:   6    -0.995631683500E+03    0.14141E-01   -0.34376E-01  8900   0.476E+00    0.129E+00
DAV:   7    -0.995627622875E+03    0.40606E-02   -0.13312E-01  8670   0.244E+00    0.822E-01
DAV:   8    -0.995627939557E+03   -0.31668E-03   -0.78550E-02  8950   0.224E+00    0.403E-01
DAV:   9    -0.995627783533E+03    0.15602E-03   -0.22100E-02  8230   0.141E+00    0.266E-01
DAV:  10    -0.995627834029E+03   -0.50495E-04   -0.65120E-03  7700   0.567E-01    0.205E-01
DAV:  11    -0.995627794637E+03    0.39392E-04   -0.15494E-03  6600   0.325E-01
   1 F= -.99562779E+03 E0= -.99559094E+03  d E =-.737143E-01

  free  energy   TOTEN  =      -995.62779464 eV
  energy  without entropy=     -995.55408032  energy(sigma->0) =     -995.59093748
```

It started from PET-MAD's structure, slightly shaken. In 12 steps F fell by 0.05 eV, E0 ended at −995.5909 eV, and the largest force ended at 0.036 eV/Å. The relaxation and the second sampling of k took 53 min of wall time on 60 CPU cores.

Its atoms are Li 1 to 15, Na 16 to 32, P 33 to 56, Cu 57 to 76 and In 77 to 96. These are the relaxed atoms nearest to the defect, and any others that moved far.

| Atom | From the defect (Å) | Offset x, y, z (Å) | Moved (Å) |
|---|---|---|---|
| Na16 (the defect's) | 0.00 | 0.00 0.00 0.00 | 0.52 |
| P51 | 2.93 | 0.03 1.15 2.69 | 0.01 |
| Cu58 | 2.93 | −1.99 0.22 2.14 | 0.05 |
| Cu68 | 2.96 | 2.04 0.22 2.13 | 0.05 |
| P38 | 2.97 | −2.01 −1.81 1.20 | 0.03 |
| P50 | 2.98 | 2.04 −1.81 1.20 | 0.03 |
| Cu57 | 3.13 | 0.01 −3.01 0.86 | 0.03 |
| Li15 | 3.14 | 0.07 3.01 0.87 | 0.10 |
| In94 | 3.22 | 0.05 2.24 −2.31 | 0.30 |
| In86 | 3.50 | −1.99 −0.32 −2.85 | 0.04 |
| In96 | 3.54 | 2.08 −0.31 −2.84 | 0.06 |
| In80 | 3.54 | −2.01 −2.62 −1.25 | 0.02 |
| In90 | 3.55 | 2.04 −2.62 −1.26 | 0.02 |
| Cu66 | 3.76 | −1.95 3.08 −0.92 | 0.03 |

E_defect − E_perfect = −995.5909 − (−994.6886) = −0.902 eV.

With the second sampling of k the same atoms gave this.

```
   1 F= -.99589449E+03 E0= -.99587174E+03  d E =-.454951E-01
```

There the difference is −995.8717 − (−994.9991) = −0.873 eV, which is the one used, as that mesh is denser. The error bar is √(0.030² + 0.001²), which is rounded to 0.03 eV.

Against the pure elements, E_f = −0.873 − (−3.274) + (−2.320) = 0.08 ± 0.03 eV. It becomes 0.08 − (−0.65) + (−0.90) = −0.17 eV when fixed by the rival phases.

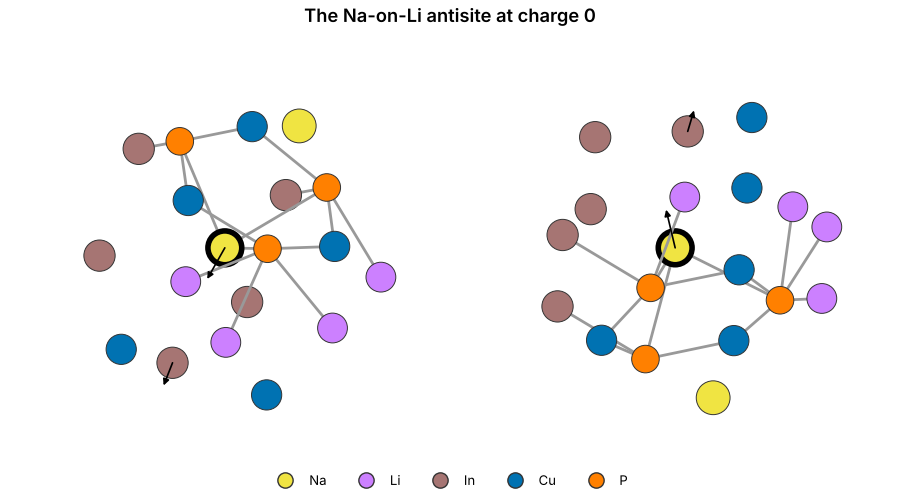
The relaxed atoms within 4.2 Å of the Na-on-Li antisite at charge 0, in two views. The defect's own atom has a thick black ring. An arrow starts at an atom's new place and shows the move that brought it there, 2 times enlarged, where that is over 0.1 Å.

#### The Na-on-In antisite, on site In5

##### Charge 0

VASP printed this energy after each step of the relaxation, in eV, and then these last iterations.

```
   1 F= -.97589126E+03 E0= -.97586580E+03  d E =-.509176E-01
   1 F= -.97595455E+03 E0= -.97593233E+03  d E =-.975955E+03
   2 F= -.97597535E+03 E0= -.97595512E+03  d E =-.975975E+03
   3 F= -.97593246E+03 E0= -.97591634E+03  d E =-.975932E+03
   4 F= -.97598385E+03 E0= -.97596532E+03  d E =-.975984E+03
   5 F= -.97598996E+03 E0= -.97597116E+03  d E =-.975990E+03
   6 F= -.97599069E+03 E0= -.97597109E+03  d E =-.975991E+03
   7 F= -.97599949E+03 E0= -.97598005E+03  d E =-.975999E+03
   8 F= -.97599107E+03 E0= -.97597169E+03  d E =-.975991E+03
   9 F= -.97600481E+03 E0= -.97598549E+03  d E =-.976005E+03
  10 F= -.97600472E+03 E0= -.97598571E+03  d E =-.976005E+03
  11 F= -.97600983E+03 E0= -.97599078E+03  d E =-.976010E+03
  12 F= -.97601035E+03 E0= -.97599118E+03  d E =-.976010E+03
  13 F= -.97601381E+03 E0= -.97599474E+03  d E =-.976014E+03
  14 F= -.97601454E+03 E0= -.97599580E+03  d E =-.976015E+03
  15 F= -.97601640E+03 E0= -.97599772E+03  d E =-.976016E+03
  16 F= -.97601666E+03 E0= -.97599830E+03  d E =-.976017E+03
  17 F= -.97601885E+03 E0= -.97600059E+03  d E =-.976019E+03
  18 F= -.97601750E+03 E0= -.97599934E+03  d E =-.976018E+03
   1 F= -.97602013E+03 E0= -.97600205E+03  d E =-.361509E-01

       N       E                     dE             d eps       ncg     rms          rms(c)
...
DAV:   2    -0.976019875244E+03    0.26397E-01   -0.21228E-01 11220   0.405E+00    0.135E+00
DAV:   3    -0.976019072812E+03    0.80243E-03   -0.66252E-02  9980   0.243E+00    0.846E-01
DAV:   4    -0.976020714464E+03   -0.16417E-02   -0.34871E-02  8840   0.217E+00    0.422E-01
DAV:   5    -0.976020127191E+03    0.58727E-03   -0.10646E-02  8350   0.124E+00    0.171E-01
DAV:   6    -0.976020238105E+03   -0.11091E-03   -0.33058E-03  7890   0.453E-01    0.121E-01
DAV:   7    -0.976020128839E+03    0.10927E-03   -0.92726E-04  5680   0.301E-01
   1 F= -.97602013E+03 E0= -.97600205E+03  d E =-.361509E-01

  free  energy   TOTEN  =      -976.02012884 eV
  energy  without entropy=     -975.98397793  energy(sigma->0) =     -976.00205339
```

It started from PET-MAD's structure, slightly shaken. In 20 steps F fell by 0.13 eV, E0 ended at −976.0021 eV, and the largest force ended at 0.032 eV/Å. The relaxation and the second sampling of k took 53 min of wall time on 60 CPU cores.

Its atoms are Li 1 to 16, Na 17 to 33, P 34 to 57, Cu 58 to 77 and In 78 to 96. These are the relaxed atoms nearest to the defect, and any others that moved far.

| Atom | From the defect (Å) | Offset x, y, z (Å) | Moved (Å) |
|---|---|---|---|
| Na25 (the defect's) | 0.00 | 0.00 0.00 0.00 | 0.46 |
| P38 | 2.81 | 0.00 −0.87 −2.67 | 0.49 |
| Cu61 | 2.91 | −0.11 −0.71 2.82 | 0.15 |
| In90 | 3.02 | 1.68 2.51 0.13 | 0.30 |
| In80 | 3.04 | −2.03 −1.87 1.28 | 0.05 |
| In81 | 3.06 | −1.77 2.49 0.13 | 0.32 |
| In89 | 3.07 | 2.06 −1.89 1.27 | 0.08 |
| Cu58 | 3.17 | −0.07 2.25 2.24 | 0.01 |
| Li9 | 3.19 | 1.95 1.00 −2.32 | 0.13 |
| Li1 | 3.21 | −1.99 0.99 −2.32 | 0.14 |
| In82 | 3.37 | −2.02 −2.17 −1.61 | 0.02 |
| In92 | 3.39 | 2.04 −2.17 −1.62 | 0.02 |
| Na33 | 4.01 | 0.08 −4.01 0.08 | 0.00 |
| In91 | 4.04 | 4.00 0.59 0.15 | 0.18 |
| Li15 | 5.27 | 0.04 −3.52 −3.92 | 0.54 |

E_defect − E_perfect = −976.0021 − (−994.6886) = 18.687 eV.

With the second sampling of k the same atoms gave this.

```
   1 F= -.97611996E+03 E0= -.97609373E+03  d E =-.524553E-01
```

There the difference is −976.0937 − (−994.9991) = 18.905 eV, which is the one used, as that mesh is denser. The error bar is √(0.219² + 0.003²), which is rounded to 0.22 eV.

Against the pure elements, E_f = 18.905 − (−3.274) + (−22.214) = −0.03 ± 0.22 eV. It becomes −0.03 − (−0.65) + (−0.06) = 0.56 eV when fixed by the rival phases.

#### The Na-on-Cu antisite, on site Cu10

##### Charge 0

VASP printed this energy after each step of the relaxation, in eV, and then these last iterations.

```
   1 F= -.98780062E+03 E0= -.98777123E+03  d E =-.587947E-01
   1 F= -.98785658E+03 E0= -.98782811E+03  d E =-.987857E+03
   2 F= -.98787723E+03 E0= -.98784948E+03  d E =-.987877E+03
   3 F= -.98788195E+03 E0= -.98785448E+03  d E =-.987882E+03
   4 F= -.98788359E+03 E0= -.98785631E+03  d E =-.987884E+03
   5 F= -.98788154E+03 E0= -.98785432E+03  d E =-.987882E+03
   6 F= -.98788483E+03 E0= -.98785746E+03  d E =-.987885E+03
   7 F= -.98788464E+03 E0= -.98785702E+03  d E =-.987885E+03
   1 F= -.98788599E+03 E0= -.98785851E+03  d E =-.549657E-01

       N       E                     dE             d eps       ncg     rms          rms(c)
...
DAV:   2    -0.987892081185E+03    0.25026E-01   -0.28671E-01 11960   0.480E+00    0.108E+00
DAV:   3    -0.987887191794E+03    0.48894E-02   -0.10915E-01  9720   0.397E+00    0.737E-01
DAV:   4    -0.987885297581E+03    0.18942E-02   -0.43135E-02 10050   0.208E+00    0.381E-01
DAV:   5    -0.987886248248E+03   -0.95067E-03   -0.13382E-02  9290   0.830E-01    0.188E-01
DAV:   6    -0.987886078524E+03    0.16972E-03   -0.29930E-03  7020   0.590E-01    0.122E-01
DAV:   7    -0.987885988494E+03    0.90029E-04   -0.11087E-03  6220   0.231E-01
   1 F= -.98788599E+03 E0= -.98785851E+03  d E =-.549657E-01

  free  energy   TOTEN  =      -987.88598849 eV
  energy  without entropy=     -987.83102276  energy(sigma->0) =     -987.85850563
```

It started from PET-MAD's structure, slightly shaken. In 9 steps F fell by 0.09 eV, E0 ended at −987.8585 eV, and the largest force ended at 0.022 eV/Å. The relaxation and the second sampling of k took 39 min of wall time on 60 CPU cores.

Its atoms are Li 1 to 16, Na 17 to 33, P 34 to 57, Cu 58 to 76 and In 77 to 96. These are the relaxed atoms nearest to the defect, and any others that moved far.

| Atom | From the defect (Å) | Offset x, y, z (Å) | Moved (Å) |
|---|---|---|---|
| Na25 (the defect's) | 0.00 | 0.00 0.00 0.00 | 1.52 |
| Li8 | 2.76 | −2.09 1.38 1.16 | 0.36 |
| Cu59 | 2.77 | −0.01 −1.60 2.26 | 0.07 |
| Li16 | 2.79 | 2.13 1.39 1.14 | 0.36 |
| Li5 | 2.91 | −0.02 0.89 2.77 | 0.11 |
| P45 | 2.97 | 0.07 2.81 0.96 | 0.11 |
| In94 | 2.98 | 2.07 0.21 −2.14 | 0.12 |
| In84 | 3.00 | −2.08 0.23 −2.15 | 0.14 |
| Li3 | 3.04 | 2.08 −2.14 0.60 | 0.13 |
| Li11 | 3.07 | −2.11 −2.14 0.60 | 0.11 |
| In86 | 3.40 | −0.01 −2.06 −2.70 | 0.12 |
| P52 | 3.44 | 2.00 −0.62 2.72 | 0.07 |
| P40 | 3.45 | −2.02 −0.63 2.73 | 0.06 |
| P39 | 3.84 | −0.03 −3.62 1.28 | 0.01 |

E_defect − E_perfect = −987.8585 − (−994.6886) = 6.830 eV.

With the second sampling of k the same atoms gave this.

```
   1 F= -.98811430E+03 E0= -.98809411E+03  d E =-.403687E-01
```

There the difference is −988.0941 − (−994.9991) = 6.905 eV, which is the one used, as that mesh is denser. The error bar is √(0.075² + 0.002²), which is rounded to 0.08 eV.

Against the pure elements, E_f = 6.905 − (−3.274) + (−10.538) = −0.36 ± 0.08 eV. It becomes −0.36 − (−0.65) + (0.05) = 0.35 eV when fixed by the rival phases.

#### The Li vacancy, on site Li7

##### Charge 0

VASP printed this energy after each step of the relaxation, in eV, and then these last iterations.

```
   1 F= -.99136340E+03 E0= -.99133188E+03  d E =-.630375E-01
   1 F= -.99140276E+03 E0= -.99137185E+03  d E =-.991403E+03
   2 F= -.99141377E+03 E0= -.99138364E+03  d E =-.991414E+03
   3 F= -.99134425E+03 E0= -.99131546E+03  d E =-.991344E+03
   4 F= -.99141584E+03 E0= -.99138634E+03  d E =-.991416E+03
   5 F= -.99141914E+03 E0= -.99138961E+03  d E =-.991419E+03
   6 F= -.99138567E+03 E0= -.99135506E+03  d E =-.991386E+03
   7 F= -.99141885E+03 E0= -.99138896E+03  d E =-.991419E+03
   8 F= -.99142122E+03 E0= -.99139161E+03  d E =-.991421E+03
   9 F= -.99142125E+03 E0= -.99139197E+03  d E =-.991421E+03
  10 F= -.99142197E+03 E0= -.99139264E+03  d E =-.991422E+03
  11 F= -.99140479E+03 E0= -.99137558E+03  d E =-.991405E+03
  12 F= -.99142223E+03 E0= -.99139285E+03  d E =-.991422E+03
   1 F= -.99142284E+03 E0= -.99139353E+03  d E =-.586159E-01

       N       E                     dE             d eps       ncg     rms          rms(c)
...
DAV:   2    -0.991420877206E+03    0.23602E-01   -0.21380E-01 10670   0.317E+00    0.165E+00
DAV:   3    -0.991422546254E+03   -0.16690E-02   -0.58434E-02 10310   0.239E+00    0.969E-01
DAV:   4    -0.991425601504E+03   -0.30553E-02   -0.54047E-02  9500   0.294E+00    0.481E-01
DAV:   5    -0.991422832240E+03    0.27693E-02   -0.20064E-02  8350   0.183E+00    0.169E-01
DAV:   6    -0.991422946875E+03   -0.11463E-03   -0.47884E-03  8500   0.542E-01    0.138E-01
DAV:   7    -0.991422835410E+03    0.11147E-03   -0.11790E-03  6150   0.268E-01
   1 F= -.99142284E+03 E0= -.99139353E+03  d E =-.586159E-01

  free  energy   TOTEN  =      -991.42283541 eV
  energy  without entropy=     -991.36421946  energy(sigma->0) =     -991.39352743
```

It started from PET-MAD's structure, slightly shaken. In 14 steps F fell by 0.06 eV, E0 ended at −991.3935 eV, and the largest force ended at 0.019 eV/Å. The relaxation and the second sampling of k took 25 min of wall time on 60 CPU cores.

Its atoms are Li 1 to 15, Na 16 to 31, P 32 to 55, Cu 56 to 75 and In 76 to 95. These are the relaxed atoms nearest to the defect, and any others that moved far.

| Atom | From the defect (Å) | Offset x, y, z (Å) | Moved (Å) |
|---|---|---|---|
| Cu64 | 2.59 | 0.01 −2.55 0.50 | 0.06 |
| P40 | 2.75 | −0.02 1.59 −2.24 | 0.14 |
| P53 | 2.86 | −2.03 −1.96 −0.49 | 0.04 |
| P41 | 2.87 | 2.05 −1.96 −0.49 | 0.04 |
| In84 | 2.93 | 1.93 −1.06 1.94 | 0.13 |
| In94 | 2.95 | −1.94 −1.07 1.94 | 0.13 |
| In82 | 2.95 | 1.95 −0.05 −2.21 | 0.12 |
| In92 | 2.95 | −1.95 −0.06 −2.21 | 0.10 |
| Na18 | 3.40 | 1.90 2.78 −0.43 | 0.08 |
| Na26 | 3.47 | −2.03 2.77 −0.44 | 0.08 |
| In81 | 3.68 | 1.92 1.84 2.54 | 0.02 |
| Na20 | 3.70 | 0.02 −2.70 −2.54 | 0.02 |
| In91 | 3.78 | −2.12 1.83 2.54 | 0.01 |
| P48 | 3.92 | −0.11 3.43 1.91 | 0.03 |

E_defect − E_perfect = −991.3935 − (−994.6886) = 3.295 eV.

With the second sampling of k the same atoms gave this.

```
   1 F= -.99160103E+03 E0= -.99157140E+03  d E =-.592609E-01
```

There the difference is −991.5714 − (−994.9991) = 3.428 eV, which is the one used, as that mesh is denser. The error bar is √(0.133² + 0.000²), which is rounded to 0.13 eV.

Against the pure elements, E_f = 3.428 + (−2.320) = 1.11 ± 0.13 eV. It becomes 1.11 + (−0.90) = 0.20 eV when fixed by the rival phases.

#### The Li interstitial, from void 5

##### Charge 0

VASP printed this energy after each step of the relaxation, in eV, and then these last iterations.

```
   1 F= -.99747296E+03 E0= -.99742671E+03  d E =-.925003E-01
   1 F= -.99752469E+03 E0= -.99747845E+03  d E =-.997525E+03
   2 F= -.99755179E+03 E0= -.99750512E+03  d E =-.997552E+03
   3 F= -.99756130E+03 E0= -.99751387E+03  d E =-.997561E+03
   4 F= -.99756935E+03 E0= -.99752182E+03  d E =-.997569E+03
   5 F= -.99757350E+03 E0= -.99752547E+03  d E =-.997574E+03
   6 F= -.99757433E+03 E0= -.99752610E+03  d E =-.997574E+03
   7 F= -.99756842E+03 E0= -.99751975E+03  d E =-.997568E+03
   8 F= -.99757438E+03 E0= -.99752599E+03  d E =-.997574E+03
   9 F= -.99756134E+03 E0= -.99751519E+03  d E =-.997561E+03
  10 F= -.99757635E+03 E0= -.99752899E+03  d E =-.997576E+03
  11 F= -.99757632E+03 E0= -.99752875E+03  d E =-.997576E+03
   1 F= -.99757702E+03 E0= -.99752969E+03  d E =-.946453E-01

       N       E                     dE             d eps       ncg     rms          rms(c)
...
DAV:   2    -0.997576096136E+03    0.84987E-02   -0.80813E-02 10480   0.165E+00    0.954E-01
DAV:   3    -0.997577077016E+03   -0.98088E-03   -0.23483E-02  9840   0.139E+00    0.572E-01
DAV:   4    -0.997578787447E+03   -0.17104E-02   -0.29286E-02  8890   0.197E+00    0.330E-01
DAV:   5    -0.997576990572E+03    0.17969E-02   -0.14388E-02  8450   0.132E+00    0.105E-01
DAV:   6    -0.997577042001E+03   -0.51429E-04   -0.25732E-03  8110   0.400E-01    0.765E-02
DAV:   7    -0.997577015674E+03    0.26327E-04   -0.36449E-04  4010   0.126E-01
   1 F= -.99757702E+03 E0= -.99752969E+03  d E =-.946453E-01

  free  energy   TOTEN  =      -997.57701567 eV
  energy  without entropy=     -997.48237033  energy(sigma->0) =     -997.52969300
```

It started from PET-MAD's structure, slightly shaken. In 13 steps F fell by 0.10 eV, E0 ended at −997.5297 eV, and the largest force ended at 0.040 eV/Å. The relaxation and the second sampling of k took 32 min of wall time on 60 CPU cores.

Its atoms are Li 1 to 17, Na 18 to 33, P 34 to 57, Cu 58 to 77 and In 78 to 97. These are the relaxed atoms nearest to the defect, and any others that moved far.

| Atom | From the defect (Å) | Offset x, y, z (Å) | Moved (Å) |
|---|---|---|---|
| Li17 (the defect's) | 0.00 | 0.00 0.00 0.00 |  |
| P37 | 2.60 | 0.00 −1.82 −1.85 | 0.23 |
| P44 | 2.65 | −1.91 1.84 −0.07 | 0.15 |
| P56 | 2.66 | 1.91 1.85 −0.06 | 0.14 |
| In87 | 2.71 | 0.02 1.74 2.08 | 0.98 |
| Li12 | 2.86 | −2.12 −0.24 −1.90 | 0.14 |
| Li4 | 2.86 | 2.12 −0.24 −1.90 | 0.14 |
| Li1 | 2.88 | 0.00 −2.82 0.56 | 0.22 |
| Na24 | 3.00 | 0.01 2.00 −2.24 | 0.09 |
| In81 | 3.02 | −0.02 −1.05 2.83 | 0.10 |
| Cu70 | 3.55 | −2.02 −2.69 −1.14 | 0.10 |
| Cu60 | 3.56 | 2.02 −2.69 −1.15 | 0.09 |
| In79 | 4.29 | 0.00 −0.57 −4.26 | 0.03 |
| In97 | 4.36 | −4.04 1.09 1.19 | 0.12 |
| In95 | 4.71 | 2.19 3.72 1.89 | 0.30 |

E_defect − E_perfect = −997.5297 − (−994.6886) = −2.841 eV.

With the second sampling of k the same atoms gave this.

```
   1 F= -.99784777E+03 E0= -.99782987E+03  d E =-.358141E-01
```

There the difference is −997.8299 − (−994.9991) = −2.831 eV, which is the one used, as that mesh is denser. The error bar is √(0.010² + 0.003²), which is rounded to 0.01 eV.

Against the pure elements, E_f = −2.831 − (−2.320) = −0.51 ± 0.01 eV. It becomes −0.51 − (−0.90) = 0.39 eV when fixed by the rival phases.

#### The Li-on-Na antisite, on site Na8

##### Charge 0

VASP printed this energy after each step of the relaxation, in eV, and then these last iterations.

```
   1 F= -.99393509E+03 E0= -.99389598E+03  d E =-.782268E-01
   1 F= -.99396897E+03 E0= -.99392899E+03  d E =-.993969E+03
   2 F= -.99397749E+03 E0= -.99393747E+03  d E =-.993977E+03
   3 F= -.99397029E+03 E0= -.99393102E+03  d E =-.993970E+03
   4 F= -.99398205E+03 E0= -.99394286E+03  d E =-.993982E+03
   5 F= -.99398433E+03 E0= -.99394567E+03  d E =-.993984E+03
   6 F= -.99398575E+03 E0= -.99394770E+03  d E =-.993986E+03
   7 F= -.99395101E+03 E0= -.99392010E+03  d E =-.993951E+03
   8 F= -.99398808E+03 E0= -.99395208E+03  d E =-.993988E+03
   9 F= -.99398939E+03 E0= -.99395410E+03  d E =-.993989E+03
  10 F= -.99388375E+03 E0= -.99385784E+03  d E =-.993884E+03
  11 F= -.99398508E+03 E0= -.99395240E+03  d E =-.993985E+03
  12 F= -.99399005E+03 E0= -.99395660E+03  d E =-.993990E+03
   1 F= -.99399126E+03 E0= -.99395708E+03  d E =-.683628E-01

       N       E                     dE             d eps       ncg     rms          rms(c)
...
DAV:   5    -0.993994577645E+03    0.13828E-01   -0.27789E-01  9370   0.595E+00    0.571E-01
DAV:   6    -0.993991972776E+03    0.26049E-02   -0.61671E-02  8470   0.227E+00    0.331E-01
DAV:   7    -0.993991661974E+03    0.31080E-03   -0.14775E-02  7790   0.544E-01    0.252E-01
DAV:   8    -0.993991360993E+03    0.30098E-03   -0.65895E-03  7860   0.546E-01    0.159E-01
DAV:   9    -0.993991340928E+03    0.20065E-04   -0.21940E-03  6550   0.491E-01    0.794E-02
DAV:  10    -0.993991260083E+03    0.80845E-04   -0.43301E-04  4180   0.201E-01
   1 F= -.99399126E+03 E0= -.99395708E+03  d E =-.683628E-01

  free  energy   TOTEN  =      -993.99126008 eV
  energy  without entropy=     -993.92289730  energy(sigma->0) =     -993.95707869
```

It started from PET-MAD's structure, slightly shaken. In 14 steps F fell by 0.06 eV, E0 ended at −993.9571 eV, and the largest force ended at 0.025 eV/Å. The relaxation and the second sampling of k took 62 min of wall time on 60 CPU cores.

Its atoms are Li 1 to 17, Na 18 to 32, P 33 to 56, Cu 57 to 76 and In 77 to 96. These are the relaxed atoms nearest to the defect, and any others that moved far.

| Atom | From the defect (Å) | Offset x, y, z (Å) | Moved (Å) |
|---|---|---|---|
| Li9 (the defect's) | 0.00 | 0.00 0.00 0.00 | 0.35 |
| P56 | 2.66 | −1.93 −0.35 1.80 | 0.04 |
| Cu61 | 2.67 | 0.16 0.64 2.59 | 0.02 |
| Cu76 | 2.72 | −2.02 −1.83 0.10 | 0.08 |
| Cu66 | 2.73 | 1.99 −1.86 0.10 | 0.05 |
| P44 | 2.77 | 2.08 −0.36 1.80 | 0.03 |
| Li8 | 2.82 | 0.00 −2.08 1.91 | 0.04 |
| In79 | 3.08 | 1.78 2.35 0.88 | 0.08 |
| In85 | 3.15 | 1.79 −0.87 −2.44 | 0.17 |
| In95 | 3.20 | −1.89 −0.85 −2.44 | 0.20 |
| In84 | 3.22 | −0.03 −3.07 −0.98 | 0.12 |
| In89 | 3.27 | −2.11 2.34 0.89 | 0.09 |
| In82 | 3.31 | 1.75 2.00 −1.96 | 0.12 |
| In92 | 3.51 | −2.10 2.02 −1.96 | 0.08 |

E_defect − E_perfect = −993.9571 − (−994.6886) = 0.731 eV.

With the second sampling of k the same atoms gave this.

```
   1 F= -.99426051E+03 E0= -.99423824E+03  d E =-.445482E-01
```

There the difference is −994.2382 − (−994.9991) = 0.761 eV, which is the one used, as that mesh is denser. The error bar is √(0.029² + 0.001²), which is rounded to 0.03 eV.

Against the pure elements, E_f = 0.761 + (−3.274) − (−2.320) = −0.19 ± 0.03 eV. It becomes −0.19 + (−0.65) − (−0.90) = 0.06 eV when fixed by the rival phases.

#### The Li-on-In antisite, on site In7

##### Charge 0

VASP printed this energy after each step of the relaxation, in eV, and then these last iterations.

```
   1 F= -.97540935E+03 E0= -.97537697E+03  d E =-.647582E-01
   1 F= -.97546890E+03 E0= -.97543684E+03  d E =-.975469E+03
   2 F= -.97549349E+03 E0= -.97546219E+03  d E =-.975493E+03
   3 F= -.97550059E+03 E0= -.97546965E+03  d E =-.975501E+03
   4 F= -.97548335E+03 E0= -.97545392E+03  d E =-.975483E+03
   5 F= -.97550421E+03 E0= -.97547401E+03  d E =-.975504E+03
   6 F= -.97550277E+03 E0= -.97547209E+03  d E =-.975503E+03
   7 F= -.97550581E+03 E0= -.97547541E+03  d E =-.975506E+03
   8 F= -.97549718E+03 E0= -.97546773E+03  d E =-.975497E+03
   9 F= -.97550649E+03 E0= -.97547651E+03  d E =-.975506E+03
  10 F= -.97550680E+03 E0= -.97547665E+03  d E =-.975507E+03
   1 F= -.97550672E+03 E0= -.97547661E+03  d E =-.602187E-01

       N       E                     dE             d eps       ncg     rms          rms(c)
...
DAV:   2    -0.975507120871E+03    0.40140E-01   -0.23992E-01 11960   0.460E+00    0.118E+00
DAV:   3    -0.975507366334E+03   -0.24546E-03   -0.73643E-02  8710   0.294E+00    0.853E-01
DAV:   4    -0.975507178416E+03    0.18792E-03   -0.36294E-02  8890   0.217E+00    0.512E-01
DAV:   5    -0.975507185691E+03   -0.72743E-05   -0.14469E-02  8200   0.146E+00    0.208E-01
DAV:   6    -0.975506753066E+03    0.43262E-03   -0.51770E-03  7970   0.869E-01    0.102E-01
DAV:   7    -0.975506718931E+03    0.34136E-04   -0.11772E-03  6530   0.280E-01
   1 F= -.97550672E+03 E0= -.97547661E+03  d E =-.602187E-01

  free  energy   TOTEN  =      -975.50671893 eV
  energy  without entropy=     -975.44650022  energy(sigma->0) =     -975.47660958
```

It started from PET-MAD's structure, slightly shaken. In 12 steps F fell by 0.10 eV, E0 ended at −975.4766 eV, and the largest force ended at 0.019 eV/Å. The relaxation and the second sampling of k took 40 min of wall time on 60 CPU cores.

Its atoms are Li 1 to 17, Na 18 to 33, P 34 to 57, Cu 58 to 77 and In 78 to 96. These are the relaxed atoms nearest to the defect, and any others that moved far.

| Atom | From the defect (Å) | Offset x, y, z (Å) | Moved (Å) |
|---|---|---|---|
| Li9 (the defect's) | 0.00 | 0.00 0.00 0.00 | 0.09 |
| P54 | 2.51 | 1.98 1.54 0.14 | 0.07 |
| P42 | 2.54 | −2.01 1.54 0.14 | 0.06 |
| P43 | 2.58 | 0.02 −1.80 1.84 | 0.12 |
| P41 | 2.66 | 0.02 −1.38 −2.27 | 0.04 |
| Li16 | 2.81 | 1.87 −0.01 2.11 | 0.27 |
| Li7 | 2.81 | −1.87 −0.02 2.10 | 0.26 |
| Li6 | 2.83 | −1.93 0.20 −2.06 | 0.10 |
| Li15 | 2.87 | 1.99 0.20 −2.05 | 0.13 |
| Na19 | 2.98 | −0.08 2.37 −1.79 | 0.11 |
| Na22 | 3.19 | −1.93 −2.53 −0.23 | 0.19 |
| Na30 | 3.21 | 1.97 −2.53 −0.23 | 0.20 |
| Na20 | 3.29 | −0.04 2.77 1.78 | 0.11 |
| In93 | 4.04 | 4.04 0.06 0.04 | 0.14 |

E_defect − E_perfect = −975.4766 − (−994.6886) = 19.212 eV.

With the second sampling of k the same atoms gave this.

```
   1 F= -.97562790E+03 E0= -.97559036E+03  d E =-.750711E-01
```

There the difference is −975.5904 − (−994.9991) = 19.409 eV, which is the one used, as that mesh is denser. The error bar is √(0.197² + 0.001²), which is rounded to 0.20 eV.

Against the pure elements, E_f = 19.409 − (−2.320) + (−22.214) = −0.48 ± 0.20 eV. It becomes −0.48 − (−0.90) + (−0.06) = 0.36 eV when fixed by the rival phases.

#### The Li-on-Cu antisite, on site Cu6

##### Charge 0

VASP printed this energy after each step of the relaxation, in eV, and then these last iterations.

```
   1 F= -.98748677E+03 E0= -.98744924E+03  d E =-.750613E-01
   1 F= -.98751817E+03 E0= -.98748083E+03  d E =-.987518E+03
   2 F= -.98753251E+03 E0= -.98749601E+03  d E =-.987533E+03
   3 F= -.98752521E+03 E0= -.98748934E+03  d E =-.987525E+03
   4 F= -.98753293E+03 E0= -.98749670E+03  d E =-.987533E+03
   5 F= -.98752019E+03 E0= -.98748249E+03  d E =-.987520E+03
   6 F= -.98753646E+03 E0= -.98749961E+03  d E =-.987536E+03
   7 F= -.98753781E+03 E0= -.98750152E+03  d E =-.987538E+03
   8 F= -.98751626E+03 E0= -.98748193E+03  d E =-.987516E+03
   9 F= -.98753663E+03 E0= -.98750086E+03  d E =-.987537E+03
  10 F= -.98753834E+03 E0= -.98750234E+03  d E =-.987538E+03
  11 F= -.98753637E+03 E0= -.98749936E+03  d E =-.987536E+03
  12 F= -.98753870E+03 E0= -.98750200E+03  d E =-.987539E+03
   1 F= -.98753871E+03 E0= -.98750201E+03  d E =-.733853E-01

       N       E                     dE             d eps       ncg     rms          rms(c)
DAV:   1    -0.987538740729E+03   -0.98754E+03   -0.18608E-04  3340   0.219E-01    0.372E-02
DAV:   2    -0.987538728361E+03    0.12368E-04   -0.37558E-04  4140   0.303E-01    0.307E-02
DAV:   3    -0.987538705763E+03    0.22597E-04   -0.88120E-05  3330   0.138E-01    0.535E-03
DAV:   4    -0.987538706735E+03   -0.97195E-06   -0.10099E-05  3330   0.266E-02
   1 F= -.98753871E+03 E0= -.98750201E+03  d E =-.733853E-01

  free  energy   TOTEN  =      -987.53870674 eV
  energy  without entropy=     -987.46532148  energy(sigma->0) =     -987.50201411
```

It started from PET-MAD's structure, slightly shaken. In 14 steps F fell by 0.05 eV, E0 ended at −987.5020 eV, and the largest force ended at 0.039 eV/Å. The relaxation and the second sampling of k took 67 min of wall time on 60 CPU cores.

Its atoms are Li 1 to 17, Na 18 to 33, P 34 to 57, Cu 58 to 76 and In 77 to 96. These are the relaxed atoms nearest to the defect, and any others that moved far.

| Atom | From the defect (Å) | Offset x, y, z (Å) | Moved (Å) |
|---|---|---|---|
| Li9 (the defect's) | 0.00 | 0.00 0.00 0.00 | 0.38 |
| Cu63 | 2.51 | −0.18 2.40 −0.69 | 0.13 |
| P41 | 2.51 | 0.03 −1.62 1.92 | 0.13 |
| P45 | 2.53 | 0.09 −0.66 −2.44 | 0.07 |
| P34 | 2.55 | 1.83 1.77 0.14 | 0.05 |
| Li5 | 2.61 | 0.05 −2.55 −0.55 | 0.05 |
| Cu62 | 2.63 | −1.87 0.49 −1.79 | 0.25 |
| Cu71 | 2.73 | 2.20 0.31 −1.59 | 0.09 |
| P46 | 2.76 | −2.16 1.71 0.17 | 0.11 |
| Li15 | 2.79 | 2.05 0.04 1.89 | 0.05 |
| Li6 | 2.85 | −2.01 0.03 2.03 | 0.11 |
| Cu64 | 3.20 | −1.99 −2.30 0.99 | 0.02 |
| Na19 | 3.25 | −0.08 2.35 2.24 | 0.02 |
| Cu74 | 3.29 | 2.05 −2.35 1.05 | 0.08 |

E_defect − E_perfect = −987.5020 − (−994.6886) = 7.187 eV.

With the second sampling of k the same atoms gave this.

```
   1 F= -.98780715E+03 E0= -.98778430E+03  d E =-.457010E-01
```

There the difference is −987.7843 − (−994.9991) = 7.215 eV, which is the one used, as that mesh is denser. The error bar is √(0.028² + 0.006²), which is rounded to 0.03 eV.

Against the pure elements, E_f = 7.215 − (−2.320) + (−10.538) = −1.00 ± 0.03 eV. It becomes −1.00 − (−0.90) + (0.05) = −0.04 eV when fixed by the rival phases.

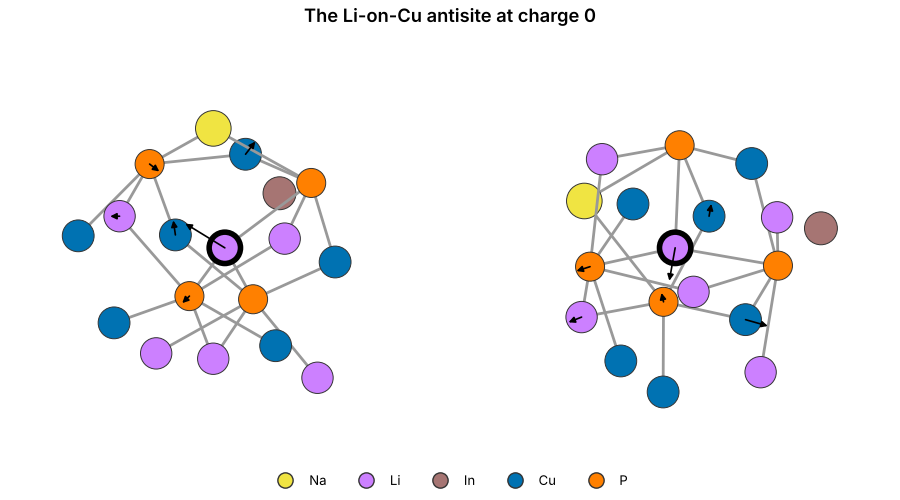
The relaxed atoms within 4.0 Å of the Li-on-Cu antisite at charge 0, in two views. The defect's own atom has a thick black ring. An arrow starts at an atom's new place and shows the move that brought it there, 3 times enlarged, where that is over 0.1 Å.

#### The In vacancy, on site In9

##### Charge 0

VASP printed this energy after each step of the relaxation, in eV, and then these last iterations.

```
   1 F= -.97167320E+03 E0= -.97163751E+03  d E =-.713750E-01
   1 F= -.97177401E+03 E0= -.97174200E+03  d E =-.971774E+03
   2 F= -.97182406E+03 E0= -.97179421E+03  d E =-.971824E+03
   3 F= -.97183931E+03 E0= -.97180982E+03  d E =-.971839E+03
   4 F= -.97172752E+03 E0= -.97169820E+03  d E =-.971728E+03
   5 F= -.97184408E+03 E0= -.97181498E+03  d E =-.971844E+03
   6 F= -.97174034E+03 E0= -.97171142E+03  d E =-.971740E+03
   7 F= -.97183585E+03 E0= -.97180686E+03  d E =-.971836E+03
   1 F= -.97183379E+03 E0= -.97180477E+03  d E =-.580305E-01

       N       E                     dE             d eps       ncg     rms          rms(c)
DAV:   1    -0.971852123789E+03   -0.97185E+03   -0.13067E-01  8910   0.506E+00    0.670E-01
DAV:   2    -0.971838809357E+03    0.13314E-01   -0.11956E-01  7960   0.528E+00    0.600E-01
DAV:   3    -0.971833520674E+03    0.52887E-02   -0.31504E-02  8330   0.233E+00    0.380E-01
DAV:   4    -0.971833675068E+03   -0.15439E-03   -0.76965E-03  9300   0.509E-01    0.373E-01
DAV:   5    -0.971833786992E+03   -0.11192E-03   -0.18237E-03  6610   0.339E-01
   1 F= -.97183379E+03 E0= -.97180477E+03  d E =-.580305E-01

  free  energy   TOTEN  =      -971.83378699 eV
  energy  without entropy=     -971.77575646  energy(sigma->0) =     -971.80477173
```

It started from PET-MAD's structure, slightly shaken. In 9 steps F fell by 0.16 eV, E0 ended at −971.8048 eV, and the largest force ended at 0.146 eV/Å. The relaxation took 390 min of wall time on 60 CPU cores.

Its atoms are Li 1 to 16, Na 17 to 32, P 33 to 56, Cu 57 to 76 and In 77 to 95. These are the relaxed atoms nearest to the defect, and any others that moved far.

| Atom | From the defect (Å) | Offset x, y, z (Å) | Moved (Å) |
|---|---|---|---|
| P42 | 2.39 | 0.02 −0.67 −2.29 | 0.27 |
| Li7 | 2.81 | −1.81 1.09 −1.86 | 0.28 |
| Li15 | 2.83 | 1.83 1.11 −1.85 | 0.27 |
| Cu65 | 2.91 | −2.01 −1.49 −1.48 | 0.03 |
| Na32 | 2.93 | 1.84 1.02 2.04 | 0.25 |
| In82 | 2.94 | −0.13 2.91 0.38 | 0.12 |
| Cu75 | 2.94 | 2.06 −1.48 −1.49 | 0.04 |
| In84 | 2.97 | −1.84 −1.95 1.27 | 0.24 |
| Na24 | 2.97 | −1.88 0.97 2.08 | 0.23 |
| In93 | 3.00 | 1.91 −1.94 1.27 | 0.24 |
| Cu66 | 3.20 | 0.04 −1.33 2.91 | 0.46 |
| In94 | 4.04 | −4.04 −0.05 −0.03 | 0.06 |
| P43 | 4.28 | −2.03 −3.69 −0.73 | 0.05 |
| P55 | 4.30 | 2.10 −3.68 −0.74 | 0.05 |
| In95 | 5.85 | −4.01 −4.15 0.93 | 0.38 |

E_defect − E_perfect = −971.8048 − (−994.6886) = 22.884 eV.

The error bar lacks the part for the sampling of k, which wasn't measured. The error bar is √(0.000² + 0.025²), which is rounded to 0.03 eV.

Against the pure elements, E_f = 22.884 + (−22.214) = 0.67 ± 0.03 eV. It becomes 0.67 + (−0.06) = 0.61 eV when fixed by the rival phases.

#### The In interstitial, from void 3

##### Charge 0

VASP printed this energy after each step of the relaxation, in eV, and then these last iterations.

```
   1 F= -.10162954E+04 E0= -.10162719E+04  d E =-.470585E-01
   1 F= -.10163757E+04 E0= -.10163534E+04  d E =-.101638E+04
   2 F= -.10164083E+04 E0= -.10163865E+04  d E =-.101641E+04
   3 F= -.10164223E+04 E0= -.10164006E+04  d E =-.101642E+04
   4 F= -.10164110E+04 E0= -.10163889E+04  d E =-.101641E+04
   5 F= -.10164301E+04 E0= -.10164078E+04  d E =-.101643E+04
   6 F= -.10164286E+04 E0= -.10164062E+04  d E =-.101643E+04
   7 F= -.10164355E+04 E0= -.10164132E+04  d E =-.101644E+04
   8 F= -.10164335E+04 E0= -.10164112E+04  d E =-.101643E+04
   9 F= -.10164367E+04 E0= -.10164143E+04  d E =-.101644E+04
  10 F= -.10163758E+04 E0= -.10163526E+04  d E =-.101638E+04
  11 F= -.10164385E+04 E0= -.10164158E+04  d E =-.101644E+04
   1 F= -.10164389E+04 E0= -.10164162E+04  d E =-.454437E-01

       N       E                     dE             d eps       ncg     rms          rms(c)
...
DAV:   3    -0.101643964306E+04   -0.13236E-01   -0.16568E-01  9370   0.366E+00    0.171E+00
DAV:   4    -0.101644381643E+04   -0.41734E-02   -0.11086E-01  8620   0.411E+00    0.576E-01
DAV:   5    -0.101643909484E+04    0.47216E-02   -0.30865E-02  7790   0.251E+00    0.238E-01
DAV:   6    -0.101643904216E+04    0.52683E-04   -0.68639E-03  8400   0.665E-01    0.175E-01
DAV:   7    -0.101643895705E+04    0.85109E-04   -0.23007E-03  7930   0.371E-01    0.109E-01
DAV:   8    -0.101643894905E+04    0.80003E-05   -0.84071E-04  5370   0.253E-01
   1 F= -.10164389E+04 E0= -.10164162E+04  d E =-.454437E-01

  free  energy   TOTEN  =     -1016.43894905 eV
  energy  without entropy=    -1016.39350540  energy(sigma->0) =    -1016.41622722
```

It started from PET-MAD's structure, slightly shaken. In 13 steps F fell by 0.14 eV, E0 ended at −1016.4162 eV, and the largest force ended at 0.019 eV/Å. The relaxation and the second sampling of k took 30 min of wall time on 60 CPU cores.

Its atoms are Li 1 to 16, Na 17 to 32, P 33 to 56, Cu 57 to 76 and In 77 to 97. These are the relaxed atoms nearest to the defect, and any others that moved far.

| Atom | From the defect (Å) | Offset x, y, z (Å) | Moved (Å) |
|---|---|---|---|
| In97 (the defect's) | 0.00 | 0.00 0.00 0.00 |  |
| Cu66 | 2.55 | 0.01 2.50 −0.51 | 0.32 |
| Cu58 | 2.61 | 0.00 −0.58 2.55 | 0.14 |
| Li3 | 2.79 | 2.19 −1.25 1.20 | 0.28 |
| Li11 | 2.80 | −2.20 −1.24 1.20 | 0.26 |
| In86 | 2.96 | 0.01 −1.48 −2.56 | 0.38 |
| In84 | 3.03 | −2.08 1.35 −1.74 | 0.29 |
| In94 | 3.03 | 2.09 1.34 −1.73 | 0.28 |
| Li8 | 3.13 | −1.96 2.04 1.34 | 0.08 |
| Li16 | 3.17 | 2.03 2.04 1.34 | 0.07 |
| P38 | 3.22 | −0.02 −2.71 1.73 | 0.05 |
| Li5 | 3.62 | −0.01 1.82 3.13 | 0.02 |
| In80 | 3.66 | −0.01 −3.60 −0.69 | 0.09 |
| P51 | 3.85 | 2.03 0.27 3.26 | 0.02 |

E_defect − E_perfect = −1016.4162 − (−994.6886) = −21.728 eV.

With the second sampling of k the same atoms gave this.

```
   1 F= -.10165267E+04 E0= -.10165007E+04  d E =-.520009E-01
```

There the difference is −1016.5007 − (−994.9991) = −21.502 eV, which is the one used, as that mesh is denser. The error bar is √(0.226² + 0.000²), which is rounded to 0.23 eV.

Against the pure elements, E_f = −21.502 − (−22.214) = 0.71 ± 0.23 eV. It becomes 0.71 − (−0.06) = 0.77 eV when fixed by the rival phases.

#### The In-on-Na antisite, on site Na8

##### Charge 0

VASP printed this energy after each step of the relaxation, in eV, and then these last iterations.

```
   1 F= -.10124861E+04 E0= -.10124480E+04  d E =-.762428E-01
   1 F= -.10125437E+04 E0= -.10125075E+04  d E =-.101254E+04
   2 F= -.10125623E+04 E0= -.10125283E+04  d E =-.101256E+04
   3 F= -.10124828E+04 E0= -.10124566E+04  d E =-.101248E+04
   4 F= -.10125664E+04 E0= -.10125353E+04  d E =-.101257E+04
   5 F= -.10125725E+04 E0= -.10125410E+04  d E =-.101257E+04
   6 F= -.10124362E+04 E0= -.10124064E+04  d E =-.101244E+04
   7 F= -.10125706E+04 E0= -.10125403E+04  d E =-.101257E+04
   8 F= -.10125773E+04 E0= -.10125471E+04  d E =-.101258E+04
   9 F= -.10125786E+04 E0= -.10125488E+04  d E =-.101258E+04
  10 F= -.10125807E+04 E0= -.10125509E+04  d E =-.101258E+04
  11 F= -.10125784E+04 E0= -.10125490E+04  d E =-.101258E+04
  12 F= -.10125807E+04 E0= -.10125514E+04  d E =-.101258E+04
  13 F= -.10125660E+04 E0= -.10125372E+04  d E =-.101257E+04
  14 F= -.10125806E+04 E0= -.10125517E+04  d E =-.101258E+04
  15 F= -.10125799E+04 E0= -.10125508E+04  d E =-.101258E+04
   1 F= -.10125817E+04 E0= -.10125527E+04  d E =-.580066E-01

       N       E                     dE             d eps       ncg     rms          rms(c)
...
DAV:   3    -0.101257986540E+04    0.23809E-02   -0.19986E-01  9145   0.588E+00    0.133E+00
DAV:   4    -0.101258083385E+04   -0.96844E-03   -0.93649E-02 10550   0.341E+00    0.690E-01
DAV:   5    -0.101258246321E+04   -0.16294E-02   -0.30020E-02  9520   0.179E+00    0.275E-01
DAV:   6    -0.101258166915E+04    0.79406E-03   -0.96045E-03  8320   0.109E+00    0.143E-01
DAV:   7    -0.101258168147E+04   -0.12318E-04   -0.27484E-03  7300   0.300E-01    0.839E-02
DAV:   8    -0.101258167073E+04    0.10735E-04   -0.80820E-04  5310   0.225E-01
   1 F= -.10125817E+04 E0= -.10125527E+04  d E =-.580066E-01

  free  energy   TOTEN  =     -1012.58167073 eV
  energy  without entropy=    -1012.52366415  energy(sigma->0) =    -1012.55266744
```

It started from PET-MAD's structure, slightly shaken. In 17 steps F fell by 0.10 eV, E0 ended at −1012.5527 eV, and the largest force ended at 0.024 eV/Å. The relaxation and the second sampling of k took 101 min of wall time on 60 CPU cores.

Its atoms are Li 1 to 16, Na 17 to 31, P 32 to 55, Cu 56 to 75 and In 76 to 96. These are the relaxed atoms nearest to the defect, and any others that moved far.

| Atom | From the defect (Å) | Offset x, y, z (Å) | Moved (Å) |
|---|---|---|---|
| In76 (the defect's) | 0.00 | 0.00 0.00 0.00 | 0.08 |
| Cu75 | 2.82 | −1.90 −2.05 0.41 | 0.06 |
| Cu65 | 2.84 | 2.03 −1.95 0.41 | 0.13 |
| Cu60 | 2.91 | 0.27 0.49 2.85 | 0.07 |
| P55 | 2.92 | −1.86 −0.57 2.17 | 0.06 |
| Li8 | 3.15 | 0.11 −2.22 2.23 | 0.02 |
| P43 | 3.17 | 2.23 −0.53 2.18 | 0.05 |
| In79 | 3.17 | 1.94 2.22 1.19 | 0.05 |
| In95 | 3.18 | −2.08 −1.09 −2.14 | 0.12 |
| In82 | 3.21 | 2.02 1.84 −1.68 | 0.06 |
| In84 | 3.22 | 0.09 −3.12 −0.81 | 0.07 |
| In92 | 3.25 | −2.08 1.84 −1.68 | 0.05 |
| In85 | 3.25 | 2.18 −1.07 −2.16 | 0.11 |
| In89 | 3.29 | −2.08 2.26 1.19 | 0.04 |

E_defect − E_perfect = −1012.5527 − (−994.6886) = −17.864 eV.

With the second sampling of k the same atoms gave this.

```
   1 F= -.10127234E+04 E0= -.10126942E+04  d E =-.584869E-01
```

There the difference is −1012.6942 − (−994.9991) = −17.695 eV, which is the one used, as that mesh is denser. The error bar is √(0.169² + 0.000²), which is rounded to 0.17 eV.

Against the pure elements, E_f = −17.695 + (−3.274) − (−22.214) = 1.24 ± 0.17 eV. It becomes 1.24 + (−0.65) − (−0.06) = 0.65 eV when fixed by the rival phases.

#### The In-on-Li antisite, on site Li3

##### Charge 0

VASP printed this energy after each step of the relaxation, in eV, and then these last iterations.

```
   1 F= -.10132183E+04 E0= -.10131753E+04  d E =-.860664E-01
   1 F= -.10132546E+04 E0= -.10132124E+04  d E =-.101325E+04
   2 F= -.10132689E+04 E0= -.10132276E+04  d E =-.101327E+04
   3 F= -.10130726E+04 E0= -.10130362E+04  d E =-.101307E+04
   4 F= -.10132697E+04 E0= -.10132293E+04  d E =-.101327E+04
   5 F= -.10132747E+04 E0= -.10132342E+04  d E =-.101327E+04
   6 F= -.10132472E+04 E0= -.10132053E+04  d E =-.101325E+04
   7 F= -.10132758E+04 E0= -.10132349E+04  d E =-.101328E+04
   8 F= -.10132778E+04 E0= -.10132371E+04  d E =-.101328E+04
   9 F= -.10132771E+04 E0= -.10132367E+04  d E =-.101328E+04
  10 F= -.10132786E+04 E0= -.10132384E+04  d E =-.101328E+04
  11 F= -.10132522E+04 E0= -.10132125E+04  d E =-.101325E+04
  12 F= -.10132781E+04 E0= -.10132381E+04  d E =-.101328E+04
   1 F= -.10132795E+04 E0= -.10132392E+04  d E =-.805594E-01

       N       E                     dE             d eps       ncg     rms          rms(c)
...
DAV:   2    -0.101329268935E+04    0.70096E-02   -0.19330E-01 12050   0.577E+00    0.142E+00
DAV:   3    -0.101327982889E+04    0.12860E-01   -0.73990E-02 10000   0.500E+00    0.101E+00
DAV:   4    -0.101327879651E+04    0.10324E-02   -0.36768E-02  9360   0.227E+00    0.436E-01
DAV:   5    -0.101327990298E+04   -0.11065E-02   -0.16286E-02  9390   0.108E+00    0.174E-01
DAV:   6    -0.101327957008E+04    0.33291E-03   -0.35080E-03  6760   0.643E-01    0.927E-02
DAV:   7    -0.101327952108E+04    0.49000E-04   -0.11439E-03  6170   0.198E-01
   1 F= -.10132795E+04 E0= -.10132392E+04  d E =-.805594E-01

  free  energy   TOTEN  =     -1013.27952108 eV
  energy  without entropy=    -1013.19896164  energy(sigma->0) =    -1013.23924136
```

It started from PET-MAD's structure, slightly shaken. In 14 steps F fell by 0.06 eV, E0 ended at −1013.2392 eV, and the largest force ended at 0.018 eV/Å. The relaxation and the second sampling of k took 33 min of wall time on 60 CPU cores.

Its atoms are Li 1 to 15, Na 16 to 31, P 32 to 55, Cu 56 to 75 and In 76 to 96. These are the relaxed atoms nearest to the defect, and any others that moved far.

| Atom | From the defect (Å) | Offset x, y, z (Å) | Moved (Å) |
|---|---|---|---|
| In76 (the defect's) | 0.00 | 0.00 0.00 0.00 | 0.48 |
| Cu57 | 2.87 | −2.00 0.27 2.03 | 0.04 |
| Cu67 | 2.88 | 2.02 0.27 2.04 | 0.03 |
| P50 | 2.91 | 0.01 1.20 2.65 | 0.02 |
| P49 | 2.97 | 2.04 −1.81 1.17 | 0.07 |
| P37 | 2.99 | −2.06 −1.82 1.17 | 0.07 |
| Cu56 | 3.07 | −0.01 −2.96 0.82 | 0.02 |
| In94 | 3.11 | 0.02 2.17 −2.23 | 0.15 |
| Li15 | 3.16 | 0.05 3.06 0.81 | 0.10 |
| In86 | 3.54 | −2.02 −0.36 −2.89 | 0.04 |
| In96 | 3.57 | 2.05 −0.37 −2.90 | 0.05 |
| In80 | 3.60 | −2.08 −2.65 −1.27 | 0.07 |
| In90 | 3.60 | 2.08 −2.65 −1.28 | 0.08 |
| Cu65 | 3.88 | −2.01 3.17 −0.99 | 0.06 |

E_defect − E_perfect = −1013.2392 − (−994.6886) = −18.551 eV.

With the second sampling of k the same atoms gave this.

```
   1 F= -.10136105E+04 E0= -.10135940E+04  d E =-.329225E-01
```

There the difference is −1013.5940 − (−994.9991) = −18.595 eV, which is the one used, as that mesh is denser. The error bar is √(0.044² + 0.001²), which is rounded to 0.05 eV.

Against the pure elements, E_f = −18.595 + (−2.320) − (−22.214) = 1.30 ± 0.05 eV. It becomes 1.30 + (−0.90) − (−0.06) = 0.46 eV when fixed by the rival phases.

#### The In-on-Cu antisite, on site Cu10

##### Charge 0

VASP printed this energy after each step of the relaxation, in eV, and then these last iterations.

```
   1 F= -.10062933E+04 E0= -.10062579E+04  d E =-.708254E-01
   1 F= -.10063445E+04 E0= -.10063087E+04  d E =-.100634E+04
   2 F= -.10063737E+04 E0= -.10063388E+04  d E =-.100637E+04
   3 F= -.10063785E+04 E0= -.10063471E+04  d E =-.100638E+04
   4 F= -.10063900E+04 E0= -.10063582E+04  d E =-.100639E+04
   5 F= -.10063950E+04 E0= -.10063631E+04  d E =-.100639E+04
   6 F= -.10063965E+04 E0= -.10063649E+04  d E =-.100640E+04
   7 F= -.10063875E+04 E0= -.10063582E+04  d E =-.100639E+04
   8 F= -.10063978E+04 E0= -.10063675E+04  d E =-.100640E+04
   9 F= -.10063965E+04 E0= -.10063652E+04  d E =-.100640E+04
  10 F= -.10063989E+04 E0= -.10063681E+04  d E =-.100640E+04
  11 F= -.10063967E+04 E0= -.10063669E+04  d E =-.100640E+04
  12 F= -.10063997E+04 E0= -.10063693E+04  d E =-.100640E+04
   1 F= -.10063999E+04 E0= -.10063695E+04  d E =-.608694E-01

       N       E                     dE             d eps       ncg     rms          rms(c)
...
DAV:   2    -0.100640031977E+04    0.17976E-01   -0.15094E-01 11940   0.384E+00    0.812E-01
DAV:   3    -0.100640004291E+04    0.27686E-03   -0.39324E-02 10120   0.222E+00    0.573E-01
DAV:   4    -0.100639993291E+04    0.11000E-03   -0.18798E-02  9530   0.153E+00    0.348E-01
DAV:   5    -0.100640012337E+04   -0.19046E-03   -0.78887E-03  9030   0.889E-01    0.134E-01
DAV:   6    -0.100639998906E+04    0.13431E-03   -0.22611E-03  7380   0.544E-01    0.867E-02
DAV:   7    -0.100639993945E+04    0.49607E-04   -0.52265E-04  4430   0.185E-01
   1 F= -.10063999E+04 E0= -.10063695E+04  d E =-.608694E-01

  free  energy   TOTEN  =     -1006.39993945 eV
  energy  without entropy=    -1006.33907004  energy(sigma->0) =    -1006.36950475
```

It started from PET-MAD's structure, slightly shaken. In 14 steps F fell by 0.11 eV, E0 ended at −1006.3695 eV, and the largest force ended at 0.020 eV/Å. The relaxation and the second sampling of k took 28 min of wall time on 60 CPU cores.

Its atoms are Li 1 to 16, Na 17 to 32, P 33 to 56, Cu 57 to 75 and In 76 to 96. These are the relaxed atoms nearest to the defect, and any others that moved far.

| Atom | From the defect (Å) | Offset x, y, z (Å) | Moved (Å) |
|---|---|---|---|
| In76 (the defect's) | 0.00 | 0.00 0.00 0.00 | 1.45 |
| Cu58 | 2.71 | −0.03 −1.39 2.33 | 0.20 |
| Li8 | 2.79 | −2.09 1.26 1.35 | 0.16 |
| Li16 | 2.83 | 2.13 1.29 1.35 | 0.19 |
| In94 | 2.88 | 2.11 0.44 −1.91 | 0.27 |
| In84 | 2.90 | −2.13 0.43 −1.91 | 0.26 |
| Li3 | 3.00 | 2.08 −1.98 0.88 | 0.10 |
| Li11 | 3.04 | −2.14 −1.97 0.87 | 0.08 |
| P44 | 3.08 | 0.09 2.83 1.21 | 0.08 |
| Li5 | 3.15 | −0.03 0.95 3.00 | 0.05 |
| In86 | 3.31 | −0.01 −2.13 −2.53 | 0.08 |
| P51 | 3.75 | 2.01 −0.59 3.11 | 0.04 |
| P39 | 3.79 | −2.06 −0.59 3.12 | 0.05 |
| P38 | 3.85 | −0.04 −3.52 1.56 | 0.02 |

E_defect − E_perfect = −1006.3695 − (−994.6886) = −11.681 eV.

With the second sampling of k the same atoms gave this.

```
   1 F= -.10065192E+04 E0= -.10064889E+04  d E =-.606178E-01
```

There the difference is −1006.4889 − (−994.9991) = −11.490 eV, which is the one used, as that mesh is denser. The error bar is √(0.191² + 0.000²), which is rounded to 0.19 eV.

Against the pure elements, E_f = −11.490 − (−22.214) + (−10.538) = 0.19 ± 0.19 eV. It becomes 0.19 − (−0.06) + (0.05) = 0.30 eV when fixed by the rival phases.

#### The In-on-P antisite, on site P5

##### Charge 0

VASP printed this energy after each step of the relaxation, in eV, and then these last iterations.

```
   1 F= -.10067289E+04 E0= -.10066981E+04  d E =-.616038E-01
   1 F= -.10068160E+04 E0= -.10067860E+04  d E =-.100682E+04
   2 F= -.10068572E+04 E0= -.10068275E+04  d E =-.100686E+04
   3 F= -.10068727E+04 E0= -.10068429E+04  d E =-.100687E+04
   4 F= -.10068691E+04 E0= -.10068393E+04  d E =-.100687E+04
   5 F= -.10068829E+04 E0= -.10068529E+04  d E =-.100688E+04
   6 F= -.10068827E+04 E0= -.10068524E+04  d E =-.100688E+04
   7 F= -.10068864E+04 E0= -.10068562E+04  d E =-.100689E+04
   8 F= -.10067745E+04 E0= -.10067451E+04  d E =-.100677E+04
   9 F= -.10068866E+04 E0= -.10068564E+04  d E =-.100689E+04
  10 F= -.10068902E+04 E0= -.10068602E+04  d E =-.100689E+04
  11 F= -.10068872E+04 E0= -.10068573E+04  d E =-.100689E+04
  12 F= -.10068914E+04 E0= -.10068615E+04  d E =-.100689E+04
  13 F= -.10068923E+04 E0= -.10068624E+04  d E =-.100689E+04
  14 F= -.10068907E+04 E0= -.10068610E+04  d E =-.100689E+04
   1 F= -.10068913E+04 E0= -.10068617E+04  d E =-.592798E-01

       N       E                     dE             d eps       ncg     rms          rms(c)
...
DAV:   2    -0.100689137676E+04    0.23457E-01   -0.21744E-01 12000   0.434E+00    0.146E+00
DAV:   3    -0.100689150675E+04   -0.12998E-03   -0.73473E-02  9170   0.330E+00    0.102E+00
DAV:   4    -0.100689204782E+04   -0.54107E-03   -0.44168E-02  9620   0.247E+00    0.431E-01
DAV:   5    -0.100689150876E+04    0.53906E-03   -0.15077E-02  9050   0.131E+00    0.150E-01
DAV:   6    -0.100689138033E+04    0.12843E-03   -0.33859E-03  8450   0.525E-01    0.106E-01
DAV:   7    -0.100689130613E+04    0.74207E-04   -0.89464E-04  6010   0.208E-01
   1 F= -.10068913E+04 E0= -.10068617E+04  d E =-.592798E-01

  free  energy   TOTEN  =     -1006.89130613 eV
  energy  without entropy=    -1006.83202633  energy(sigma->0) =    -1006.86166623
```

It started from PET-MAD's structure, slightly shaken. In 16 steps F fell by 0.16 eV, E0 ended at −1006.8617 eV, and the largest force ended at 0.035 eV/Å. The relaxation and the second sampling of k took 51 min of wall time on 60 CPU cores.

Its atoms are Li 1 to 16, Na 17 to 32, P 33 to 55, Cu 56 to 75 and In 76 to 96. These are the relaxed atoms nearest to the defect, and any others that moved far.

| Atom | From the defect (Å) | Offset x, y, z (Å) | Moved (Å) |
|---|---|---|---|
| In76 (the defect's) | 0.00 | 0.00 0.00 0.00 | 0.30 |
| Cu58 | 2.58 | −0.03 1.96 −1.68 | 0.16 |
| In82 | 2.81 | −2.29 −1.47 0.67 | 0.31 |
| In92 | 2.81 | 2.28 −1.50 0.67 | 0.34 |
| Li9 | 2.87 | 1.98 2.07 0.08 | 0.10 |
| Li1 | 2.87 | −2.04 2.03 0.09 | 0.06 |
| In81 | 2.88 | −0.06 1.25 2.59 | 0.03 |
| Na19 | 3.11 | −2.09 −0.25 −2.29 | 0.13 |
| Na27 | 3.13 | 2.14 −0.26 −2.28 | 0.13 |
| Li15 | 3.27 | 0.07 −2.87 −1.55 | 0.35 |
| Na32 | 3.90 | 0.07 −3.12 2.34 | 0.12 |
| P48 | 4.04 | 4.01 0.42 0.14 | 0.14 |
| P47 | 4.11 | 2.00 2.67 −2.39 | 0.07 |
| P36 | 4.13 | −2.06 2.67 −2.38 | 0.07 |

E_defect − E_perfect = −1006.8617 − (−994.6886) = −12.173 eV.

With the second sampling of k the same atoms gave this.

```
   1 F= -.10069788E+04 E0= -.10069406E+04  d E =-.765949E-01
```

There the difference is −1006.9406 − (−994.9991) = −11.941 eV, which is the one used, as that mesh is denser. The error bar is √(0.232² + 0.004²), which is rounded to 0.23 eV.

Against the pure elements, E_f = −11.941 − (−22.214) + (−8.893) = 1.38 ± 0.23 eV. It becomes 1.38 − (−0.06) + (−0.50) = 0.94 eV when fixed by the rival phases.

#### The Cu vacancy, on site Cu10

##### Charge 0

VASP printed this energy after each step of the relaxation, in eV, and then these last iterations.

```
   1 F= -.98435079E+03 E0= -.98431880E+03  d E =-.639766E-01
   1 F= -.98438375E+03 E0= -.98435223E+03  d E =-.984384E+03
   2 F= -.98439618E+03 E0= -.98436523E+03  d E =-.984396E+03
   3 F= -.98439008E+03 E0= -.98436048E+03  d E =-.984390E+03
   4 F= -.98440102E+03 E0= -.98437093E+03  d E =-.984401E+03
   5 F= -.98440229E+03 E0= -.98437193E+03  d E =-.984402E+03
   6 F= -.98440321E+03 E0= -.98437301E+03  d E =-.984403E+03
   7 F= -.98438209E+03 E0= -.98435341E+03  d E =-.984382E+03
   8 F= -.98440380E+03 E0= -.98437404E+03  d E =-.984404E+03
   9 F= -.98440417E+03 E0= -.98437450E+03  d E =-.984404E+03
  10 F= -.98439389E+03 E0= -.98436456E+03  d E =-.984394E+03
  11 F= -.98440347E+03 E0= -.98437379E+03  d E =-.984403E+03
   1 F= -.98440378E+03 E0= -.98437381E+03  d E =-.599217E-01

       N       E                     dE             d eps       ncg     rms          rms(c)
...
DAV:   4    -0.984402525686E+03    0.19067E-02   -0.31532E-01  9480   0.618E+00    0.118E+00
DAV:   5    -0.984405466833E+03   -0.29411E-02   -0.10192E-01  9880   0.311E+00    0.499E-01
DAV:   6    -0.984404153679E+03    0.13132E-02   -0.28966E-02  8080   0.176E+00    0.350E-01
DAV:   7    -0.984403815465E+03    0.33821E-03   -0.90470E-03  7870   0.675E-01    0.205E-01
DAV:   8    -0.984403838552E+03   -0.23087E-04   -0.37739E-03  7750   0.513E-01    0.119E-01
DAV:   9    -0.984403775261E+03    0.63291E-04   -0.13126E-03  6420   0.338E-01
   1 F= -.98440378E+03 E0= -.98437381E+03  d E =-.599217E-01

  free  energy   TOTEN  =      -984.40377526 eV
  energy  without entropy=     -984.34385355  energy(sigma->0) =     -984.37381441
```

It started from PET-MAD's structure, slightly shaken. In 13 steps F fell by 0.05 eV, E0 ended at −984.3738 eV, and the largest force ended at 0.021 eV/Å. The relaxation and the second sampling of k took 27 min of wall time on 60 CPU cores.

Its atoms are Li 1 to 16, Na 17 to 32, P 33 to 56, Cu 57 to 75 and In 76 to 95. These are the relaxed atoms nearest to the defect, and any others that moved far.

| Atom | From the defect (Å) | Offset x, y, z (Å) | Moved (Å) |
|---|---|---|---|
| P44 | 2.34 | 0.10 1.56 1.74 | 0.08 |
| In93 | 2.40 | 1.80 −1.08 −1.16 | 0.22 |
| In83 | 2.42 | −1.83 −1.07 −1.18 | 0.20 |
| Li8 | 2.57 | −1.91 −0.14 1.71 | 0.11 |
| Li16 | 2.62 | 1.97 −0.14 1.72 | 0.08 |
| Na32 | 2.81 | 1.92 2.01 −0.41 | 0.11 |
| In84 | 2.85 | −0.03 0.95 −2.69 | 0.08 |
| Na24 | 2.85 | −1.99 2.01 −0.40 | 0.11 |
| Li5 | 3.53 | −0.02 −0.38 3.51 | 0.05 |
| In85 | 3.99 | 0.00 −3.48 −1.96 | 0.03 |
| Cu61 | 3.99 | −1.83 2.53 2.48 | 0.03 |
| Cu75 | 4.04 | 4.04 −0.08 −0.05 | 0.09 |
| Li3 | 4.10 | 2.00 −3.31 1.36 | 0.03 |
| Li11 | 4.12 | −2.05 −3.31 1.36 | 0.04 |

E_defect − E_perfect = −984.3738 − (−994.6886) = 10.315 eV.

With the second sampling of k the same atoms gave this.

```
   1 F= -.98454089E+03 E0= -.98451111E+03  d E =-.595644E-01
```

There the difference is −984.5111 − (−994.9991) = 10.488 eV, which is the one used, as that mesh is denser. The error bar is √(0.173² + 0.001²), which is rounded to 0.18 eV.

Against the pure elements, E_f = 10.488 + (−10.538) = −0.05 ± 0.18 eV. It becomes −0.05 + (0.05) = 0.01 eV when fixed by the rival phases.

#### The Cu interstitial, from void 3

##### Charge 0

VASP printed this energy after each step of the relaxation, in eV, and then these last iterations.

```
   1 F= -.10048556E+04 E0= -.10048186E+04  d E =-.738681E-01
   1 F= -.10048897E+04 E0= -.10048542E+04  d E =-.100489E+04
   2 F= -.10049027E+04 E0= -.10048675E+04  d E =-.100490E+04
   3 F= -.10048982E+04 E0= -.10048635E+04  d E =-.100490E+04
   4 F= -.10049099E+04 E0= -.10048748E+04  d E =-.100491E+04
   5 F= -.10049107E+04 E0= -.10048752E+04  d E =-.100491E+04
   6 F= -.10049166E+04 E0= -.10048815E+04  d E =-.100492E+04
   7 F= -.10049174E+04 E0= -.10048833E+04  d E =-.100492E+04
   8 F= -.10049191E+04 E0= -.10048852E+04  d E =-.100492E+04
   9 F= -.10049129E+04 E0= -.10048798E+04  d E =-.100491E+04
  10 F= -.10049216E+04 E0= -.10048881E+04  d E =-.100492E+04
  11 F= -.10049218E+04 E0= -.10048878E+04  d E =-.100492E+04
  12 F= -.10049234E+04 E0= -.10048896E+04  d E =-.100492E+04
   1 F= -.10049234E+04 E0= -.10048897E+04  d E =-.673364E-01

       N       E                     dE             d eps       ncg     rms          rms(c)
...
DAV:   4    -0.100491977997E+04    0.39895E-02   -0.24242E-01 10670   0.557E+00    0.101E+00
DAV:   5    -0.100492486444E+04   -0.50845E-02   -0.90588E-02 10070   0.263E+00    0.453E-01
DAV:   6    -0.100492343012E+04    0.14343E-02   -0.21908E-02  8100   0.160E+00    0.251E-01
DAV:   7    -0.100492334708E+04    0.83040E-04   -0.77114E-03  8030   0.541E-01    0.149E-01
DAV:   8    -0.100492340595E+04   -0.58868E-04   -0.30396E-03  7280   0.492E-01    0.845E-02
DAV:   9    -0.100492339518E+04    0.10772E-04   -0.64311E-04  4830   0.248E-01
   1 F= -.10049234E+04 E0= -.10048897E+04  d E =-.673364E-01

  free  energy   TOTEN  =     -1004.92339518 eV
  energy  without entropy=    -1004.85605876  energy(sigma->0) =    -1004.88972697
```

It started from PET-MAD's structure, slightly shaken. In 14 steps F fell by 0.07 eV, E0 ended at −1004.8897 eV, and the largest force ended at 0.032 eV/Å. The relaxation and the second sampling of k took 64 min of wall time on 60 CPU cores.

Its atoms are Li 1 to 16, Na 17 to 32, P 33 to 56, Cu 57 to 77 and In 78 to 97. These are the relaxed atoms nearest to the defect, and any others that moved far.

| Atom | From the defect (Å) | Offset x, y, z (Å) | Moved (Å) |
|---|---|---|---|
| Cu77 (the defect's) | 0.00 | 0.00 0.00 0.00 |  |
| Cu66 | 2.48 | 0.03 2.46 −0.30 | 0.06 |
| Cu58 | 2.53 | 0.00 −0.19 2.52 | 0.22 |
| Li3 | 2.58 | 2.19 −0.79 1.11 | 0.18 |
| Li11 | 2.59 | −2.21 −0.78 1.10 | 0.19 |
| In87 | 2.71 | 0.02 −1.12 −2.46 | 0.27 |
| P38 | 2.74 | −0.01 −2.24 1.59 | 0.23 |
| In85 | 2.81 | −2.00 1.31 −1.48 | 0.12 |
| In95 | 2.83 | 2.06 1.27 −1.45 | 0.17 |
| Li8 | 3.32 | −1.95 2.27 1.42 | 0.07 |
| Li16 | 3.38 | 2.05 2.28 1.42 | 0.07 |
| In81 | 3.39 | 0.00 −3.31 −0.74 | 0.11 |
| Li5 | 3.85 | 0.00 2.15 3.19 | 0.07 |
| P51 | 3.92 | 2.02 0.58 3.31 | 0.04 |

E_defect − E_perfect = −1004.8897 − (−994.6886) = −10.201 eV.

With the second sampling of k the same atoms gave this.

```
   1 F= -.10052188E+04 E0= -.10052078E+04  d E =-.220276E-01
```

There the difference is −1005.2078 − (−994.9991) = −10.209 eV, which is the one used, as that mesh is denser. The error bar is √(0.008² + 0.001²), which is rounded to 0.01 eV.

Against the pure elements, E_f = −10.209 − (−10.538) = 0.33 ± 0.01 eV. It becomes 0.33 − (0.05) = 0.27 eV when fixed by the rival phases.

#### The Cu-on-Na antisite, on site Na8

##### Charge 0

VASP printed this energy after each step of the relaxation, in eV, and then these last iterations.

```
   1 F= -.10005880E+04 E0= -.10005533E+04  d E =-.693391E-01
   1 F= -.10006431E+04 E0= -.10006085E+04  d E =-.100064E+04
   2 F= -.10006682E+04 E0= -.10006347E+04  d E =-.100067E+04
   3 F= -.10006802E+04 E0= -.10006482E+04  d E =-.100068E+04
   4 F= -.10006874E+04 E0= -.10006559E+04  d E =-.100069E+04
   5 F= -.10006547E+04 E0= -.10006282E+04  d E =-.100065E+04
   6 F= -.10006994E+04 E0= -.10006694E+04  d E =-.100070E+04
   7 F= -.10007031E+04 E0= -.10006731E+04  d E =-.100070E+04
   8 F= -.10007053E+04 E0= -.10006760E+04  d E =-.100071E+04
   9 F= -.10007056E+04 E0= -.10006766E+04  d E =-.100071E+04
  10 F= -.10007077E+04 E0= -.10006779E+04  d E =-.100071E+04
  11 F= -.10007109E+04 E0= -.10006815E+04  d E =-.100071E+04
  12 F= -.10006932E+04 E0= -.10006662E+04  d E =-.100069E+04
  13 F= -.10007122E+04 E0= -.10006837E+04  d E =-.100071E+04
  14 F= -.10007136E+04 E0= -.10006847E+04  d E =-.100071E+04
  15 F= -.10007138E+04 E0= -.10006847E+04  d E =-.100071E+04
  16 F= -.10007109E+04 E0= -.10006816E+04  d E =-.100071E+04
  17 F= -.10007143E+04 E0= -.10006854E+04  d E =-.100071E+04
  18 F= -.10007146E+04 E0= -.10006861E+04  d E =-.100071E+04
   1 F= -.10007149E+04 E0= -.10006865E+04  d E =-.567940E-01

       N       E                     dE             d eps       ncg     rms          rms(c)
DAV:   1    -0.100072082636E+04   -0.10007E+04   -0.56251E-01  9190   0.190E+00    0.840E-01
DAV:   2    -0.100071456689E+04    0.62595E-02   -0.45244E-02 11550   0.196E+00    0.534E-01
DAV:   3    -0.100071481367E+04   -0.24679E-03   -0.11496E-02  9480   0.117E+00    0.378E-01
DAV:   4    -0.100071501115E+04   -0.19748E-03   -0.69919E-03  8150   0.977E-01    0.193E-01
DAV:   5    -0.100071494644E+04    0.64712E-04   -0.26746E-03  7990   0.599E-01    0.666E-02
DAV:   6    -0.100071492315E+04    0.23287E-04   -0.67205E-04  4970   0.295E-01
   1 F= -.10007149E+04 E0= -.10006865E+04  d E =-.567940E-01

  free  energy   TOTEN  =     -1000.71492315 eV
  energy  without entropy=    -1000.65812919  energy(sigma->0) =    -1000.68652617
```

It started from PET-MAD's structure, slightly shaken. In 20 steps F fell by 0.13 eV, E0 ended at −1000.6865 eV, and the largest force ended at 0.024 eV/Å. The relaxation and the second sampling of k took 37 min of wall time on 60 CPU cores.

Its atoms are Li 1 to 16, Na 17 to 31, P 32 to 55, Cu 56 to 76 and In 77 to 96. These are the relaxed atoms nearest to the defect, and any others that moved far.

| Atom | From the defect (Å) | Offset x, y, z (Å) | Moved (Å) |
|---|---|---|---|
| Cu56 (the defect's) | 0.00 | 0.00 0.00 0.00 | 0.84 |
| P55 | 2.39 | −1.93 −0.12 1.41 | 0.05 |
| Cu61 | 2.46 | 0.20 0.89 2.28 | 0.10 |
| Li8 | 2.49 | −0.02 −1.98 1.52 | 0.21 |
| P43 | 2.51 | 2.08 −0.11 1.39 | 0.03 |
| Cu66 | 2.52 | 1.96 −1.56 −0.34 | 0.09 |
| Cu76 | 2.55 | −2.00 −1.54 −0.35 | 0.13 |
| In79 | 3.12 | 1.69 2.58 0.45 | 0.18 |
| In84 | 3.18 | −0.03 −2.89 −1.32 | 0.25 |
| In85 | 3.28 | 1.61 −0.53 −2.80 | 0.36 |
| In89 | 3.31 | −2.03 2.57 0.44 | 0.19 |
| In95 | 3.36 | −1.76 −0.52 −2.82 | 0.35 |
| In82 | 3.72 | 1.71 2.30 −2.38 | 0.15 |
| In92 | 3.94 | −2.10 2.32 −2.39 | 0.08 |
| In94 | 4.95 | 4.02 −2.39 −1.62 | 0.34 |

E_defect − E_perfect = −1000.6865 − (−994.6886) = −5.998 eV.

With the second sampling of k the same atoms gave this.

```
   1 F= -.10009226E+04 E0= -.10009001E+04  d E =-.451586E-01
```

There the difference is −1000.9000 − (−994.9991) = −5.901 eV, which is the one used, as that mesh is denser. The error bar is √(0.097² + 0.001²), which is rounded to 0.10 eV.

Against the pure elements, E_f = −5.901 + (−3.274) − (−10.538) = 1.36 ± 0.10 eV. It becomes 1.36 + (−0.65) − (0.05) = 0.66 eV when fixed by the rival phases.

#### The Cu-on-Li antisite, on site Li2

##### Charge 0

VASP printed this energy after each step of the relaxation, in eV, and then these last iterations.

```
   1 F= -.10019614E+04 E0= -.10019220E+04  d E =-.788559E-01
   1 F= -.10019914E+04 E0= -.10019523E+04  d E =-.100199E+04
   2 F= -.10020039E+04 E0= -.10019648E+04  d E =-.100200E+04
   3 F= -.10020058E+04 E0= -.10019666E+04  d E =-.100201E+04
   4 F= -.10020053E+04 E0= -.10019658E+04  d E =-.100201E+04
   5 F= -.10020070E+04 E0= -.10019675E+04  d E =-.100201E+04
   6 F= -.10020053E+04 E0= -.10019661E+04  d E =-.100201E+04
   7 F= -.10020082E+04 E0= -.10019689E+04  d E =-.100201E+04
   8 F= -.10020077E+04 E0= -.10019686E+04  d E =-.100201E+04
   1 F= -.10020090E+04 E0= -.10019699E+04  d E =-.781331E-01

       N       E                     dE             d eps       ncg     rms          rms(c)
...
DAV:   2    -0.100201675141E+04    0.30120E-01   -0.24388E-01 12020   0.557E+00    0.995E-01
DAV:   3    -0.100200951820E+04    0.72332E-02   -0.99598E-02 10020   0.417E+00    0.660E-01
DAV:   4    -0.100200853053E+04    0.98767E-03   -0.43653E-02 10650   0.205E+00    0.408E-01
DAV:   5    -0.100200905545E+04   -0.52492E-03   -0.13649E-02  9530   0.114E+00    0.217E-01
DAV:   6    -0.100200895521E+04    0.10024E-03   -0.32924E-03  7830   0.651E-01    0.102E-01
DAV:   7    -0.100200899484E+04   -0.39631E-04   -0.11101E-03  6420   0.219E-01
   1 F= -.10020090E+04 E0= -.10019699E+04  d E =-.781331E-01

  free  energy   TOTEN  =     -1002.00899484 eV
  energy  without entropy=    -1001.93086179  energy(sigma->0) =    -1001.96992831
```

It started from PET-MAD's structure, slightly shaken. In 10 steps F fell by 0.05 eV, E0 ended at −1001.9699 eV, and the largest force ended at 0.018 eV/Å. The relaxation and the second sampling of k took 30 min of wall time on 60 CPU cores.

Its atoms are Li 1 to 15, Na 16 to 31, P 32 to 55, Cu 56 to 76 and In 77 to 96. These are the relaxed atoms nearest to the defect, and any others that moved far.

| Atom | From the defect (Å) | Offset x, y, z (Å) | Moved (Å) |
|---|---|---|---|
| Cu56 (the defect's) | 0.00 | 0.00 0.00 0.00 | 0.09 |
| P45 | 2.36 | 1.99 0.93 0.87 | 0.04 |
| P33 | 2.36 | −2.00 0.91 0.87 | 0.07 |
| P32 | 2.47 | −0.15 −2.39 −0.63 | 0.09 |
| In87 | 2.75 | 1.94 0.72 −1.82 | 0.06 |
| In77 | 2.80 | −2.02 0.70 −1.81 | 0.06 |
| Cu60 | 2.86 | −0.07 −0.95 −2.69 | 0.04 |
| Na16 | 2.94 | 0.00 0.20 2.94 | 0.07 |
| Na25 | 3.08 | 2.00 −1.88 1.40 | 0.03 |
| Cu73 | 3.08 | 1.89 −1.92 −1.50 | 0.02 |
| Na17 | 3.10 | −2.01 −1.89 1.41 | 0.00 |
| Na19 | 3.14 | −0.03 3.13 −0.26 | 0.05 |
| Cu63 | 3.31 | −2.18 −1.97 −1.53 | 0.04 |
| Cu57 | 3.77 | −0.03 2.00 −3.20 | 0.08 |

E_defect − E_perfect = −1001.9699 − (−994.6886) = −7.281 eV.

With the second sampling of k the same atoms gave this.

```
   1 F= -.10023019E+04 E0= -.10022807E+04  d E =-.423323E-01
```

There the difference is −1002.2808 − (−994.9991) = −7.282 eV, which is the one used, as that mesh is denser. The error bar is √(0.000² + 0.001²), which is rounded to 0.01 eV.

Against the pure elements, E_f = −7.282 + (−2.320) − (−10.538) = 0.94 ± 0.01 eV. It becomes 0.94 + (−0.90) − (0.05) = −0.02 eV when fixed by the rival phases.

#### The Cu-on-In antisite, on site In4

##### Charge 0

VASP printed this energy after each step of the relaxation, in eV, and then these last iterations.

```
   1 F= -.98290746E+03 E0= -.98288758E+03  d E =-.397431E-01
   1 F= -.98297313E+03 E0= -.98295501E+03  d E =-.982973E+03
   2 F= -.98299208E+03 E0= -.98297496E+03  d E =-.982992E+03
   3 F= -.98299559E+03 E0= -.98297922E+03  d E =-.982996E+03
   4 F= -.98299724E+03 E0= -.98298106E+03  d E =-.982997E+03
   5 F= -.98299799E+03 E0= -.98298166E+03  d E =-.982998E+03
   6 F= -.98299933E+03 E0= -.98298294E+03  d E =-.982999E+03
   7 F= -.98299187E+03 E0= -.98297548E+03  d E =-.982992E+03
   8 F= -.98299898E+03 E0= -.98298265E+03  d E =-.982999E+03
   9 F= -.98299716E+03 E0= -.98298077E+03  d E =-.982997E+03
  10 F= -.98300081E+03 E0= -.98298444E+03  d E =-.983001E+03
   1 F= -.98300096E+03 E0= -.98298456E+03  d E =-.328014E-01

       N       E                     dE             d eps       ncg     rms          rms(c)
DAV:   1    -0.983016379240E+03   -0.98302E+03   -0.16202E+00  9720   0.365E+00    0.140E+00
DAV:   2    -0.982999569479E+03    0.16810E-01   -0.12467E-01 12030   0.379E+00    0.888E-01
DAV:   3    -0.983000591182E+03   -0.10217E-02   -0.29771E-02  9170   0.172E+00    0.597E-01
DAV:   4    -0.983001211532E+03   -0.62035E-03   -0.14669E-02  8800   0.147E+00    0.303E-01
DAV:   5    -0.983000940397E+03    0.27114E-03   -0.49401E-03  7470   0.920E-01    0.103E-01
DAV:   6    -0.983000957645E+03   -0.17248E-04   -0.17202E-03  7120   0.376E-01
   1 F= -.98300096E+03 E0= -.98298456E+03  d E =-.328014E-01

  free  energy   TOTEN  =      -983.00095764 eV
  energy  without entropy=     -982.96815625  energy(sigma->0) =     -982.98455695
```

It started from PET-MAD's structure, slightly shaken. In 12 steps F fell by 0.09 eV, E0 ended at −982.9846 eV, and the largest force ended at 0.018 eV/Å. The relaxation and the second sampling of k took 40 min of wall time on 60 CPU cores.

Its atoms are Li 1 to 16, Na 17 to 32, P 33 to 56, Cu 57 to 77 and In 78 to 96. These are the relaxed atoms nearest to the defect, and any others that moved far.

| Atom | From the defect (Å) | Offset x, y, z (Å) | Moved (Å) |
|---|---|---|---|
| Cu67 (the defect's) | 0.00 | 0.00 0.00 0.00 | 0.19 |
| P38 | 2.26 | 0.00 0.81 2.11 | 0.14 |
| In86 | 2.55 | 0.02 1.68 −1.91 | 0.56 |
| In91 | 2.68 | −1.73 −2.04 −0.18 | 0.35 |
| In81 | 2.68 | 1.74 −2.04 −0.18 | 0.36 |
| Cu57 | 2.80 | 2.02 −0.36 1.91 | 0.03 |
| Cu68 | 2.82 | −2.03 −0.37 1.91 | 0.02 |
| Li1 | 2.86 | 0.03 −1.35 −2.52 | 0.21 |
| Li11 | 3.43 | −2.01 2.35 1.49 | 0.06 |
| Li3 | 3.43 | 2.01 2.35 1.49 | 0.06 |
| In78 | 3.62 | −0.02 −1.56 3.26 | 0.07 |
| In90 | 4.05 | −4.04 −0.16 −0.16 | 0.11 |
| Cu58 | 4.22 | 0.01 2.79 3.16 | 0.05 |
| Cu60 | 4.46 | 1.97 −3.23 2.36 | 0.03 |

E_defect − E_perfect = −982.9846 − (−994.6886) = 11.704 eV.

With the second sampling of k the same atoms gave this.

```
   1 F= -.98316252E+03 E0= -.98314042E+03  d E =-.442084E-01
```

There the difference is −983.1404 − (−994.9991) = 11.859 eV, which is the one used, as that mesh is denser. The error bar is √(0.155² + 0.001²), which is rounded to 0.16 eV.

Against the pure elements, E_f = 11.859 + (−22.214) − (−10.538) = 0.18 ± 0.16 eV. It becomes 0.18 + (−0.06) − (0.05) = 0.07 eV when fixed by the rival phases.

#### The Cu-on-P antisite, on site P5

##### Charge 0

VASP printed this energy after each step of the relaxation, in eV, and then these last iterations.

```
   1 F= -.99448097E+03 E0= -.99444510E+03  d E =-.717448E-01
   1 F= -.99453927E+03 E0= -.99450374E+03  d E =-.994539E+03
   2 F= -.99456083E+03 E0= -.99452568E+03  d E =-.994561E+03
   3 F= -.99457152E+03 E0= -.99453665E+03  d E =-.994572E+03
   4 F= -.99457257E+03 E0= -.99453760E+03  d E =-.994573E+03
   5 F= -.99458611E+03 E0= -.99455106E+03  d E =-.994586E+03
   6 F= -.99459087E+03 E0= -.99455568E+03  d E =-.994591E+03
   7 F= -.99459215E+03 E0= -.99455696E+03  d E =-.994592E+03
   8 F= -.99458137E+03 E0= -.99454583E+03  d E =-.994581E+03
   9 F= -.99459303E+03 E0= -.99455766E+03  d E =-.994593E+03
  10 F= -.99459446E+03 E0= -.99455912E+03  d E =-.994594E+03
   1 F= -.99459465E+03 E0= -.99455935E+03  d E =-.705993E-01

       N       E                     dE             d eps       ncg     rms          rms(c)
...
DAV:   2    -0.994596862882E+03    0.25150E-01   -0.21397E-01 12385   0.487E+00    0.140E+00
DAV:   3    -0.994595524721E+03    0.13382E-02   -0.81700E-02  9355   0.359E+00    0.102E+00
DAV:   4    -0.994594944450E+03    0.58027E-03   -0.44561E-02  9440   0.238E+00    0.468E-01
DAV:   5    -0.994594872769E+03    0.71681E-04   -0.14366E-02  9080   0.133E+00    0.162E-01
DAV:   6    -0.994594640675E+03    0.23209E-03   -0.38608E-03  7710   0.676E-01    0.959E-02
DAV:   7    -0.994594652232E+03   -0.11557E-04   -0.10995E-03  6230   0.199E-01
   1 F= -.99459465E+03 E0= -.99455935E+03  d E =-.705993E-01

  free  energy   TOTEN  =      -994.59465223 eV
  energy  without entropy=     -994.52405290  energy(sigma->0) =     -994.55935257
```

It started from PET-MAD's structure, slightly shaken. In 12 steps F fell by 0.11 eV, E0 ended at −994.5593 eV, and the largest force ended at 0.023 eV/Å. The relaxation and the second sampling of k took 28 min of wall time on 60 CPU cores.

Its atoms are Li 1 to 16, Na 17 to 32, P 33 to 55, Cu 56 to 76 and In 77 to 96. These are the relaxed atoms nearest to the defect, and any others that moved far.

| Atom | From the defect (Å) | Offset x, y, z (Å) | Moved (Å) |
|---|---|---|---|
| Cu56 (the defect's) | 0.00 | 0.00 0.00 0.00 | 0.14 |
| Cu59 | 2.46 | −0.02 1.82 −1.66 | 0.14 |
| In82 | 2.56 | −1.99 −1.49 0.61 | 0.11 |
| In92 | 2.56 | 1.99 −1.49 0.60 | 0.12 |
| In81 | 2.62 | −0.05 1.10 2.38 | 0.17 |
| Li9 | 2.63 | 1.98 1.74 0.09 | 0.09 |
| Li1 | 2.65 | −2.01 1.72 0.09 | 0.10 |
| Na19 | 3.07 | −1.98 −0.44 −2.30 | 0.05 |
| Na27 | 3.13 | 2.08 −0.44 −2.30 | 0.05 |
| Li15 | 3.39 | 0.08 −2.99 −1.59 | 0.39 |
| P47 | 3.96 | 2.02 2.46 −2.36 | 0.06 |
| P36 | 3.98 | −2.05 2.47 −2.35 | 0.06 |
| P48 | 4.04 | 4.04 0.12 0.08 | 0.01 |
| Na32 | 4.05 | 0.09 −3.30 2.33 | 0.08 |

E_defect − E_perfect = −994.5593 − (−994.6886) = 0.129 eV.

With the second sampling of k the same atoms gave this.

```
   1 F= -.99473706E+03 E0= -.99471304E+03  d E =-.480513E-01
```

There the difference is −994.7130 − (−994.9991) = 0.286 eV, which is the one used, as that mesh is denser. The error bar is √(0.157² + 0.001²), which is rounded to 0.16 eV.

Against the pure elements, E_f = 0.286 − (−10.538) + (−8.893) = 1.93 ± 0.16 eV. It becomes 1.93 − (0.05) + (−0.50) = 1.38 eV when fixed by the rival phases.

#### The P vacancy, on site P11

##### Charge 0

VASP printed this energy after each step of the relaxation, in eV, and then these last iterations.

```
   1 F= -.98435034E+03 E0= -.98431571E+03  d E =-.692710E-01
   1 F= -.98439095E+03 E0= -.98435622E+03  d E =-.984391E+03
   2 F= -.98440794E+03 E0= -.98437327E+03  d E =-.984408E+03
   3 F= -.98440798E+03 E0= -.98437309E+03  d E =-.984408E+03
   4 F= -.98441419E+03 E0= -.98437935E+03  d E =-.984414E+03
   5 F= -.98433692E+03 E0= -.98430314E+03  d E =-.984337E+03
   6 F= -.98441679E+03 E0= -.98438213E+03  d E =-.984417E+03
   7 F= -.98441896E+03 E0= -.98438434E+03  d E =-.984419E+03
   8 F= -.98440815E+03 E0= -.98437356E+03  d E =-.984408E+03
   9 F= -.98441878E+03 E0= -.98438413E+03  d E =-.984419E+03
  10 F= -.98441964E+03 E0= -.98438487E+03  d E =-.984420E+03
   1 F= -.98442032E+03 E0= -.98438551E+03  d E =-.696350E-01

       N       E                     dE             d eps       ncg     rms          rms(c)
...
DAV:   2    -0.984415999927E+03    0.50517E-01   -0.28530E-01 10390   0.431E+00    0.185E+00
DAV:   3    -0.984420920115E+03   -0.49202E-02   -0.95070E-02  9980   0.344E+00    0.119E+00
DAV:   4    -0.984422631813E+03   -0.17117E-02   -0.69487E-02  9180   0.353E+00    0.563E-01
DAV:   5    -0.984420444654E+03    0.21872E-02   -0.25206E-02  8670   0.199E+00    0.197E-01
DAV:   6    -0.984420454166E+03   -0.95126E-05   -0.59996E-03  8350   0.701E-01    0.151E-01
DAV:   7    -0.984420324357E+03    0.12981E-03   -0.15941E-03  6840   0.318E-01
   1 F= -.98442032E+03 E0= -.98438551E+03  d E =-.696350E-01

  free  energy   TOTEN  =      -984.42032436 eV
  energy  without entropy=     -984.35068937  energy(sigma->0) =     -984.38550687
```

It started from PET-MAD's structure, slightly shaken. In 12 steps F fell by 0.07 eV, E0 ended at −984.3855 eV, and the largest force ended at 0.018 eV/Å. The relaxation and the second sampling of k took 28 min of wall time on 60 CPU cores.

Its atoms are Li 1 to 16, Na 17 to 32, P 33 to 55, Cu 56 to 75 and In 76 to 95. These are the relaxed atoms nearest to the defect, and any others that moved far.

| Atom | From the defect (Å) | Offset x, y, z (Å) | Moved (Å) |
|---|---|---|---|
| In83 | 2.51 | 0.00 1.59 1.95 | 0.22 |
| In85 | 2.57 | 1.96 −0.50 1.59 | 0.31 |
| In95 | 2.58 | −1.97 −0.50 1.59 | 0.31 |
| Cu64 | 2.63 | −0.02 2.53 −0.70 | 0.32 |
| Na23 | 2.74 | 1.98 0.02 −1.89 | 0.16 |
| Na31 | 2.74 | −1.99 0.01 −1.88 | 0.16 |
| Li12 | 3.04 | 0.00 −2.40 −1.87 | 0.29 |
| P42 | 3.89 | 2.01 2.82 −1.76 | 0.03 |
| P53 | 3.90 | −2.04 2.82 −1.76 | 0.03 |
| P35 | 4.01 | 0.00 −0.88 −3.92 | 0.14 |
| P54 | 4.04 | 4.04 0.03 0.06 | 0.07 |
| In84 | 4.24 | 2.03 3.65 0.77 | 0.04 |
| In94 | 4.27 | −2.08 3.65 0.78 | 0.04 |
| Na21 | 4.33 | −0.01 2.07 −3.80 | 0.02 |

E_defect − E_perfect = −984.3855 − (−994.6886) = 10.303 eV.

With the second sampling of k the same atoms gave this.

```
   1 F= -.98445240E+03 E0= -.98442320E+03  d E =-.583944E-01
```

There the difference is −984.4232 − (−994.9991) = 10.576 eV, which is the one used, as that mesh is denser. The error bar is √(0.273² + 0.002²), which is rounded to 0.27 eV.

Against the pure elements, E_f = 10.576 + (−8.893) = 1.68 ± 0.27 eV. It becomes 1.68 + (−0.50) = 1.18 eV when fixed by the rival phases.

#### The P interstitial, from void 3

##### Charge 0

VASP printed this energy after each step of the relaxation, in eV, and then these last iterations.

```
   1 F= -.10040160E+04 E0= -.10039777E+04  d E =-.765634E-01
   1 F= -.10040754E+04 E0= -.10040394E+04  d E =-.100408E+04
   2 F= -.10041025E+04 E0= -.10040693E+04  d E =-.100410E+04
   3 F= -.10041121E+04 E0= -.10040812E+04  d E =-.100411E+04
   4 F= -.10041138E+04 E0= -.10040842E+04  d E =-.100411E+04
   5 F= -.10041190E+04 E0= -.10040887E+04  d E =-.100412E+04
   6 F= -.10041218E+04 E0= -.10040903E+04  d E =-.100412E+04
   7 F= -.10041233E+04 E0= -.10040922E+04  d E =-.100412E+04
   8 F= -.10041109E+04 E0= -.10040822E+04  d E =-.100411E+04
   9 F= -.10041244E+04 E0= -.10040942E+04  d E =-.100412E+04
  10 F= -.10041249E+04 E0= -.10040940E+04  d E =-.100412E+04
   1 F= -.10041255E+04 E0= -.10040948E+04  d E =-.615164E-01

       N       E                     dE             d eps       ncg     rms          rms(c)
DAV:   1    -0.100413188444E+04   -0.10041E+04   -0.78453E-01  9350   0.202E+00    0.105E+00
DAV:   2    -0.100412556439E+04    0.63200E-02   -0.47839E-02 11500   0.209E+00    0.658E-01
DAV:   3    -0.100412575244E+04   -0.18805E-03   -0.16329E-02  9410   0.147E+00    0.443E-01
DAV:   4    -0.100412566159E+04    0.90848E-04   -0.10697E-02  9000   0.125E+00    0.211E-01
DAV:   5    -0.100412558823E+04    0.73359E-04   -0.31389E-03  8070   0.611E-01    0.774E-02
DAV:   6    -0.100412553970E+04    0.48532E-04   -0.81494E-04  5060   0.311E-01
   1 F= -.10041255E+04 E0= -.10040948E+04  d E =-.615164E-01

  free  energy   TOTEN  =     -1004.12553970 eV
  energy  without entropy=    -1004.06402334  energy(sigma->0) =    -1004.09478152
```

It started from PET-MAD's structure, slightly shaken. In 12 steps F fell by 0.11 eV, E0 ended at −1004.0948 eV, and the largest force ended at 0.028 eV/Å. The relaxation and the second sampling of k took 28 min of wall time on 60 CPU cores.

Its atoms are Li 1 to 16, Na 17 to 32, P 33 to 57, Cu 58 to 77 and In 78 to 97. These are the relaxed atoms nearest to the defect, and any others that moved far.

| Atom | From the defect (Å) | Offset x, y, z (Å) | Moved (Å) |
|---|---|---|---|
| P57 (the defect's) | 0.00 | 0.00 0.00 0.00 |  |
| Cu67 | 2.25 | −0.02 2.22 −0.33 | 0.16 |
| Cu59 | 2.39 | −0.03 −0.59 2.32 | 0.47 |
| Li3 | 2.63 | 2.07 −1.27 1.03 | 0.14 |
| Li11 | 2.69 | −2.15 −1.26 1.02 | 0.13 |
| In87 | 2.72 | −0.04 −1.56 −2.23 | 0.19 |
| In95 | 2.77 | 2.10 1.02 −1.50 | 0.11 |
| In85 | 2.81 | −2.12 1.04 −1.52 | 0.09 |
| Li8 | 3.03 | −1.96 1.83 1.39 | 0.14 |
| Li16 | 3.04 | 1.96 1.85 1.41 | 0.11 |
| P38 | 3.40 | −0.06 −2.85 1.85 | 0.05 |
| Li5 | 3.64 | −0.05 1.71 3.21 | 0.05 |
| In81 | 3.81 | −0.06 −3.77 −0.56 | 0.12 |
| P51 | 3.88 | 1.99 0.14 3.32 | 0.02 |

E_defect − E_perfect = −1004.0948 − (−994.6886) = −9.406 eV.

With the second sampling of k the same atoms gave this.

```
   1 F= -.10042090E+04 E0= -.10041856E+04  d E =-.466752E-01
```

There the difference is −1004.1856 − (−994.9991) = −9.186 eV, which is the one used, as that mesh is denser. The error bar is √(0.220² + 0.001²), which is rounded to 0.22 eV.

Against the pure elements, E_f = −9.186 − (−8.893) = −0.29 ± 0.22 eV. It becomes −0.29 − (−0.50) = 0.21 eV when fixed by the rival phases.

#### The P-on-In antisite, on site In3

##### Charge 0

VASP printed this energy after each step of the relaxation, in eV, and then these last iterations.

```
   1 F= -.98098598E+03 E0= -.98095124E+03  d E =-.694790E-01
   1 F= -.98114289E+03 E0= -.98110930E+03  d E =-.981143E+03
   2 F= -.98119165E+03 E0= -.98115861E+03  d E =-.981192E+03
   3 F= -.98120315E+03 E0= -.98117061E+03  d E =-.981203E+03
   4 F= -.98121369E+03 E0= -.98118095E+03  d E =-.981214E+03
   5 F= -.98100585E+03 E0= -.98097200E+03  d E =-.981006E+03
   6 F= -.98121779E+03 E0= -.98118484E+03  d E =-.981218E+03
   7 F= -.98122109E+03 E0= -.98118838E+03  d E =-.981221E+03
   8 F= -.98116683E+03 E0= -.98113588E+03  d E =-.981167E+03
   9 F= -.98121950E+03 E0= -.98118748E+03  d E =-.981219E+03
  10 F= -.98122290E+03 E0= -.98119085E+03  d E =-.981223E+03
  11 F= -.98121002E+03 E0= -.98117855E+03  d E =-.981210E+03
  12 F= -.98122367E+03 E0= -.98119189E+03  d E =-.981224E+03
  13 F= -.98122313E+03 E0= -.98119095E+03  d E =-.981223E+03
   1 F= -.98122565E+03 E0= -.98119344E+03  d E =-.644204E-01

       N       E                     dE             d eps       ncg     rms          rms(c)
...
DAV:   3    -0.981225706856E+03    0.17434E-02   -0.25851E-01  9460   0.552E+00    0.140E+00
DAV:   4    -0.981225118983E+03    0.58787E-03   -0.11869E-01 10100   0.359E+00    0.823E-01
DAV:   5    -0.981225884669E+03   -0.76569E-03   -0.33373E-02  9530   0.169E+00    0.349E-01
DAV:   6    -0.981225937837E+03   -0.53167E-04   -0.11764E-02  8150   0.114E+00    0.236E-01
DAV:   7    -0.981225680027E+03    0.25781E-03   -0.30726E-03  6960   0.506E-01    0.130E-01
DAV:   8    -0.981225652706E+03    0.27321E-04   -0.12249E-03  6550   0.245E-01
   1 F= -.98122565E+03 E0= -.98119344E+03  d E =-.644204E-01

  free  energy   TOTEN  =      -981.22565271 eV
  energy  without entropy=     -981.16123234  energy(sigma->0) =     -981.19344252
```

It started from PET-MAD's structure, slightly shaken. In 15 steps F fell by 0.24 eV, E0 ended at −981.1934 eV, and the largest force ended at 0.019 eV/Å. The relaxation and the second sampling of k took 66 min of wall time on 60 CPU cores.

Its atoms are Li 1 to 16, Na 17 to 32, P 33 to 57, Cu 58 to 77 and In 78 to 96. These are the relaxed atoms nearest to the defect, and any others that moved far.

| Atom | From the defect (Å) | Offset x, y, z (Å) | Moved (Å) |
|---|---|---|---|
| P45 (the defect's) | 0.00 | 0.00 0.00 0.00 | 0.57 |
| Cu64 | 2.29 | −0.31 −0.67 2.16 | 0.89 |
| Cu61 | 2.54 | 1.72 0.79 1.69 | 0.09 |
| In91 | 2.67 | −1.99 1.65 −0.68 | 0.29 |
| In82 | 2.70 | −0.08 −0.76 −2.59 | 0.09 |
| In81 | 2.70 | 1.73 1.90 −0.83 | 0.16 |
| Na24 | 3.07 | −1.87 −2.37 −0.54 | 0.46 |
| Na32 | 3.12 | 1.82 −2.46 −0.63 | 0.31 |
| Cu71 | 3.13 | −2.35 0.83 1.90 | 0.15 |
| In78 | 3.54 | −0.24 2.32 2.66 | 0.09 |
| P44 | 3.72 | 0.05 −3.46 1.36 | 0.30 |
| P37 | 3.89 | 1.89 0.82 −3.30 | 0.10 |
| In89 | 3.90 | 3.88 −0.29 0.30 | 0.15 |
| Cu72 | 3.93 | 2.14 −2.46 2.18 | 0.32 |
| Cu62 | 3.98 | −1.90 −2.67 2.26 | 0.54 |

E_defect − E_perfect = −981.1934 − (−994.6886) = 13.495 eV.

With the second sampling of k the same atoms gave this.

```
   1 F= -.98134179E+03 E0= -.98131342E+03  d E =-.567421E-01
```

There the difference is −981.3134 − (−994.9991) = 13.686 eV, which is the one used, as that mesh is denser. The error bar is √(0.191² + 0.001²), which is rounded to 0.19 eV.

Against the pure elements, E_f = 13.686 + (−22.214) − (−8.893) = 0.36 ± 0.19 eV. It becomes 0.36 + (−0.06) − (−0.50) = 0.80 eV when fixed by the rival phases.

#### The P-on-Cu antisite, on site Cu10

##### Charge 0

VASP printed this energy after each step of the relaxation, in eV, and then these last iterations.

```
   1 F= -.99256062E+03 E0= -.99252002E+03  d E =-.812069E-01
   1 F= -.99263112E+03 E0= -.99259202E+03  d E =-.992631E+03
   2 F= -.99266259E+03 E0= -.99262533E+03  d E =-.992663E+03
   3 F= -.99267012E+03 E0= -.99263345E+03  d E =-.992670E+03
   4 F= -.99267369E+03 E0= -.99263785E+03  d E =-.992674E+03
   5 F= -.99267874E+03 E0= -.99264258E+03  d E =-.992679E+03
   6 F= -.99267642E+03 E0= -.99263916E+03  d E =-.992676E+03
   7 F= -.99268117E+03 E0= -.99264399E+03  d E =-.992681E+03
   8 F= -.99257747E+03 E0= -.99254150E+03  d E =-.992577E+03
   9 F= -.99268438E+03 E0= -.99264738E+03  d E =-.992684E+03
  10 F= -.99268792E+03 E0= -.99265094E+03  d E =-.992688E+03
  11 F= -.99265676E+03 E0= -.99261977E+03  d E =-.992657E+03
  12 F= -.99268594E+03 E0= -.99264873E+03  d E =-.992686E+03
  13 F= -.99268919E+03 E0= -.99265212E+03  d E =-.992689E+03
  14 F= -.99267877E+03 E0= -.99264191E+03  d E =-.992679E+03
  15 F= -.99269091E+03 E0= -.99265385E+03  d E =-.992691E+03
  16 F= -.99269177E+03 E0= -.99265476E+03  d E =-.992692E+03
  17 F= -.99269051E+03 E0= -.99265347E+03  d E =-.992691E+03
   1 F= -.99269155E+03 E0= -.99265461E+03  d E =-.738762E-01

       N       E                     dE             d eps       ncg     rms          rms(c)
...
DAV:   3    -0.992690567154E+03    0.80019E-02   -0.16921E-01  8965   0.566E+00    0.109E+00
DAV:   4    -0.992690522297E+03    0.44858E-04   -0.80234E-02 10480   0.290E+00    0.578E-01
DAV:   5    -0.992692160549E+03   -0.16383E-02   -0.24538E-02  9220   0.157E+00    0.265E-01
DAV:   6    -0.992691604069E+03    0.55648E-03   -0.78075E-03  7450   0.101E+00    0.128E-01
DAV:   7    -0.992691560175E+03    0.43894E-04   -0.22485E-03  6970   0.277E-01    0.820E-02
DAV:   8    -0.992691550668E+03    0.95064E-05   -0.86947E-04  5350   0.273E-01
   1 F= -.99269155E+03 E0= -.99265461E+03  d E =-.738762E-01

  free  energy   TOTEN  =      -992.69155067 eV
  energy  without entropy=     -992.61767442  energy(sigma->0) =     -992.65461254
```

It started from PET-MAD's structure, slightly shaken. In 19 steps F fell by 0.13 eV, E0 ended at −992.6546 eV, and the largest force ended at 0.044 eV/Å. The relaxation and the second sampling of k took 34 min of wall time on 60 CPU cores.

Its atoms are Li 1 to 16, Na 17 to 32, P 33 to 57, Cu 58 to 76 and In 77 to 96. These are the relaxed atoms nearest to the defect, and any others that moved far.

| Atom | From the defect (Å) | Offset x, y, z (Å) | Moved (Å) |
|---|---|---|---|
| P45 (the defect's) | 0.00 | 0.00 0.00 0.00 | 0.71 |
| P44 | 2.14 | 0.08 1.75 1.23 | 0.44 |
| Li8 | 2.43 | −2.16 −0.49 1.01 | 0.27 |
| Li16 | 2.44 | 2.17 −0.41 1.04 | 0.15 |
| Li5 | 2.68 | −0.01 −0.49 2.64 | 0.16 |
| Na32 | 2.92 | 1.93 1.92 −1.06 | 0.11 |
| In94 | 2.93 | 1.90 −1.18 −1.89 | 0.15 |
| Na24 | 2.93 | −1.97 1.88 −1.10 | 0.11 |
| In84 | 2.97 | −1.93 −1.20 −1.91 | 0.07 |
| In85 | 3.45 | 0.00 0.75 −3.36 | 0.12 |
| Cu62 | 3.73 | −2.04 2.64 1.68 | 0.35 |
| Cu59 | 3.81 | 0.01 −2.98 2.37 | 0.04 |
| Cu71 | 3.83 | 2.29 2.49 1.78 | 0.12 |
| Cu63 | 4.02 | 0.36 1.98 3.48 | 0.16 |

These pairs are much closer than any of their kind in the perfect crystal: P–P at 2.14 Å.

E_defect − E_perfect = −992.6546 − (−994.6886) = 2.034 eV.

With the second sampling of k the same atoms gave this.

```
   1 F= -.99275840E+03 E0= -.99271705E+03  d E =-.827024E-01
```

There the difference is −992.7170 − (−994.9991) = 2.282 eV, which is the one used, as that mesh is denser. The error bar is √(0.248² + 0.004²), which is rounded to 0.25 eV.

Against the pure elements, E_f = 2.282 + (−10.538) − (−8.893) = 0.64 ± 0.25 eV. It becomes 0.64 + (0.05) − (−0.50) = 1.19 eV when fixed by the rival phases.

### All the formation energies

| Defect | fixed by the rival phases (eV) | Error bar (eV) |
|---|---|---|
| Na vacancy | 0.22 | 0.14 |
| Na interstitial | 0.44 | 0.01 |
| Na-on-Li antisite | −0.17 | 0.03 |
| Na-on-In antisite | 0.56 | 0.22 |
| Na-on-Cu antisite | 0.35 | 0.08 |
| Li vacancy | 0.20 | 0.13 |
| Li interstitial | 0.39 | 0.01 |
| Li-on-Na antisite | 0.06 | 0.03 |
| Li-on-In antisite | 0.36 | 0.20 |
| Li-on-Cu antisite | −0.04 | 0.03 |
| In vacancy | 0.61 | 0.03 |
| In interstitial | 0.77 | 0.23 |
| In-on-Na antisite | 0.65 | 0.17 |
| In-on-Li antisite | 0.46 | 0.05 |
| In-on-Cu antisite | 0.30 | 0.19 |
| In-on-P antisite | 0.94 | 0.23 |
| Cu vacancy | 0.01 | 0.18 |
| Cu interstitial | 0.27 | 0.01 |
| Cu-on-Na antisite | 0.66 | 0.10 |
| Cu-on-Li antisite | −0.02 | 0.01 |
| Cu-on-In antisite | 0.07 | 0.16 |
| Cu-on-P antisite | 1.38 | 0.16 |
| P vacancy | 1.18 | 0.27 |
| P interstitial | 0.21 | 0.22 |
| P-on-In antisite | 0.80 | 0.19 |
| P-on-Cu antisite | 1.19 | 0.25 |

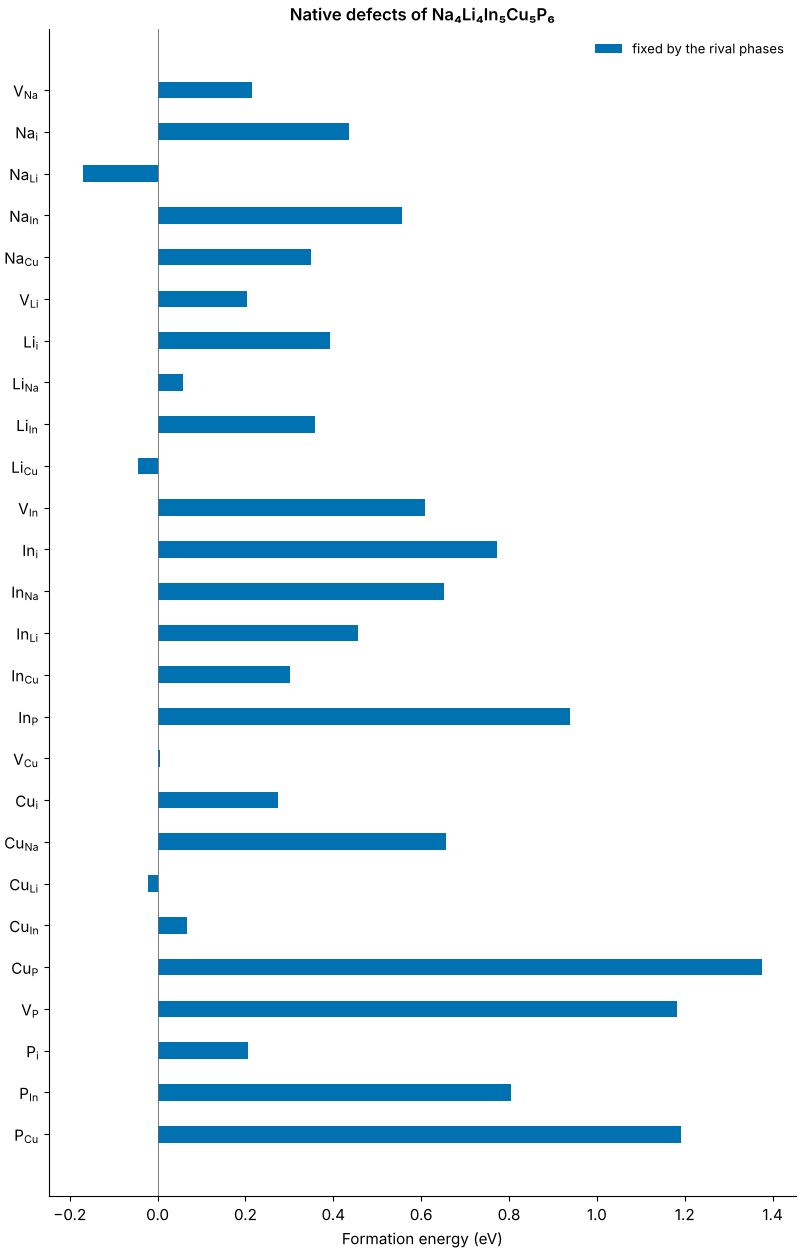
Each defect's formation energy at the chemical potentials that the neighbouring phases fix. V is a vacancy. A subscript i marks an interstitial. A pair of elements is an atom of the first on a site of the second.

### Disorder that keeps the composition

A set of defects that keeps the composition has an energy that depends on no chemical potential. Its members are far apart. In its error bar their changes with k add with their signs.

| Set | Defects | Their E_f against the pure elements (eV) | Sum (eV) | For each defect (eV) |
|---|---|---|---|---|
| Na–Li exchange | Na-on-Li antisite, Li-on-Na antisite | (0.08) + (−0.19) | −0.11 ± 0.06 | −0.06 |
| Li–Cu exchange | Li-on-Cu antisite, Cu-on-Li antisite | (−1.00) + (0.94) | −0.07 ± 0.03 | −0.03 |
| Cu Frenkel pair | Cu vacancy, Cu interstitial | (−0.05) + (0.33) | 0.28 ± 0.17 | 0.14 |
| In–Cu exchange | In-on-Cu antisite, Cu-on-In antisite | (0.19) + (0.18) | 0.37 ± 0.35 | 0.18 |
| Li Frenkel pair | Li vacancy, Li interstitial | (1.11) + (−0.51) | 0.60 ± 0.15 | 0.30 |
| Na Frenkel pair | Na vacancy, Na interstitial | (0.87) + (−0.22) | 0.65 ± 0.16 | 0.33 |
| Li–In exchange | Li-on-In antisite, In-on-Li antisite | (−0.48) + (1.30) | 0.81 ± 0.16 | 0.41 |
| Schottky set | 5 × Cu vacancy, 5 × In vacancy, 4 × Li vacancy, 4 × Na vacancy, 6 × P vacancy | 5 × (−0.05) + 5 × (0.67) + 4 × (1.11) + 4 × (0.87) + 6 × (1.68), with 24 atoms returned to the crystal at −0.385 each | 11.85 ± 3.60 | 0.49 |
| Na–Cu exchange | Na-on-Cu antisite, Cu-on-Na antisite | (−0.36) + (1.36) | 1.00 ± 0.18 | 0.50 |
| Na–In exchange | Na-on-In antisite, In-on-Na antisite | (−0.03) + (1.24) | 1.21 ± 0.39 | 0.61 |
| In Frenkel pair | In vacancy, In interstitial | (0.67) + (0.71) | 1.38 ± 0.23 | 0.69 |
| P Frenkel pair | P vacancy, P interstitial | (1.68) + (−0.29) | 1.39 ± 0.50 | 0.69 |
| In–P exchange | In-on-P antisite, P-on-In antisite | (1.38) + (0.36) | 1.74 ± 0.43 | 0.87 |
| Cu–P exchange | Cu-on-P antisite, P-on-Cu antisite | (1.93) + (0.64) | 2.57 ± 0.41 | 1.28 |

### Limits

The supercell has 96 atoms, and no larger one was tried. Each kind was calculated on one site, from one start. Clusters and impurities are left out, so the cheapest defect is only that among defects of single atoms. In 1 of the states that count the energy had nearly stopped falling, but a force of over 0.1 eV/Å was left. The error bars cover the k-points, and the unfinished relaxation, and leave out the cell's size, the functional and any lower minimum that no start found.
